# Simulated properties of ErAs3O9, polymorph S2

The nominal charges in ErAs3O9 are Er +3, As +5 and O -2. A structure search gave the polymorphs and their orderings their names. “The learned potential” is the interatomic potential of that search. PET-MAD and PET-OMat are open learned potentials, and are named wherever they're used. Our DFT code, like VASP, is a plane-wave DFT code. These logs supplement a report on the compound, whose other calculations supply the inputs that aren't derived here.

S2, an ordered state, as relaxed in r²SCAN+rVV10 with no U, in fractional coordinates:
P-3m1; a 8.354, b 8.354, c 4.871, α 90.0, β 90.0, γ 120.0
Er 2d 0.667 0.333 0.005
As 6h 0.672 0.672 0.500
O 6i 0.542 0.458 0.290
O 6i 0.128 0.872 0.710
O 6i 0.788 0.212 0.715
Er has 6 O at 2.25–2.28 Å; As has 6 O at 1.79–1.86 Å.
By those neighbours, no two Er share an anion; the As polyhedra share edges with one another and form sheets. All the bonds between cations and anions together form a three-dimensional network.

A calculation below may use another cell or other axes, or relax the structure again.

## Magnetism of ErAs3O9, polymorph S2

The report has this polymorph's magnetic study, which fixed its Hubbard U as follows.

Our DFT code, linear response in r²SCAN+U, polymorph S2, in a first state, with U in = Er 4.0 eV, cell repeated 2×1×1
Crystal: 52 atoms, lattice volume = 588.727 Å³
Er (atom 24 and its equivalents): n₀ = 10.9964, χ₀ = -0.0126 eV⁻¹, χ = -0.0124 eV⁻¹, U = 0.749 eV
Er (atom 25 and its equivalents): n₀ = 10.9964, χ₀ = -0.0126 eV⁻¹, χ = -0.0124 eV⁻¹, U = 0.750 eV

Our DFT code, linear response in r²SCAN+U, polymorph S2, in the lowest state of that study, with U in = Er 3.37 eV, cell repeated 2×1×1
Crystal: 52 atoms, lattice volume = 588.727 Å³
Er (atom 24 and its equivalents): n₀ = 10.9990, χ₀ = -0.0141 eV⁻¹, χ = -0.0140 eV⁻¹, U = 0.575 eV
Er (atom 25 and its equivalents): n₀ = 10.9990, χ₀ = -0.0141 eV⁻¹, χ = -0.0140 eV⁻¹, U = 0.574 eV

U by element, polymorph S2. The U used comes from the state before the last search, as the mean over that element's sites, and the last column is how far it moves when recalculated in that search's lowest state
element  U used (eV)  from              change (eV)
Er       3.37         matched to HSE06  0.0

## Elastic constants of ErAs3O9, polymorph S2

The elastic tensor says how hard the crystal is to deform in each way, and so whether it is mechanically stable, how stiff a polycrystal or a film of it would be, and how fast sound travels in it. It is found here by straining the cell a little, relaxing the atoms and reading the stress.

### The set-up

The calculations are in VASP, with the projector augmented-wave method, plane waves up to 600 eV and r²SCAN+rVV10. The cell has 26 atoms, and its k-mesh is 4×3×3, centred on Γ. There is no spin polarisation or spin–orbit coupling. The 4f electrons of Er are frozen in the core, as in the trivalent ion, so any moment of theirs, its coupling to strain and any change of valence are left out. Every distorted cell keeps that mesh and the same Fourier grids, of which the finer is 72×120×120, so that the errors of the grids cancel between cells. VASP calculates one fixed geometry at a time, which is called a point, and a quasi-Newton optimiser outside it moves the atoms between points, with a first guess at the curvatures that it corrects as it goes. The first point of a run starts from rough orbitals in PBE.

These settings move the minimum a little, so the cell was relaxed again, from where an earlier relaxation had ended, and then the atoms alone. The points' volumes were 294.36, 294.36, 294.36 and 294.36 Å³. A soft crystal's stress depends strongly on where its atoms sit, so the limit on forces is 3 meV/Å, or 6 after eight points. VASP's input for the last of these points was:

```
ENCUT = 600
PREC = Normal
LASPH = True
GGA_COMPAT = False
LMAXMIX = 6
LREAL = False
ISIF = 2
ALGO = Normal
EDIFF = 1.3e-06
NELM = 100
NELMIN = 5
NBANDS = 132
ISMEAR = 0
SIGMA = 0.03
NGXF = 72
NGYF = 120
NGZF = 120
NGX = 32
NGY = 54
NGZ = 54
AMIX = 0.4
AMIX_MAG = 0.6
BMIX_MAG = 0.3
AMIN = 0.1
METAGGA = R2SCAN
LUSE_VDW = True
IVDW_NL = 2
BPARAM = 11.95
CPARAM = 0.0093
```

At the first point the electrons settled in these cycles, whose columns are the step, the energy in eV, its change, the change of the band energy, the number of evaluations, and the residuals of the orbitals and of the density:

```
DAV:   1    -0.306154583715E+03   -0.30615E+03   -0.56746E+00  4296   0.198E+01    0.305E+00
DAV:   2    -0.306187913932E+03   -0.33330E-01   -0.47674E-01  4424   0.394E+00    0.178E+00
DAV:   3    -0.306185561346E+03    0.23526E-02   -0.64451E-02  4616   0.182E+00    0.410E-01
DAV:   4    -0.306185454071E+03    0.10727E-03   -0.78101E-03  4256   0.744E-01    0.138E-01
DAV:   5    -0.306185236952E+03    0.21712E-03   -0.22883E-03  4856   0.345E-01    0.264E-02
DAV:   6    -0.306185273440E+03   -0.36489E-04   -0.33085E-04  4216   0.116E-01    0.169E-02
DAV:   7    -0.306185291171E+03   -0.17730E-04   -0.33979E-05  4616   0.405E-02    0.894E-03
DAV:   8    -0.306185289772E+03    0.13990E-05   -0.50358E-06  2816   0.230E-02    0.476E-03
DAV:   9    -0.306185292833E+03   -0.30609E-05   -0.15357E-06  2144   0.132E-02    0.969E-04
DAV:  10    -0.306185292804E+03    0.28453E-07   -0.88678E-07  2160   0.133E-02
```

For each point the next listing has VASP's last cycle, its energy in eV and its stress, and then the largest force. The stress is in kbar, in the order xx, yy, zz, xy, yz, zx, and is positive in compression. Below, stresses are multiplied by −0.1, to be in GPa and positive in tension, and are put in the order xx, yy, zz, yz, xz, xy.

```
point 1
DAV:  10    -0.306185292804E+03    0.28453E-07   -0.88678E-07  2160   0.133E-02
   1 F= -.30618529E+03 E0= -.30618529E+03  d E =-.568603E-28
  in kB      -1.87370    -1.87370    -2.01480     0.00000    -0.00000    -0.00000
  largest force 4.7 meV/Å
point 2
DAV:   5    -0.306185292559E+03   -0.57262E-08   -0.18295E-07  1760   0.707E-03
   1 F= -.30618529E+03 E0= -.30618529E+03  d E =-.518822E-16
  in kB      -1.95799    -1.95799    -2.09233     0.00000     0.00000    -0.00000
  largest force 3.7 meV/Å
point 3
DAV:   5    -0.306185285766E+03    0.71619E-06   -0.12663E-06  1704   0.105E-02
   1 F= -.30618529E+03 E0= -.30618529E+03  d E =-.106242E-10
  in kB      -2.05851    -2.05851    -2.12950     0.00000     0.00000    -0.00000
  largest force 1.6 meV/Å
point 4
DAV:   5    -0.306185285628E+03    0.39599E-07   -0.12585E-07  1680   0.436E-03
   1 F= -.30618529E+03 E0= -.30618529E+03  d E =-.928929E-36
  in kB      -2.07175    -2.07175    -2.14402     0.00000     0.00000    -0.00000
  largest force 1.6 meV/Å
```

The last point's cell, and its atoms' positions in Å and forces in eV/Å, follow. The atoms are in the order 18 O, 6 As and 2 Er.

```
  volume of cell :      294.36
      direct lattice vectors                 reciprocal lattice vectors
     0.000000000  0.000000000  4.870927000     0.000000000 -0.000000000  0.205299730
     8.353548119  0.000000029  0.000000000     0.119709611  0.069114377 -0.000000000
    -4.176774085  7.234384869  0.000000000    -0.000000000  0.138228753  0.000000000

 POSITION                                       TOTAL-FORCE (eV/Angst)
 -----------------------------------------------------------------------------------
      2.61469      3.31333      1.41502        -0.000321      0.000185      0.001197
      5.73886      3.31333      1.41502         0.000321      0.000185      0.001197
      4.17677      0.60772      1.41502         0.000000     -0.000371      0.001197
     -2.57715      6.31084      3.45706         0.000259     -0.000149     -0.001130
      2.57715      6.31084      3.45706        -0.000259     -0.000149     -0.001130
     -0.00000      1.84709      3.45706        -0.000000      0.000299     -0.001130
      5.69340      1.53584      3.48317         0.000932     -0.000538     -0.001205
      2.66015      1.53584      3.48317        -0.000932     -0.000538     -0.001205
      4.17677      4.16271      3.48317        -0.000000      0.001076     -0.001205
      6.75392      0.92355      1.41386        -0.000259      0.000149      0.001130
      1.59963      0.92355      1.41386         0.000259      0.000149      0.001130
      4.17677      5.38729      1.41386         0.000000     -0.000299      0.001130
      1.51662      5.69855      1.38776         0.000932      0.000538      0.001205
     -0.00000      3.07168      1.38776         0.000000     -0.001076      0.001205
     -1.51662      5.69855      1.38776        -0.000932      0.000538      0.001205
      1.56208      3.92105      3.45591         0.000321     -0.000185     -0.001197
     -1.56208      3.92105      3.45591        -0.000321     -0.000185     -0.001197
     -0.00000      6.62666      3.45591        -0.000000      0.000371     -0.001197
      2.80561      4.85945      2.43546        -0.000050     -0.000086      0.000000
     -1.37117      2.37493      2.43546        -0.000050      0.000086      0.000000
      2.74234      0.00000      2.43546         0.000099      0.000000      0.000000
      5.61121      0.00000      2.43546        -0.000099     -0.000000      0.000000
      1.37117      2.37493      2.43546         0.000050      0.000086      0.000000
     -2.80561      4.85945      2.43546         0.000050     -0.000086      0.000000
      4.17677      2.41146      0.02517         0.000000     -0.000000      0.000304
     -0.00000      4.82292      4.84576        -0.000000     -0.000000     -0.000304
 -----------------------------------------------------------------------------------
    total drift:                                0.000000      0.000000      0.000000
```

This is the unstrained structure of polymorph S2. Reduced by its symmetry, with the conventional cell in Å and degrees and one atom of each site, it is:

```
P-3m1; a 8.354, b 8.354, c 4.871, α 90.0, β 90.0, γ 120.0
Er 2d 0.667 0.333 0.005
As 6h 0.672 0.672 0.500
O 6i 0.542 0.458 0.291
O 6i 0.128 0.872 0.710
O 6i 0.788 0.212 0.715
Er has 6 O at 2.25–2.28 Å; As has 6 O at 1.79–1.86 Å.
```

Tensors and directions refer to the frame that has x along a and z along c. In it the conventional cell's vectors, in Å, are:

```
a = 8.3535 0.0000 0.0000
b = -4.1768 7.2344 0.0000
c = 0.0000 0.0000 4.8709
```

### The strained cells

Hooke's law in Voigt's notation is σ = C ε, where the indices 1 to 6 stand for xx, yy, zz, yz, xz and xy, and a shear is the engineering strain, twice the tensor's entry. The symmetry of this cell leaves 6 independent constants. Each strain gives six stresses, and 2 strains fix them all. Each is taken with both signs, and half the difference of the two stresses is used, which cancels the stress at rest and the term of second order. In each run the first point has the atoms carried along by the strain, and the later ones relax them at a fixed cell. The last geometry is calculated again, from its own orbitals, since the stress settles later than the energy. The forces' change between such repeats is their noise, and can take them a little over the limit.

Strain 1 is ε₁ = 1%.

```
point 1
DAV:   9    -0.306149187128E+03   -0.73418E-06   -0.41959E-06  3440   0.820E-02
   1 F= -.30614919E+03 E0= -.30614919E+03  d E =-.324482E-28
  in kB     -41.04061   -14.10429   -12.32632     0.00000    -0.54077     0.00000
  largest force 222.7 meV/Å
point 2
DAV:  11    -0.306155324026E+03   -0.84313E-06   -0.11019E-05  2880   0.591E-02
   1 F= -.30615532E+03 E0= -.30615532E+03  d E =-.276302E-18
  in kB     -34.68110   -15.71792    -8.72399     0.00000    -2.15162     0.00000
  largest force 21.4 meV/Å
point 3
DAV:   7    -0.306155368633E+03   -0.34157E-06   -0.49384E-06  3904   0.195E-02
   1 F= -.30615537E+03 E0= -.30615537E+03  d E =-.494088E-16
  in kB     -34.93582   -15.50948    -8.49467     0.00000    -2.45115     0.00000
  largest force 7.3 meV/Å
point 4
DAV:   5    -0.306155372801E+03    0.80972E-06   -0.98729E-06  4488   0.285E-02
   1 F= -.30615537E+03 E0= -.30615537E+03  d E =-.613260E-15
  in kB     -34.86162   -15.54510    -8.46033     0.00000    -2.38326     0.00000
  largest force 4.2 meV/Å
point 5
DAV:  14    -0.306155372140E+03   -0.94165E-07   -0.61711E-08  2312   0.326E-03
   1 F= -.30615537E+03 E0= -.30615537E+03  d E =-.649728E-13
  in kB     -34.91771   -15.58317    -8.52844     0.00000    -2.37589     0.00000
  largest force 2.4 meV/Å
point 6
DAV:  14    -0.306155372164E+03    0.22446E-08   -0.65788E-09  2208   0.934E-04
   1 F= -.30615537E+03 E0= -.30615537E+03  d E =-.158379E-11
  in kB     -34.92123   -15.58605    -8.53123     0.00000    -2.37528     0.00000
  largest force 2.5 meV/Å
```

The last point's cell, positions and forces are:

```
  volume of cell :      297.31
      direct lattice vectors                 reciprocal lattice vectors
     0.000000000  0.000000000  4.870927000    -0.000000000 -0.000000000  0.205299730
     8.437083600 -0.000000000  0.000000000     0.118524368  0.069114376 -0.000000000
    -4.218541800  7.234384900  0.000000000     0.000000000  0.138228753 -0.000000000

 POSITION                                       TOTAL-FORCE (eV/Angst)
 -----------------------------------------------------------------------------------
      2.63741      3.31306      1.41527         0.000315      0.000600      0.000199
      5.79968      3.31306      1.41527        -0.000315      0.000600      0.000199
      4.21854      0.61035      1.41702         0.000000     -0.000920     -0.000010
     -2.59427      6.30981      3.45229         0.000580      0.000096      0.000350
      2.59427      6.30981      3.45229        -0.000580      0.000096      0.000350
      0.00000      1.85044      3.45790         0.000000     -0.000045     -0.000831
      5.75182      1.53569      3.48701         0.000163      0.000403     -0.000278
      2.68526      1.53569      3.48701        -0.000163      0.000403     -0.000278
      4.21854      4.16502      3.48023         0.000000      0.000023      0.000116
      6.81281      0.92458      1.41863        -0.000580     -0.000096     -0.000350
      1.62427      0.92458      1.41863         0.000580     -0.000096     -0.000350
      4.21854      5.38395      1.41303         0.000000      0.000045      0.000831
      1.53328      5.69869      1.38392         0.000163     -0.000403      0.000278
      0.00000      3.06937      1.39070         0.000000     -0.000023     -0.000116
     -1.53328      5.69869      1.38392        -0.000163     -0.000403      0.000278
      1.58113      3.92133      3.45566        -0.000315     -0.000600     -0.000199
     -1.58113      3.92133      3.45566         0.000315     -0.000600     -0.000199
     -0.00000      6.62403      3.45391         0.000000      0.000920      0.000010
      2.83661      4.85929      2.43124         0.000371     -0.000018     -0.002439
     -1.38193      2.37509      2.43969         0.000371      0.000018      0.002439
      2.77611     -0.00000      2.43546         0.000585     -0.000000     -0.000000
      5.66097     -0.00000      2.43546        -0.000585      0.000000     -0.000000
      1.38193      2.37509      2.43969        -0.000371      0.000018      0.002439
      5.60047      4.85929      2.43124        -0.000371     -0.000018     -0.002439
      4.21854      2.41639      0.02400         0.000000      0.000214     -0.000106
      0.00000      4.81799      4.84693         0.000000     -0.000214      0.000106
 -----------------------------------------------------------------------------------
    total drift:                               -0.000000      0.000000      0.000000
```

Strain 1 reversed is ε₁ = −1%.

```
point 1
DAV:  10    -0.306147154200E+03   -0.95395E-07   -0.44274E-06  3512   0.324E-02
   1 F= -.30614715E+03 E0= -.30614715E+03  d E =-.507701E-33
  in kB      39.93299    10.84346     9.14664     0.00000     0.29860     0.00000
  largest force 239.5 meV/Å
point 2
DAV:  11    -0.306153434733E+03   -0.38447E-06   -0.25167E-06  2896   0.351E-02
   1 F= -.30615343E+03 E0= -.30615343E+03  d E =-.466267E-15
  in kB      32.16573    12.17774     4.93922     0.00000     2.22153     0.00000
  largest force 13.3 meV/Å
point 3
DAV:   9    -0.306153481125E+03    0.68609E-07   -0.34167E-06  2928   0.158E-02
   1 F= -.30615348E+03 E0= -.30615348E+03  d E =-.134239E-11
  in kB      32.41907    12.19021     4.83568     0.00000     2.66429     0.00000
  largest force 6.6 meV/Å
point 4
DAV:   7    -0.306153504384E+03    0.14690E-07   -0.26889E-06  3256   0.177E-02
   1 F= -.30615350E+03 E0= -.30615350E+03  d E =-.501114E-41
  in kB      32.40054    12.22270     4.86183     0.00000     2.53331     0.00000
  largest force 1.4 meV/Å
point 5
DAV:  14    -0.306153504455E+03   -0.99681E-08   -0.49614E-08  2256   0.270E-03
   1 F= -.30615350E+03 E0= -.30615350E+03  d E =-.340986E-38
  in kB      32.39680    12.21650     4.85858     0.00000     2.53981     0.00000
  largest force 2.5 meV/Å
```

The last point's cell, positions and forces are:

```
  volume of cell :      291.42
      direct lattice vectors                 reciprocal lattice vectors
     0.000000000 -0.000000000  4.870927000    -0.000000000  0.000000000  0.205299730
     8.270012600  0.000000000  0.000000000     0.120918800  0.069114376  0.000000000
    -4.135006300  7.234384900 -0.000000000    -0.000000000  0.138228753  0.000000000

 POSITION                                       TOTAL-FORCE (eV/Angst)
 -----------------------------------------------------------------------------------
      2.59262      3.31417      1.41489        -0.000594     -0.000273     -0.000797
      5.67739      3.31417      1.41489         0.000594     -0.000273     -0.000797
      4.13501      0.60485      1.41290        -0.000000      0.000365      0.001593
     -2.55979      6.31160      3.46242        -0.001612      0.000094     -0.001219
      2.55979      6.31160      3.46242         0.001612      0.000094     -0.001219
     -0.00000      1.84301      3.45522         0.000000      0.001208      0.002156
      5.63481      1.53572      3.47885        -0.000870     -0.000837      0.000990
      2.63521      1.53572      3.47885         0.000870     -0.000837      0.000990
      4.13501      4.16008      3.48690        -0.000000     -0.000121     -0.001584
      6.69480      0.92278      1.40851         0.001612     -0.000094      0.001219
      1.57522      0.92278      1.40851        -0.001612     -0.000094      0.001219
      4.13501      5.39137      1.41571        -0.000000     -0.001208     -0.002156
      1.49980      5.69867      1.39208        -0.000870      0.000837     -0.000990
      0.00000      3.07430      1.38403        -0.000000      0.000121      0.001584
     -1.49980      5.69867      1.39208         0.000870      0.000837     -0.000990
      1.54238      3.92021      3.45604         0.000594      0.000273      0.000797
     -1.54238      3.92021      3.45604        -0.000594      0.000273      0.000797
      0.00000      6.62954      3.45803        -0.000000     -0.000365     -0.001593
      2.77459      4.85952      2.44026        -0.000225      0.000419      0.000747
      6.90960      2.37486      2.43067        -0.000225     -0.000419     -0.000747
      2.70828      0.00000      2.43546        -0.002144     -0.000000      0.000000
      5.56173      0.00000      2.43546         0.002144     -0.000000      0.000000
      1.36041      2.37486      2.43067         0.000225     -0.000419     -0.000747
     -2.77459      4.85952      2.44026         0.000225      0.000419      0.000747
      4.13501      2.40540      0.02638        -0.000000     -0.000416      0.000022
     -0.00000      4.82899      4.84455        -0.000000      0.000416     -0.000022
 -----------------------------------------------------------------------------------
    total drift:                                0.000000     -0.000000     -0.000000
```

Strain 2 is ε₃ = 1%, ε₄ = 1.5%.

```
point 1
DAV:  11    -0.306125235866E+03    0.51385E-06   -0.92707E-07  3040   0.202E-02
   1 F= -.30612524E+03 E0= -.30612524E+03  d E =-.375649E-21
  in kB     -12.69530   -11.08762   -35.72164    -0.00000   -21.07507     0.00000
  largest force 402.8 meV/Å
point 2
DAV:  12    -0.306158839949E+03   -0.87488E-06   -0.72352E-06  3344   0.192E-02
   1 F= -.30615884E+03 E0= -.30615884E+03  d E =-.708799E-20
  in kB     -11.86197    -5.37712   -18.99629    -0.00000    -7.86249     0.00000
  largest force 28.5 meV/Å
point 3
DAV:   8    -0.306159106701E+03    0.27795E-06   -0.25490E-06  3208   0.696E-02
   1 F= -.30615911E+03 E0= -.30615911E+03  d E =-.207960E-18
  in kB     -11.76896    -4.55985   -19.24244    -0.00000    -8.14346     0.00000
  largest force 9.4 meV/Å
point 4
DAV:   7    -0.306159110430E+03   -0.11183E-07   -0.80185E-07  2376   0.123E-02
   1 F= -.30615911E+03 E0= -.30615911E+03  d E =-.144871E-17
  in kB     -11.65135    -4.66740   -19.32593    -0.00000    -8.07074     0.00000
  largest force 4.5 meV/Å
point 5
DAV:  14    -0.306159033210E+03   -0.16076E-07   -0.13176E-07  2304   0.471E-03
   1 F= -.30615903E+03 E0= -.30615903E+03  d E =-.126376E-16
  in kB     -11.75760    -5.11679   -19.69749    -0.00000    -7.95587     0.00000
  largest force 9.8 meV/Å
point 6
DAV:  14    -0.306159109595E+03   -0.34277E-07   -0.25687E-07  2288   0.640E-03
   1 F= -.30615911E+03 E0= -.30615911E+03  d E =-.353588E-16
  in kB     -11.83440    -4.90117   -19.52529    -0.00000    -8.05382     0.00000
  largest force 2.5 meV/Å
point 7
DAV:  14    -0.306159109721E+03   -0.74760E-08   -0.14056E-08  2112   0.112E-03
   1 F= -.30615911E+03 E0= -.30615911E+03  d E =-.821607E-16
  in kB     -11.84732    -4.91061   -19.53606    -0.00000    -8.05299     0.00000
  largest force 1.5 meV/Å
```

The last point's cell, positions and forces are:

```
  volume of cell :      297.29
      direct lattice vectors                 reciprocal lattice vectors
    -0.000000000  0.036532000  4.919636300     0.000000000 -0.001524588  0.203278380
     8.353548100  0.000000029 -0.000000000     0.119709612  0.069118226 -0.000513255
    -4.176774075  7.234384886  0.054257900    -0.000000000  0.138236451 -0.001026510

 POSITION                                       TOTAL-FORCE (eV/Angst)
 -----------------------------------------------------------------------------------
      2.61746      3.33437      1.46071        -0.000115      0.000264      0.000049
      5.73609      3.33437      1.46071         0.000115      0.000264      0.000049
      4.17677      0.63193      1.44242         0.000000     -0.000007      0.000135
     -2.57423      6.31974      3.52373        -0.000256      0.000018     -0.000841
      2.57423      6.31974      3.52373         0.000256      0.000018     -0.000841
     -0.00000      1.85578      3.50245        -0.000000      0.000050      0.000233
      5.68630      1.54957      3.52724         0.000014     -0.000183     -0.000292
      2.66725      1.54957      3.52724        -0.000014     -0.000183     -0.000292
      4.17677      4.18245      3.53614        -0.000000      0.000372     -0.000231
      6.75100      0.95117      1.45017         0.000256     -0.000018      0.000841
      1.60254      0.95117      1.45017        -0.000256     -0.000018      0.000841
      4.17677      5.41514      1.47144         0.000000     -0.000050     -0.000233
      1.50952      5.72135      1.44666         0.000014      0.000183      0.000292
     -0.00000      3.08847      1.43776         0.000000     -0.000372      0.000231
     -1.50952      5.72135      1.44666        -0.000014      0.000183      0.000292
      1.55931      3.93655      3.51318         0.000115     -0.000264     -0.000049
     -1.55931      3.93655      3.51318        -0.000115     -0.000264     -0.000049
     -0.00000      6.63899      3.53147        -0.000000      0.000007     -0.000135
      2.80301      4.87741      2.48577        -0.000296      0.000173      0.001503
      6.97979      2.39351      2.48812        -0.000296     -0.000173     -0.001503
      2.74506      0.01827      2.45982        -0.000587     -0.000000      0.000000
      5.60849      0.01827      2.45982         0.000587      0.000000     -0.000000
      1.37376      2.39351      2.48812         0.000296     -0.000173     -0.001503
     -2.80301      4.87741      2.48577         0.000296      0.000173      0.001503
      4.17677      2.41573      0.03988        -0.000000      0.000222     -0.000107
     -0.00000      4.85518      4.93402         0.000000     -0.000222      0.000107
 -----------------------------------------------------------------------------------
    total drift:                                0.000000      0.000000      0.000000
```

Strain 2 reversed is ε₃ = −1%, ε₄ = −1.5%.

```
point 1
DAV:  10    -0.306121016159E+03   -0.12734E-05   -0.11887E-05  3648   0.445E-02
   1 F= -.30612102E+03 E0= -.30612102E+03  d E =-.420218E-17
  in kB      10.16012     9.25717    33.61066     0.00000    23.11814    -0.00000
  largest force 444.0 meV/Å
point 2
DAV:  11    -0.306155707286E+03   -0.38816E-06   -0.31321E-06  3144   0.337E-02
   1 F= -.30615571E+03 E0= -.30615571E+03  d E =-.644729E-29
  in kB       8.66927     2.05797    16.22574     0.00000     9.49922    -0.00000
  largest force 39.7 meV/Å
point 3
DAV:   8    -0.306156030889E+03    0.78490E-06   -0.10595E-06  2752   0.286E-02
   1 F= -.30615603E+03 E0= -.30615603E+03  d E =-.401138E-28
  in kB       8.85940     1.17794    16.36112     0.00000     8.49607    -0.00000
  largest force 5.9 meV/Å
point 4
DAV:   7    -0.306156035020E+03    0.26282E-06   -0.30460E-06  3416   0.273E-02
   1 F= -.30615604E+03 E0= -.30615604E+03  d E =-.221832E-32
  in kB       8.74528     1.23813    16.23169     0.00000     8.22286    -0.00000
  largest force 4.5 meV/Å
point 5
DAV:  14    -0.306156047582E+03    0.60172E-08   -0.93797E-08  2280   0.464E-03
   1 F= -.30615605E+03 E0= -.30615605E+03  d E =-.246429E-31
  in kB       8.79822     1.29689    16.24838     0.00000     8.29046    -0.00000
  largest force 1.8 meV/Å
point 6
DAV:  14    -0.306156047545E+03   -0.70213E-09   -0.80547E-09  2184   0.119E-03
   1 F= -.30615605E+03 E0= -.30615605E+03  d E =-.140041E-30
  in kB       8.80025     1.29886    16.24966     0.00000     8.29099    -0.00000
  largest force 1.0 meV/Å
```

The last point's cell, positions and forces are:

```
  volume of cell :      291.40
      direct lattice vectors                 reciprocal lattice vectors
    -0.000000000 -0.036532000  4.822217700    -0.000000000  0.001555390  0.207385250
     8.353548100  0.000000029  0.000000000     0.119709612  0.069118304  0.000523624
    -4.176774075  7.234384886 -0.054257900    -0.000000000  0.138236607  0.001047248

 POSITION                                       TOTAL-FORCE (eV/Angst)
 -----------------------------------------------------------------------------------
      2.61239      3.29328      1.36942        -0.000590     -0.000773     -0.000209
      5.74116      3.29328      1.36942         0.000590     -0.000773     -0.000209
      4.17677      0.58171      1.38754        -0.000000      0.000880      0.000513
     -2.57908      6.30208      3.39270         0.000034      0.000014     -0.000810
      2.57908      6.30208      3.39270        -0.000034      0.000014     -0.000810
     -0.00000      1.83676      3.40685         0.000000     -0.000559      0.000712
      5.70178      1.52240      3.43718         0.000020      0.000037      0.000460
      2.65177      1.52240      3.43718        -0.000020      0.000037      0.000460
      4.17677      4.14161      3.43272         0.000000     -0.000240     -0.000994
      6.75586      0.89578      1.37526        -0.000034     -0.000014      0.000810
      1.59769      0.89578      1.37526         0.000034     -0.000014      0.000810
      4.17677      5.36110      1.36111        -0.000000      0.000559     -0.000712
      1.52501      5.67545      1.33078         0.000020     -0.000037     -0.000460
     -0.00000      3.05625      1.33524        -0.000000      0.000240      0.000994
     -1.52501      5.67545      1.33078        -0.000020     -0.000037     -0.000460
      1.56438      3.90457      3.39854         0.000590      0.000773      0.000209
     -1.56438      3.90457      3.39854        -0.000590      0.000773      0.000209
     -0.00000      6.61614      3.38042         0.000000     -0.000880     -0.000513
      2.80833      4.84118      2.38838        -0.000085      0.000087      0.000653
     -1.36844      2.35667      2.37958        -0.000085     -0.000087     -0.000653
      2.73873     -0.01827      2.41111        -0.000644     -0.000000     -0.000000
      5.61482     -0.01827      2.41111         0.000644      0.000000      0.000000
      1.36844      2.35667      2.37958         0.000085     -0.000087     -0.000653
      5.54521      4.84118      2.38838         0.000085      0.000087      0.000653
      4.17677      2.40291      0.01017        -0.000000      0.000361     -0.000014
     -0.00000      4.79494      4.75779         0.000000     -0.000361      0.000014
 -----------------------------------------------------------------------------------
    total drift:                               -0.000000      0.000000      0.000000
```

### From the stresses to their changes

With a finite basis, VASP's normal stresses carry an offset, which its energies don't, and which falls as one over the volume. It can be read from any strain that changes the volume, provided that both its cells settled and stayed in the same state. Between the two signs, Simpson's rule gives the work per volume as (σ₊ + 4σ₀ + σ₋)·ε/3, and the excess of that over the rise in energy per volume, divided by the change in relative volume, is the offset.

| strain | work (MPa) | rise in energy (MPa) | change in relative volume | offset (GPa) |
| --- | --- | --- | --- | --- |
| 1 | 3.60 | -1.02 | 0.020 | 0.231 |
| 2 | 3.84 | -1.67 | 0.020 | 0.275 |

Their median, 0.253 GPa, times the unstrained volume over the cell's own, is taken off every normal stress from here on. The values span 0.044 GPa. That leaves the unstrained cell with a stress of -0.046 -0.046 -0.039 0.000 0.000 0.000 GPa.

Strain 1. Less the offset, the relaxed stress is 3.242 1.308 0.603 0.238 0.000 0.000 GPa, and the opposite strain's -3.495 -1.477 -0.741 -0.254 0.000 0.000. Half their difference is 3.368 1.393 0.672 0.246 0.000 0.000 GPa. From the first points, with the atoms clamped, it is 4.051 1.250 1.076 0.042 0.000 0.000 GPa. The atoms relaxed away from where the strain put them. Taking half the difference between the two signs, the root mean square and the largest shift of each element are, in mÅ: O 5.9 and 10.0; As 5.8 and 6.5; Er 5.6 and 5.6.

Strain 2. Less the offset, the relaxed stress is 0.934 0.240 1.703 0.805 0.000 0.000 GPa, and the opposite strain's -1.136 -0.386 -1.881 -0.829 0.000 0.000. Half their difference is 1.035 0.313 1.792 0.817 0.000 0.000 GPa. From the first points, with the atoms clamped, it is 1.145 1.020 3.469 2.210 0.000 0.000 GPa. The atoms relaxed away from where the strain put them. Taking half the difference between the two signs, the root mean square and the largest shift of each element are, in mÅ: O 17.2 and 23.8; As 10.3 and 12.4; Er 7.1 and 7.1.

### Checks

The energies give a second estimate of each strain's stiffness, ε·Cε/|ε|², which owes nothing to the stresses. It can be much noisier, since the number of plane waves changes in steps with the cell, and so is only a check against gross errors. The sag is the work done on a cell, by the trapezoid rule, less its rise in energy, as a mean over the two signs. It is near zero if the response is linear, and large if the atoms or electrons fell into another state.

| strain | stiffness from the stresses (GPa) | from the energies (GPa) | mean sag (meV/atom) | largest shift of an atom (mÅ) | largest stress that the fit misses (GPa) |
| --- | --- | --- | --- | --- | --- |
| 1 | 336.8 | 335.8 | 0.004 | 10.0 | 0.004 |
| 2 | 92.8 | 92.8 | 0.001 | 24.6 | 0.002 |

To test the k-mesh, strain 1's relaxed cells were calculated again on a 5×3×3 mesh, without relaxing further. Less the offset, the stress came out, in GPa, as:

```
strain 1          3.2403 1.3061 0.6016 0.2375 0.0000 0.0000
strain 1 reversed -3.4973 -1.4795 -0.7428 -0.2540 0.0000 0.0000
```

Divided by the strain's smallest component, 1%, the change in half their difference moves a constant by at most 0.04 GPa.

To test the strain's size, strain 2 was repeated at half of it.

For ε₃ = 0.5%, ε₄ = 0.75%, the points were:

```
point 1
DAV:  11    -0.306170206851E+03    0.24911E-06   -0.23493E-06  3200   0.185E-02
   1 F= -.30617021E+03 E0= -.30617021E+03  d E =-.246789E-27
  in kB      -7.52532    -6.80123   -19.17441    -0.00000   -10.78630     0.00000
  largest force 205.8 meV/Å
point 2
DAV:  10    -0.306178936458E+03   -0.21103E-06   -0.59541E-06  3712   0.204E-02
   1 F= -.30617894E+03 E0= -.30617894E+03  d E =-.932767E-29
  in kB      -7.01682    -3.72076   -10.83105    -0.00000    -4.12818     0.00000
  largest force 13.7 meV/Å
point 3
DAV:   7    -0.306179006339E+03    0.40822E-06   -0.56281E-06  4232   0.297E-02
   1 F= -.30617901E+03 E0= -.30617901E+03  d E =-.141970E-30
  in kB      -7.03892    -3.31172   -10.78485    -0.00000    -4.12134     0.00000
  largest force 5.6 meV/Å
point 4
DAV:   6    -0.306178979810E+03    0.23024E-06   -0.42106E-06  3344   0.249E-02
   1 F= -.30617898E+03 E0= -.30617898E+03  d E =-.594984E-29
  in kB      -7.09651    -3.36631   -10.95012    -0.00000    -4.11511     0.00000
  largest force 5.0 meV/Å
point 5
DAV:  14    -0.306179000094E+03   -0.12937E-07   -0.87715E-08  2280   0.399E-03
   1 F= -.30617900E+03 E0= -.30617900E+03  d E =-.103358E-26
  in kB      -7.10526    -3.46978   -11.01033    -0.00000    -4.08913     0.00000
  largest force 3.4 meV/Å
point 6
DAV:  14    -0.306179004954E+03   -0.71341E-08   -0.79375E-08  2152   0.358E-03
   1 F= -.30617900E+03 E0= -.30617900E+03  d E =-.411062E-25
  in kB      -7.13085    -3.47931   -10.93994    -0.00000    -4.13658     0.00000
  largest force 2.4 meV/Å
point 7
DAV:  14    -0.306171470907E+03   -0.65702E-08   -0.14475E-07  2352   0.772E-03
   1 F= -.30617147E+03 E0= -.30617147E+03  d E =-.390038E-24
  in kB      -8.04576    -4.00186    -8.01445    -0.00000    -6.07967     0.00000
  largest force 180.5 meV/Å
point 8
DAV:  14    -0.306179004131E+03    0.21453E-07   -0.18809E-07  2344   0.674E-03
   1 F= -.30617900E+03 E0= -.30617900E+03  d E =-.990299E-23
  in kB      -7.14586    -3.49478   -10.89883    -0.00000    -4.16787     0.00000
  largest force 4.9 meV/Å
point 9
DAV:  14    -0.306179006160E+03   -0.54970E-08   -0.48380E-08  2208   0.262E-03
   1 F= -.30617901E+03 E0= -.30617901E+03  d E =-.627008E-22
  in kB      -7.13597    -3.47689   -10.93170    -0.00000    -4.13612     0.00000
  largest force 3.6 meV/Å
point 10
DAV:  14    -0.306179006203E+03   -0.41946E-08   -0.59233E-09  2040   0.764E-04
   1 F= -.30617901E+03 E0= -.30617901E+03  d E =-.268780E-21
  in kB      -7.13781    -3.47907   -10.93029    -0.00000    -4.13609     0.00000
  largest force 3.7 meV/Å
```

For ε₃ = −0.5%, ε₄ = −0.75%, the points were:

```
point 1
DAV:  11    -0.306169408004E+03    0.11076E-06   -0.34141E-06  3536   0.166E-02
   1 F= -.30616941E+03 E0= -.30616941E+03  d E =-.206254E-29
  in kB       3.92192     3.37578    15.55127     0.00000    11.29713    -0.00000
  largest force 217.2 meV/Å
point 2
DAV:  10    -0.306177744256E+03   -0.53832E-06   -0.40034E-06  3328   0.252E-02
   1 F= -.30617774E+03 E0= -.30617774E+03  d E =-.175384E-33
  in kB       3.08689    -0.19643     6.73851     0.00000     4.52936    -0.00000
  largest force 17.1 meV/Å
point 3
DAV:   7    -0.306177803401E+03    0.29890E-06   -0.20833E-06  3088   0.333E-02
   1 F= -.30617780E+03 E0= -.30617780E+03  d E =-.403480E-31
  in kB       3.25497    -0.58542     6.96346     0.00000     4.23083    -0.00000
  largest force 5.5 meV/Å
point 4
DAV:   5    -0.306177808788E+03    0.15706E-06   -0.10689E-05  4712   0.233E-02
   1 F= -.30617781E+03 E0= -.30617781E+03  d E =-.262650E-30
  in kB       3.16106    -0.58243     6.95424     0.00000     4.07765    -0.00000
  largest force 5.7 meV/Å
point 5
DAV:  14    -0.306177812810E+03    0.14261E-08   -0.75433E-08  2288   0.342E-03
   1 F= -.30617781E+03 E0= -.30617781E+03  d E =-.120187E-28
  in kB       3.26625    -0.49064     7.02407     0.00000     4.10833    -0.00000
  largest force 2.3 meV/Å
point 6
DAV:  14    -0.306177399932E+03   -0.13028E-07   -0.91189E-08  2336   0.441E-03
   1 F= -.30617740E+03 E0= -.30617740E+03  d E =-.881211E-32
  in kB       3.42372    -0.07575     6.69739     0.00000     4.31998    -0.00000
  largest force 31.1 meV/Å
point 7
DAV:  14    -0.306177812835E+03   -0.12151E-07   -0.95926E-08  2328   0.353E-03
   1 F= -.30617781E+03 E0= -.30617781E+03  d E =-.145169E-31
  in kB       3.27559    -0.44714     6.99545     0.00000     4.13853    -0.00000
  largest force 2.3 meV/Å
point 8
DAV:  14    -0.306177812856E+03    0.19863E-08   -0.81787E-09  2128   0.101E-03
   1 F= -.30617781E+03 E0= -.30617781E+03  d E =-.932602E-31
  in kB       3.27615    -0.44666     6.99622     0.00000     4.13879    -0.00000
  largest force 2.1 meV/Å
```

Less the offset, the relaxed stress is 0.462 0.096 0.841 0.414 0.000 0.000 GPa, and the opposite strain's -0.582 -0.210 -0.954 -0.414 0.000 0.000. Half their difference is 0.522 0.153 0.898 0.414 0.000 0.000 GPa. Doubled, that is 1.044 0.306 1.795 0.827 0.000 0.000 GPa, against the whole strain's 1.035 0.313 1.792 0.817 0.000 0.000. The difference has a part of 0.0017 GPa that is common to the three normal stresses, and at most 0.0103 GPa besides. The first is read as noise in the pressure, which any strain would have, and over a normal strain of 1% it is 0.17 GPa in a constant. The second holds noise as well as any curvature, and over the whole strain's smallest component, 1%, it is 1.03 GPa.

### The tensor

A least-squares fit of a tensor with the crystal's symmetry to all these stresses has 2 to spare. It leaves at most 0.42 GPa unexplained in a constant, and a standard deviation of 0.35 GPa. With the atoms relaxed it is, in GPa:

```
   336.8    139.3     67.3     24.2      0.0      0.0
   139.3    336.8     67.3    -24.2      0.0      0.0
    67.3     67.3    179.2      0.0      0.0      0.0
    24.2    -24.2      0.0     54.5      0.0      0.0
     0.0      0.0      0.0      0.0     54.5     24.2
     0.0      0.0      0.0      0.0     24.2     98.8
```

With the atoms clamped it is:

```
   405.1    125.0    108.0      4.2      0.0      0.0
   125.0    405.1    108.0     -4.2      0.0      0.0
   108.0    108.0    346.9      0.0      0.0      0.0
     4.2     -4.2      0.0    147.3      0.0      0.0
     0.0      0.0      0.0      0.0    147.3      4.2
     0.0      0.0      0.0      0.0      4.2    140.1
```

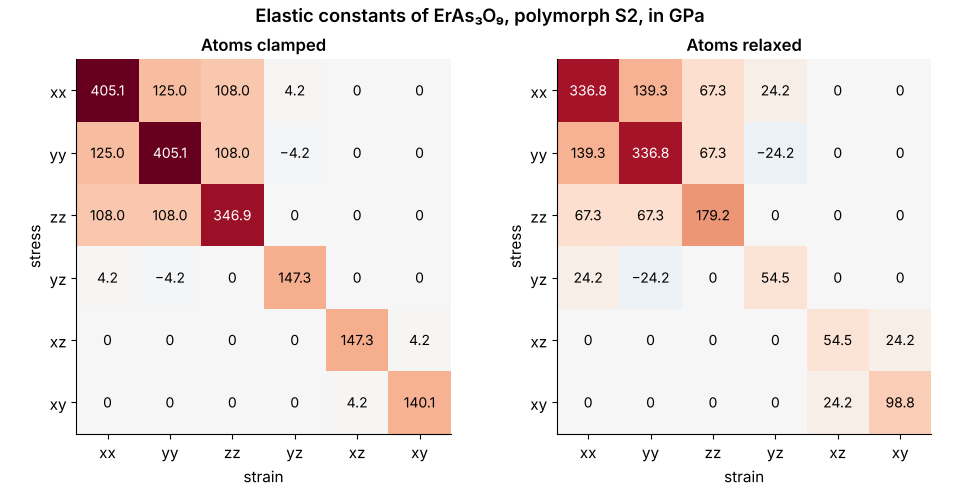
The elastic constants of polymorph S2 in GPa, with the atoms carried along by the strain (left) and after they relax (right). The atoms' own relaxation lowers the six diagonal constants by 17 to 63%.

The error bar of a constant is taken as the root of the summed squares of the fit's scatter, the change with the mesh and the change with the size of the strain, which is √(0.35² + 0.04² + 1.03²) = 1.09 GPa. A constant with an index of 1, 2 or 3 also has the noise in the pressure, which makes √(1.09² + 0.17²) = 1.10 GPa. It covers those alone, as far as the runs here test them. It leaves out the cutoff, the Fourier grids, the limit on forces, the stress left in the unstrained cell, the functional's error and the effect of temperature.

A crystal is mechanically stable if every strain costs energy, which needs all six eigenvalues to be positive in Kelvin's form, where each shear's row and column is multiplied by √2. They are 87.7, 87.7, 151.3, 218.8, 218.8 and 504.0 GPa. It is mechanically stable, since the tensor's least eigenvalue is 87.7 GPa, for a strain in the proportions ε₁ = −0.22, ε₂ = 0.22, ε₄ = 1. This tests uniform strains only. The atoms relax within each strained cell's own size and symmetry, so an unstable vibration need not show.

### A polycrystal's moduli

The compliance is the tensor's inverse. In 1/TPa it is:

```
    4.01    -1.66    -0.88    -2.52     0.00     0.00
   -1.66     4.01    -0.88     2.52     0.00     0.00
   -0.88    -0.88     6.24     0.00     0.00     0.00
   -2.52     2.52     0.00    20.59     0.00     0.00
    0.00     0.00     0.00     0.00    20.59    -5.03
    0.00     0.00     0.00     0.00    -5.03    11.35
```

Voigt's bound gives every grain the same strain. With A = C₁₁ + C₂₂ + C₃₃ = 852.9, B = C₁₂ + C₁₃ + C₂₃ = 273.9 and D = C₄₄ + C₅₅ + C₆₆ = 207.7 GPa, the bulk modulus is (A + 2B)/9 = 155.6 GPa and the shear modulus (A − B + 3D)/15 = 80.1 GPa. Reuss's bound gives every grain the same stress. The same sums of the compliance are A′ = 14.27, B′ = -3.43 and D′ = 52.53 per TPa, so the bulk modulus is 1/(A′ + 2B′) = 134.9 GPa and the shear modulus 15/(4A′ − 4B′ + 3D′) = 65.7 GPa.

Hill's means of the two bounds are K = 145.3 GPa and G = 72.9 GPa. Young's modulus is then 9KG/(3K + G) = 187.4 GPa, and Poisson's ratio (3K − 2G)/(6K + 2G) = 0.285. The universal index of anisotropy comes from the ratios of the bounds, as 5 × 80.146/65.677 + 155.636/134.908 − 6 = 1.26, where an isotropic solid has 0.

Pugh's ratio K/G is 1.99. The larger it is, the more easily the crystal shears for its resistance to compression.

### How it depends on direction

Written with four indices, C_ijkl is the entry of Voigt's matrix, and S_ijkl is that of the compliance above, halved for each of its two pairs of indices that is a shear. Along a unit vector n, Young's modulus is 1/(S_ijkl n_i n_j n_k n_l), and the linear compressibility, by which a pressure shortens that direction, is S_ijkk n_i n_j. The shear modulus and Poisson's ratio also depend on a second direction at right angles, so the table has their ranges. The squares of the three sound speeds are the eigenvalues of C_ijkl n_j n_l over the density. The directions are those of the conventional cell.

| direction | Young's modulus (GPa) | linear compressibility (1/TPa) | shear modulus (GPa) | Poisson's ratio | sound speeds (km/s) |
| --- | --- | --- | --- | --- | --- |
| [1 0 0] | 249.2 | 1.47 | 43.9 to 109.4 | -0.01 to 0.65 | 2.69, 4.25, 7.46 |
| [0 0 1] | 160.1 | 4.48 | 48.6 | 0.14 | 3.00, 3.00, 5.44 |
| [1 −1 0] | 249.2 | 1.47 | 48.6 to 88.1 | 0.22 to 0.41 | 2.94, 4.04, 7.49 |
| [1 0 1] | 161.3 | 2.23 | 66.9 to 77.9 | 0.23 to 0.41 | 3.27, 3.89, 6.84 |
| [1 −1 1] | 156.5 | 1.77 | 66.5 to 108.1 | 0.36 to 0.37 | 3.31, 4.24, 6.98 |
| [1 −1 −1] | 273.5 | 1.77 | 50.3 to 65.2 | 0.23 to 0.29 | 3.00, 3.63, 7.45 |

Over all directions, given as Cartesian unit vectors, Young's modulus runs from 117.2 GPa along (0.00, 0.72, 0.70) to 287.0 GPa along (0.00, 0.98, -0.20), and the linear compressibility runs from 1.47 per TPa along (0.98, -0.19, 0.00) to 4.48 per TPa along (0.00, 0.00, 1.00). The shear modulus runs from 43.9 to 109.4 GPa, and Poisson's ratio from -0.01 to 0.65.

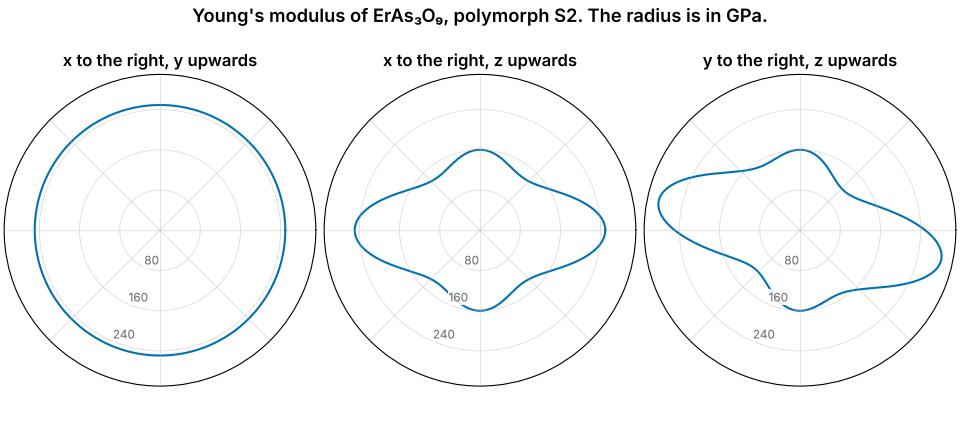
Young's modulus of polymorph S2 along each direction in the three Cartesian planes. An isotropic solid would give three equal circles. Over all directions, in these planes or not, it runs from 117.2 to 287.0 GPa.

### Sound and the Debye temperature

With the standard atomic masses, the cell's 1072.03 u in 294.36 Å³ make a density ρ of 6.047 g/cm³. In a polycrystal the longitudinal speed is √((K + 4G/3)/ρ) = 6.332 km/s and the transverse √(G/ρ) = 3.472 km/s. With these as v_l and v_t, Debye's mean speed is v = [(2/v_t³ + 1/v_l³)/3]^(−1/3) = 3.871 km/s. Averaging the single crystal's own 1/v³ over directions gives 3.777 km/s instead. With 26 atoms in the cell, Debye's wave number is k_D = (6π² N/V)^(1/3) = 1.7359 per Å, and the Debye temperature is ħ k_D v/k_B = 513 K. It governs the lattice's heat capacity at low temperatures, and ignores the optical branches.

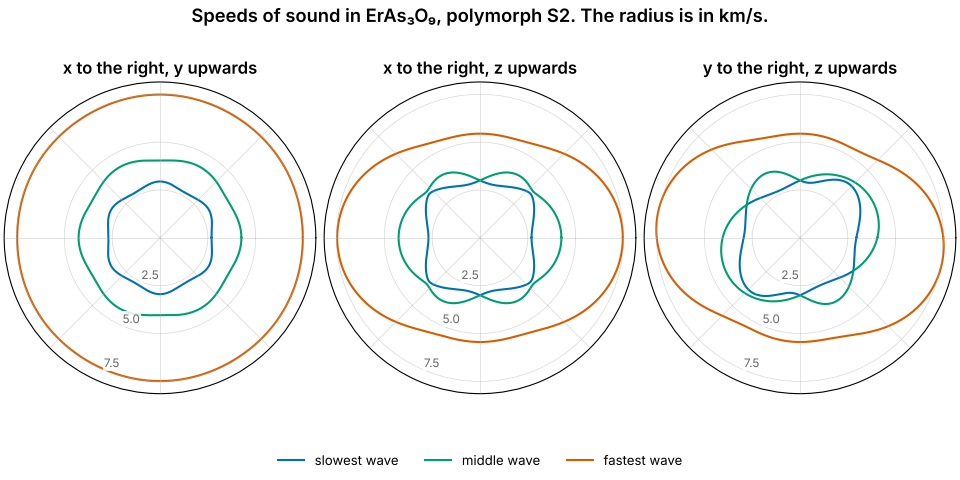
The phase speeds of the three sound waves of polymorph S2 along each direction in the three Cartesian planes. In these planes the slowest falls to 2.69 km/s, and the fastest reaches 7.54 km/s.

For error bars, the working above was repeated on 1,000 tensors. In each, every independent constant was shifted by a Gaussian draw with a standard deviation of 1.09 GPa. The noise in the pressure, 0.17 GPa, was drawn once for all the constants whose indices are both at most 3, and separately for each that has one such index. Half the range that holds the middle 68% of the results gives K = 145.3 ± 0.6 GPa, G = 72.9 ± 0.8 GPa, a Young's modulus of 187.4 ± 1.7 GPa, a Poisson's ratio of 0.285 ± 0.002, a longitudinal speed of 6.33 ± 0.02 km/s, a transverse speed of 3.47 ± 0.02 km/s and a Debye temperature of 513 ± 3 K. These leave out the uncertainty of Hill's mean itself, which the bounds put within ±10.4 GPa for K and ±7.2 GPa for G.

### Films

A film that is held to a substrate has an equal strain e in its plane and no stress on its faces. Its energy per volume is M e², where M is the plane's biaxial modulus, and its strain along the normal is proportional to e. The tensor gives these for the low-index planes:

| plane | biaxial modulus (GPa) | normal strain over e | energy at a misfit of 2% (meV/atom) |
| --- | --- | --- | --- |
| (1 0 0) | 247.6 | -0.67 | 7.0 |
| (0 0 1) | 425.5 | -0.75 | 12.0 |
| (1 1 0) | 262.0 | -0.61 | 7.4 |
| (1 0 1) | 333.0 | -0.78 | 9.4 |
| (1 0 −1) | 239.3 | -1.10 | 6.8 |
| (1 1 1) | 245.9 | -0.96 | 7.0 |

### How far to trust it

These are the constants of a perfect crystal at 0 K without vibrations. Warming usually softens a crystal, and pores soften a polycrystal much more. No error bar here covers the functional's own error.

## Compression and biaxial strain of ErAs3O9, polymorph S2

The elastic constants hold for small strains. These calculations go further, to see how the crystal stiffens under pressure, which of its bonds give way, and what it would cost to hold it to a substrate. They also follow its gap.

### The set-up

The settings and the unstrained structure are those of the elastic constants: VASP with plane waves up to 600 eV and r²SCAN+rVV10, in a cell of 26 atoms with a 4×3×3 k-mesh. There is no spin polarisation or spin–orbit coupling. The 4f electrons of Er are frozen in the core, as in the trivalent ion, so any moment of theirs, its coupling to strain and any change of valence are left out. Normal stresses first have the finite basis's offset taken off, which the strained cells put at 0.253 GPa, with tension positive, times the unstrained volume over the cell's own. The unstrained cell keeps a stress of -0.046 -0.046 -0.039 0.000 0.000 0.000 GPa, with tension positive and in the order xx, yy, zz, yz, xz, xy. All pressures, stresses and energies here are counted from the unstrained cell's. A gap is the least over the k-mesh and the two k-points at which an earlier k-mesh had its band edges, so an edge that moved elsewhere, or to another k-point that was equivalent before the strain, would be missed. The k-points are in the calculated cell's reciprocal vectors. A relaxation starts from a guess in the open learned potential PET-OMat, as far as that stays near the start, and DFT takes it to forces under 10 meV/Å, or 20 after eight points. One that doesn't get there may end by repeating its best geometry. For each point the listings have VASP's last cycle, its energy in eV and its stress, and then the largest force. The stress is in kbar, in the order xx, yy, zz, xy, yz, zx, and is positive in compression, so a tenth of the mean of the first three is a pressure in GPa. The unstrained cell's last point was:

```
DAV:   5    -0.306185285628E+03    0.39599E-07   -0.12585E-07  1680   0.436E-03
   1 F= -.30618529E+03 E0= -.30618529E+03  d E =-.928929E-36
  in kB      -2.07175    -2.07175    -2.14402     0.00000     0.00000    -0.00000
```

The levels, in eV, are:

```
on the mesh  k = 0.0000 0.3333 0.3333  highest filled 2.0395  lowest empty 6.9952
on the mesh  k = 0.0000 0.0000 0.0000  highest filled 1.8459  lowest empty 6.1074
at an edge   k = 0.0000 0.3333 0.3333  highest filled 2.0394  lowest empty 6.9952
at an edge   k = 0.0000 0.0000 0.0000  highest filled 1.8458  lowest empty 6.1073
```

The gap is 6.1073 − 2.0395 = 4.0678 eV.

### Under pressure

At each pressure the cell and the atoms relax to the least enthalpy, E + PV. The cell keeps its atoms and whatever symmetry it has, so a transition that needs a larger or less symmetric one would not show. Space groups are those found within 0.01 Å.

At a target of -2.00 GPa the points were:

```
point 1
DAV:   8    -0.306161594470E+03    0.29995E-06   -0.36207E-06  2472   0.199E-02
   1 F= -.30616159E+03 E0= -.30616159E+03  d E =-.123884E-34
  in kB     -20.32781   -20.32781   -20.68663    -0.00000    -0.00000     0.00000
  largest force 12.7 meV/Å
point 2
DAV:   8    -0.306158696660E+03   -0.94893E-06   -0.44524E-07  1760   0.947E-03
   1 F= -.30615870E+03 E0= -.30615870E+03  d E =-.281201E-28
  in kB     -21.84968   -21.84968   -21.85691    -0.00000     0.00000    -0.00000
  largest force 1.4 meV/Å
```

The last point's cell, positions and forces are:

```
  volume of cell :      298.85
      direct lattice vectors                 reciprocal lattice vectors
     0.000000000  0.000000000  4.915240734     0.000000000 -0.000000000  0.203448835
     8.378892280  0.000000000  0.000000000     0.119347518  0.068905322 -0.000000000
    -4.189446140  7.256333570  0.000000000    -0.000000000  0.137810644  0.000000000

 POSITION                                       TOTAL-FORCE (eV/Angst)
 -----------------------------------------------------------------------------------
      2.62423      3.32246      1.43508        -0.000166      0.000096     -0.001383
      5.75466      3.32246      1.43508         0.000166      0.000096     -0.001383
      4.18945      0.61142      1.43508         0.000000     -0.000192     -0.001383
     -2.58026      6.32727      3.47654        -0.000759      0.000438     -0.000247
      2.58026      6.32727      3.47654         0.000759      0.000438     -0.000247
     -0.00000      1.85813      3.47654         0.000000     -0.000877     -0.000247
      5.70987      1.54096      3.51059         0.001094     -0.000632      0.000506
      2.66902      1.54096      3.51059        -0.001094     -0.000632      0.000506
      4.18945      4.17441      3.51059        -0.000000      0.001263      0.000506
      6.76971      0.92906      1.43870         0.000759     -0.000438      0.000247
      1.60919      0.92906      1.43870        -0.000759     -0.000438      0.000247
      4.18945      5.39821      1.43870         0.000000      0.000877      0.000247
      1.52042      5.71537      1.40465         0.001094      0.000632     -0.000506
     -0.00000      3.08192      1.40465         0.000000     -0.001263     -0.000506
     -1.52042      5.71537      1.40465        -0.001094      0.000632     -0.000506
      1.56522      3.93388      3.48016         0.000166     -0.000096      0.001383
     -1.56522      3.93388      3.48016        -0.000166     -0.000096      0.001383
      0.00000      6.64491      3.48016         0.000000      0.000192      0.001383
      2.81282      4.87195      2.45762        -0.000273     -0.000473     -0.000000
     -1.37662      2.38438      2.45762        -0.000273      0.000473     -0.000000
      2.75325      0.00000      2.45762         0.000546      0.000000     -0.000000
      5.62564      0.00000      2.45762        -0.000546     -0.000000     -0.000000
      1.37662      2.38438      2.45762         0.000273      0.000473     -0.000000
     -2.81282      4.87195      2.45762         0.000273     -0.000473     -0.000000
      4.18945      2.41878      0.02132         0.000000     -0.000000      0.000173
      0.00000      4.83756      4.89392         0.000000      0.000000     -0.000173
 -----------------------------------------------------------------------------------
    total drift:                                0.000000     -0.000000     -0.000000
```

The levels, in eV, are:

```
on the mesh  k = 0.0000 0.3333 0.3333  highest filled 1.8996  lowest empty 6.7910
on the mesh  k = 0.0000 0.0000 0.0000  highest filled 1.7076  lowest empty 5.8694
at an edge   k = 0.0000 0.3333 0.3333  highest filled 1.8995  lowest empty 6.7910
at an edge   k = 0.0000 0.0000 0.0000  highest filled 1.7075  lowest empty 5.8694
```

The gap is 5.8694 − 1.8996 = 3.9698 eV.

At a target of 2.00 GPa the points were:

```
point 1
DAV:  10    -0.306161335491E+03    0.10209E-06   -0.98630E-07  2128   0.128E-02
   1 F= -.30616134E+03 E0= -.30616134E+03  d E =-.786373E-21
  in kB      16.21748    16.21748    16.18024     0.00000     0.00000     0.00000
  largest force 11.4 meV/Å
point 2
DAV:   8    -0.306158138202E+03    0.12956E-05   -0.44626E-07  1680   0.101E-02
   1 F= -.30615814E+03 E0= -.30615814E+03  d E =-.555334E-41
  in kB      17.80766    17.80766    17.73196    -0.00000     0.00000     0.00000
  largest force 4.9 meV/Å
```

The last point's cell, positions and forces are:

```
  volume of cell :      290.18
      direct lattice vectors                 reciprocal lattice vectors
     0.000000000  0.000000000  4.828755946     0.000000000 -0.000000000  0.207092678
     8.330089322  0.000000000  0.000000000     0.120046732  0.069309013 -0.000000000
    -4.165044661  7.214068969  0.000000000     0.000000000  0.138618026  0.000000000

 POSITION                                       TOTAL-FORCE (eV/Angst)
 -----------------------------------------------------------------------------------
      2.60551      3.30509      1.39592        -0.000659      0.000381      0.004833
      5.72458      3.30509      1.39592         0.000659      0.000381      0.004833
      4.16504      0.60390      1.39592        -0.000000     -0.000761      0.004833
     -2.57436      6.29568      3.43842         0.001894     -0.001094     -0.003469
      2.57436      6.29568      3.43842        -0.001894     -0.001094     -0.003469
      0.00000      1.83677      3.43842         0.000000      0.002187     -0.003469
      5.67821      1.53106      3.45705         0.000010     -0.000006     -0.004472
      2.65188      1.53106      3.45705        -0.000010     -0.000006     -0.004472
      4.16504      4.15194      3.45705        -0.000000      0.000012     -0.004472
      6.73940      0.91838      1.39033        -0.001894      0.001094      0.003469
      1.59069      0.91838      1.39033         0.001894      0.001094      0.003469
      4.16504      5.37730      1.39033        -0.000000     -0.002187      0.003469
      1.51317      5.68301      1.37170         0.000010      0.000006      0.004472
     -0.00000      3.06212      1.37170        -0.000000     -0.000012      0.004472
     -1.51317      5.68301      1.37170        -0.000010      0.000006      0.004472
      1.55953      3.90898      3.43283         0.000659     -0.000381     -0.004833
     -1.55953      3.90898      3.43283        -0.000659     -0.000381     -0.004833
      0.00000      6.61017      3.43283        -0.000000      0.000761     -0.004833
      2.79896      4.84795      2.41438         0.000148      0.000256     -0.000000
     -1.36608      2.36612      2.41438         0.000148     -0.000256     -0.000000
      2.73216      0.00000      2.41438        -0.000296      0.000000     -0.000000
      5.59792      0.00000      2.41438         0.000296      0.000000     -0.000000
      1.36608      2.36612      2.41438        -0.000148     -0.000256     -0.000000
     -2.79896      4.84795      2.41438        -0.000148      0.000256     -0.000000
      4.16504      2.40469      0.02841        -0.000000      0.000000      0.000059
      0.00000      4.80938      4.80035        -0.000000      0.000000     -0.000059
 -----------------------------------------------------------------------------------
    total drift:                               -0.000000      0.000000      0.000000
```

The levels, in eV, are:

```
on the mesh  k = 0.0000 0.3333 0.3333  highest filled 2.1754  lowest empty 7.1918
on the mesh  k = 0.0000 0.0000 0.0000  highest filled 1.9795  lowest empty 6.3358
at an edge   k = 0.0000 0.3333 0.3333  highest filled 2.1752  lowest empty 7.1918
at an edge   k = 0.0000 0.0000 0.0000  highest filled 1.9794  lowest empty 6.3358
```

The gap is 6.3358 − 2.1754 = 4.1604 eV.

At a target of 5.00 GPa the points were:

```
point 1
DAV:  10    -0.306050118319E+03   -0.19748E-06   -0.99739E-07  2160   0.132E-02
   1 F= -.30605012E+03 E0= -.30605012E+03  d E =-.773518E-31
  in kB      43.62662    43.62662    43.41037     0.00000    -0.00000    -0.00000
  largest force 31.0 meV/Å
point 2
DAV:   9    -0.306031847172E+03    0.30687E-06   -0.44861E-07  1760   0.893E-03
   1 F= -.30603185E+03 E0= -.30603185E+03  d E =-.552800E-17
  in kB      47.77401    47.77401    47.62026     0.00000    -0.00000     0.00000
  largest force 3.9 meV/Å
```

The last point's cell, positions and forces are:

```
  volume of cell :      284.41
      direct lattice vectors                 reciprocal lattice vectors
     0.000000000  0.000000000  4.769863346     0.000000000 -0.000000000  0.209649612
     8.297616556  0.000000000  0.000000000     0.120516535  0.069580254 -0.000000000
    -4.148808278  7.185946729  0.000000000    -0.000000000  0.139160508  0.000000000

 POSITION                                       TOTAL-FORCE (eV/Angst)
 -----------------------------------------------------------------------------------
      2.59234      3.29395      1.36933        -0.000895      0.000517      0.003413
      5.70528      3.29395      1.36933         0.000895      0.000517      0.003413
      4.14881      0.59806      1.36933         0.000000     -0.001033      0.003413
     -2.57061      6.27477      3.41212         0.001566     -0.000904     -0.002962
      2.57061      6.27477      3.41212        -0.001566     -0.000904     -0.002962
      0.00000      1.82235      3.41212        -0.000000      0.001808     -0.002962
      5.65713      1.52448      3.42031         0.001113     -0.000643     -0.003676
      2.64049      1.52448      3.42031        -0.001113     -0.000643     -0.003676
      4.14881      4.13698      3.42031         0.000000      0.001285     -0.003676
      6.71942      0.91117      1.35774        -0.001566      0.000904      0.002962
      1.57820      0.91117      1.35774         0.001566      0.000904      0.002962
      4.14881      5.36360      1.35774         0.000000     -0.001808      0.002962
      1.50832      5.66146      1.34955         0.001113      0.000643      0.003676
     -0.00000      3.04897      1.34955         0.000000     -0.001285      0.003676
     -1.50832      5.66146      1.34955        -0.001113      0.000643      0.003676
      1.55647      3.89200      3.40054         0.000895     -0.000517     -0.003413
     -1.55647      3.89200      3.40054        -0.000895     -0.000517     -0.003413
      0.00000      6.58789      3.40054        -0.000000      0.001033     -0.003413
      2.78978      4.83204      2.38493         0.000555      0.000961     -0.000000
     -1.35903      2.35391      2.38493         0.000555     -0.000961      0.000000
      2.71806      0.00000      2.38493        -0.001110     -0.000000     -0.000000
      5.57956      0.00000      2.38493         0.001110      0.000000     -0.000000
      1.35903      2.35391      2.38493        -0.000555     -0.000961     -0.000000
     -2.78978      4.83204      2.38493        -0.000555      0.000961      0.000000
      4.14881      2.39532      0.03253         0.000000      0.000000      0.000134
      0.00000      4.79063      4.73734         0.000000      0.000000     -0.000134
 -----------------------------------------------------------------------------------
    total drift:                               -0.000000      0.000000      0.000000
```

The levels, in eV, are:

```
on the mesh  k = 0.0000 0.3333 0.3333  highest filled 2.3719  lowest empty 7.4733
on the mesh  k = 0.0000 0.0000 0.0000  highest filled 2.1711  lowest empty 6.6622
at an edge   k = 0.0000 0.3333 0.3333  highest filled 2.3717  lowest empty 7.4734
at an edge   k = 0.0000 0.0000 0.0000  highest filled 2.1710  lowest empty 6.6622
```

The gap is 6.6622 − 2.3719 = 4.2903 eV.

At a target of 7.00 GPa the points were:

```
point 1
DAV:  10    -0.305934280100E+03   -0.14963E-06   -0.99450E-07  2160   0.140E-02
   1 F= -.30593428E+03 E0= -.30593428E+03  d E =-.475641E-37
  in kB      62.06299    62.06299    61.41008     0.00000    -0.00000     0.00000
  largest force 43.0 meV/Å
point 2
DAV:   9    -0.305899056399E+03    0.52554E-06   -0.74351E-07  1872   0.108E-02
   1 F= -.30589906E+03 E0= -.30589906E+03  d E =-.551202E-41
  in kB      67.71763    67.71763    67.43948     0.00000     0.00000    -0.00000
  largest force 5.0 meV/Å
```

The last point's cell, positions and forces are:

```
  volume of cell :      280.86
      direct lattice vectors                 reciprocal lattice vectors
     0.000000000  0.000000000  4.733183769     0.000000000 -0.000000000  0.211274282
     8.277591166  0.000000000  0.000000000     0.120808093  0.069748585 -0.000000000
    -4.138795583  7.168604232  0.000000000    -0.000000000  0.139497170  0.000000000

 POSITION                                       TOTAL-FORCE (eV/Angst)
 -----------------------------------------------------------------------------------
      2.58391      3.28725      1.35270        -0.001636      0.000945      0.002833
      5.69369      3.28725      1.35270         0.001636      0.000945      0.002833
      4.13880      0.59410      1.35270        -0.000000     -0.001889      0.002833
     -2.56832      6.26189      3.39564         0.000985     -0.000569     -0.002715
      2.56832      6.26189      3.39564        -0.000985     -0.000569     -0.002715
      0.00000      1.81342      3.39564         0.000000      0.001137     -0.002715
      5.64406      1.52047      3.39733         0.002527     -0.001459     -0.004068
      2.63353      1.52047      3.39733        -0.002527     -0.001459     -0.004068
      4.13880      4.12766      3.39733        -0.000000      0.002918     -0.004068
      6.70712      0.90671      1.33754        -0.000985      0.000569      0.002715
      1.57047      0.90671      1.33754         0.000985      0.000569      0.002715
      4.13880      5.35518      1.33754        -0.000000     -0.001137      0.002715
      1.50526      5.64813      1.33585         0.002527      0.001459      0.004068
      0.00000      3.04094      1.33585        -0.000000     -0.002918      0.004068
     -1.50526      5.64813      1.33585        -0.002527      0.001459      0.004068
      1.55489      3.88135      3.38049         0.001636     -0.000945     -0.002833
     -1.55489      3.88135      3.38049        -0.001636     -0.000945     -0.002833
      0.00000      6.57450      3.38049         0.000000      0.001889     -0.002833
      2.78411      4.82223      2.36659         0.000589      0.001021     -0.000000
     -1.35468      2.34638      2.36659         0.000589     -0.001021     -0.000000
      2.70936      0.00000      2.36659        -0.001178     -0.000000     -0.000000
      5.56823      0.00000      2.36659         0.001178      0.000000     -0.000000
      1.35468      2.34638      2.36659        -0.000589     -0.001021     -0.000000
     -2.78411      4.82223      2.36659        -0.000589      0.001021     -0.000000
      4.13880      2.38953      0.03500        -0.000000     -0.000000      0.000028
      0.00000      4.77907      4.69819        -0.000000      0.000000     -0.000028
 -----------------------------------------------------------------------------------
    total drift:                                0.000000      0.000000      0.000000
```

The levels, in eV, are:

```
on the mesh  k = 0.0000 0.3333 0.3333  highest filled 2.4983  lowest empty 7.6521
on the mesh  k = 0.0000 0.0000 0.0000  highest filled 2.2936  lowest empty 6.8696
at an edge   k = 0.0000 0.3333 0.3333  highest filled 2.4982  lowest empty 7.6521
at an edge   k = 0.0000 0.0000 0.0000  highest filled 2.2935  lowest empty 6.8696
```

The gap is 6.8696 − 2.4983 = 4.3713 eV.

At a target of 15.00 GPa the points were:

```
point 1
DAV:   9    -0.305209966169E+03   -0.11315E-05   -0.26589E-06  2312   0.151E-02
   1 F= -.30520997E+03 E0= -.30520997E+03  d E =-.592761E-15
  in kB     135.86172   135.86172   133.83193     0.00000     0.00000     0.00000
  largest force 90.7 meV/Å
point 2
DAV:   9    -0.305067227531E+03    0.12654E-05   -0.20495E-06  2088   0.134E-02
   1 F= -.30506723E+03 E0= -.30506723E+03  d E =-.383577E-30
  in kB     147.99187   147.99187   147.47969     0.00000     0.00000     0.00000
  largest force 7.2 meV/Å
```

The last point's cell, positions and forces are:

```
  volume of cell :      268.60
      direct lattice vectors                 reciprocal lattice vectors
     0.000000000  0.000000000  4.606281817     0.000000000 -0.000000000  0.217094837
     8.205565143  0.000000000  0.000000000     0.121868510  0.070360817 -0.000000000
    -4.102782571  7.106227866  0.000000000    -0.000000000  0.140721634  0.000000000

 POSITION                                       TOTAL-FORCE (eV/Angst)
 -----------------------------------------------------------------------------------
      2.55218      3.26398      1.29494        -0.002458      0.001419      0.001333
      5.65338      3.26398      1.29494         0.002458      0.001419      0.001333
      4.10278      0.57827      1.29494        -0.000000     -0.002838      0.001333
     -2.56052      6.21580      3.33811         0.000318     -0.000183     -0.000909
      2.56052      6.21580      3.33811        -0.000318     -0.000183     -0.000909
      0.00000      1.78085      3.33811        -0.000000      0.000367     -0.000909
      5.59629      1.50646      3.31674         0.004655     -0.002687     -0.004824
      2.60927      1.50646      3.31674        -0.004655     -0.002687     -0.004824
      4.10278      4.09330      3.31674        -0.000000      0.005375     -0.004824
      6.66331      0.89042      1.26817        -0.000318      0.000183      0.000909
      1.54226      0.89042      1.26817         0.000318      0.000183      0.000909
      4.10278      5.32538      1.26817        -0.000000     -0.000367      0.000909
      1.49351      5.59976      1.28954         0.004655      0.002687      0.004824
     -0.00000      3.01293      1.28954        -0.000000     -0.005375      0.004824
     -1.49351      5.59976      1.28954        -0.004655      0.002687      0.004824
      1.55060      3.84225      3.31134         0.002458     -0.001419     -0.001333
     -1.55060      3.84225      3.31134        -0.002458     -0.001419     -0.001333
     -0.00000      6.52796      3.31134        -0.000000      0.002838     -0.001333
      2.76370      4.78686      2.30314         0.000825      0.001429     -0.000000
     -1.33909      2.31936      2.30314         0.000825     -0.001429     -0.000000
      2.67817      0.00000      2.30314        -0.001650      0.000000     -0.000000
      5.52739      0.00000      2.30314         0.001650      0.000000     -0.000000
      1.33909      2.31936      2.30314        -0.000825     -0.001429     -0.000000
     -2.76370      4.78686      2.30314        -0.000825      0.001429     -0.000000
      4.10278      2.36874      0.04391        -0.000000      0.000000      0.000985
      0.00000      4.73749      4.56237        -0.000000      0.000000     -0.000985
 -----------------------------------------------------------------------------------
    total drift:                               -0.000000      0.000000      0.000000
```

The levels, in eV, are:

```
on the mesh  k = 0.0000 0.3333 0.3333  highest filled 2.9706  lowest empty 8.3085
on the mesh  k = 0.0000 0.0000 0.0000  highest filled 2.7565  lowest empty 7.6352
at an edge   k = 0.0000 0.3333 0.3333  highest filled 2.9706  lowest empty 8.3084
at an edge   k = 0.0000 0.0000 0.0000  highest filled 2.7566  lowest empty 7.6352
```

The gap is 7.6352 − 2.9706 = 4.6646 eV.

Together, the points are:

| pressure (GPa) | volume (Å³/atom) | energy (meV/atom) | a, b, c (Å) | space group | gap (eV) | As–O (Å) | Er–O (Å) |
| --- | --- | --- | --- | --- | --- | --- | --- |
| -1.979 | 11.494 | 1.02 | 8.3789, 8.3789, 4.9152 | P-3m1 | 3.970 | 1.8420 | 2.2782 |
| 0.000 | 11.322 | 0.00 | 8.3535, 8.3535, 4.8709 | P-3m1 | 4.068 | 1.8376 | 2.2636 |
| 1.991 | 11.161 | 1.04 | 8.3301, 8.3301, 4.8288 | P-3m1 | 4.160 | 1.8335 | 2.2501 |
| 4.991 | 10.939 | 5.90 | 8.2976, 8.2976, 4.7699 | P-3m1 | 4.290 | 1.8276 | 2.2317 |
| 6.984 | 10.802 | 11.01 | 8.2776, 8.2776, 4.7332 | P-3m1 | 4.371 | 1.8239 | 2.2204 |
| 15.016 | 10.331 | 43.00 | 8.2056, 8.2056, 4.6063 | P-3m1 | 4.665 | 1.8105 | 2.1821 |

By 15.02 GPa the crystal's lengths have changed by -3.01% on average, and its mean bond lengths by -1.47% for As–O and -3.60% for Er–O. The columns of bonds follow the same pairs of atoms at every pressure, those that at rest are within 1.2 times an atom's nearest distance and under 1 Å longer than the sum of the covalent radii, or else under 1.1 times that sum, counting only a cation's distances to anions.

The Birch–Murnaghan equation of third order is P = (3K/2)(x⁷ − x⁵)[1 + (3/4)(K′ − 4)(x² − 1)], with x = (V₀/V)^(1/3). With V₀ held at 11.322 Å³/atom, a fit to 6 points gives K = 134.7 ± 0.2 GPa and K′ = 4.27 ± 0.03, where the error bars are the standard errors of the fit. It returns the pressures -1.972 0.000 1.989 4.988 6.993 15.014 GPa, and misses none by more than 0.009. The same equation fitted to the energies, with V₀ free, gives V₀ = 11.326 Å³/atom, K = 134.1 GPa and K′ = 4.25. A single crystal under pressure has the same stress everywhere, so K should equal Reuss's bound from the elastic tensor, which is 134.9 GPa.

The parabola through the three points nearest to zero pressure gives the gap a slope of +48.0 ± 0.7 meV/GPa. Against the logarithm of the volume the slope, which is the gap's deformation potential, is -6.47 ± 0.03 eV. The error bar is the largest change as further points join the fit.

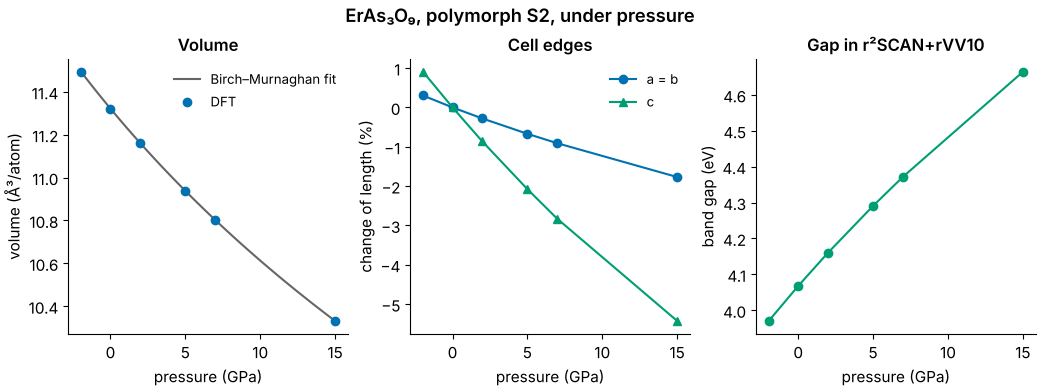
The volume of polymorph S2 against pressure (left), and the change in its cell's edges (middle) and its gap in DFT (right). That is the conventional P-3m1 cell of these runs, whose a, b and c at rest are 8.35, 8.35 and 4.87 Å. At 15.02 GPa the volume is 8.8% smaller than at rest.

### As a strained film

The (0 1 0) planes are the lattice's most widely spaced, with the normal (0.00, 1.00, 0.00), and are the one orientation tried for a film. That plane is stretched or squeezed equally in all directions, as a substrate would hold it, with a positive misfit for a stretch, while the atoms, the thickness and the tilt of the cell's third axis relax. The cell is bulk crystal, with no surface or interface.

At a misfit of -3.0% the points were:

```
point 1
DAV:  11    -0.305749418414E+03   -0.56314E-06   -0.28207E-06  3408   0.262E-02
   1 F= -.30574942E+03 E0= -.30574942E+03  d E =-.134461E-23
  in kB      89.00495    -8.37450    61.35500     0.00000     4.26071    -0.00000
  largest force 60.7 meV/Å
point 2
DAV:  10    -0.305752141079E+03   -0.20273E-06   -0.52647E-06  3288   0.221E-02
   1 F= -.30575214E+03 E0= -.30575214E+03  d E =-.301867E-38
  in kB      93.43951    -2.20011    62.54808     0.00000     0.18892    -0.00000
  largest force 6.8 meV/Å
```

The last point's cell, positions and forces are:

```
  volume of cell :      282.73
      direct lattice vectors                 reciprocal lattice vectors
    -0.000000000  0.053780535  4.724806146     0.000000000 -0.002364889  0.211675814
     8.102941700  0.000000027 -0.000000000     0.123411970  0.067704484 -0.000770652
    -4.051470875  7.385974566  0.082517746    -0.000000000  0.135408967 -0.001541305

 POSITION                                       TOTAL-FORCE (eV/Angst)
 -----------------------------------------------------------------------------------
      2.54651      3.42650      1.39086        -0.003002     -0.005834      0.001911
      5.55643      3.42650      1.39086         0.003002     -0.005834      0.001911
      4.05147      0.62117      1.34935         0.000000     -0.003086      0.005541
     -2.52468      6.45135      3.46475         0.001580      0.001434     -0.004151
      2.52468      6.45135      3.46475        -0.001580      0.001434     -0.004151
     -0.00000      1.90405      3.40385         0.000000     -0.003959     -0.004162
      5.51430      1.57902      3.40185         0.003678      0.000693     -0.004441
      2.58864      1.57902      3.40185        -0.003678      0.000693     -0.004441
      4.05147      4.28718      3.45956        -0.000000      0.001535     -0.005811
      6.57615      0.98841      1.34257        -0.001580     -0.001434      0.004151
      1.52679      0.98841      1.34257         0.001580     -0.001434      0.004151
      4.05147      5.53571      1.40347        -0.000000      0.003959      0.004162
      1.46283      5.86074      1.40547         0.003678     -0.000693      0.004441
     -0.00000      3.15258      1.34777         0.000000     -0.001535      0.005811
     -1.46283      5.86074      1.40547        -0.003678     -0.000693      0.004441
      1.50496      4.01326      3.41646         0.003002      0.005834     -0.001911
     -1.50496      4.01326      3.41646        -0.003002      0.005834     -0.001911
     -0.00000      6.81858      3.45797        -0.000000      0.003086     -0.005541
      2.70490      4.99155      2.42640        -0.003930      0.000828      0.003532
      6.75637      2.44821      2.38092        -0.003930     -0.000828     -0.003532
      2.62736      0.02689      2.36240        -0.005989     -0.000000      0.000000
      5.47558      0.02689      2.36240         0.005989      0.000000     -0.000000
      1.34657      2.44821      2.38092         0.003930     -0.000828     -0.003532
     -2.70490      4.99155      2.42640         0.003930      0.000828      0.003532
      4.05147      2.44242      0.06303         0.000000     -0.001724      0.000518
     -0.00000      4.99734      4.74430        -0.000000      0.001724     -0.000518
 -----------------------------------------------------------------------------------
    total drift:                                0.000000     -0.000000      0.000000
```

The levels, in eV, are:

```
on the mesh  k = 0.0000 0.3333 0.3333  highest filled 2.4449  lowest empty 7.5085
on the mesh  k = 0.0000 0.0000 0.0000  highest filled 2.2441  lowest empty 6.6649
at an edge   k = 0.0000 0.3333 0.3333  highest filled 2.4449  lowest empty 7.5085
at an edge   k = 0.0000 0.0000 0.0000  highest filled 2.2441  lowest empty 6.6649
```

The gap is 6.6649 − 2.4449 = 4.2200 eV.

At a misfit of -1.5% the points were:

```
point 1
DAV:  11    -0.306077448321E+03    0.44708E-06   -0.13666E-06  2936   0.245E-02
   1 F= -.30607745E+03 E0= -.30607745E+03  d E =-.422501E-15
  in kB      40.90140    -5.65249    28.07344     0.00000     1.80736    -0.00000
  largest force 32.0 meV/Å
point 2
DAV:  10    -0.306078482161E+03    0.28995E-07   -0.14434E-06  2664   0.197E-02
   1 F= -.30607848E+03 E0= -.30607848E+03  d E =-.210763E-29
  in kB      43.70671    -2.08459    29.10299     0.00000     0.06676    -0.00000
  largest force 6.7 meV/Å
```

The last point's cell, positions and forces are:

```
  volume of cell :      288.52
      direct lattice vectors                 reciprocal lattice vectors
     0.000000000  0.026989075  4.797854635     0.000000000 -0.001161371  0.208433023
     8.228244900  0.000000028 -0.000000000     0.121532600  0.068415646 -0.000384854
    -4.114122475  7.308498897  0.040722326    -0.000000000  0.136831291 -0.000769709

 POSITION                                       TOTAL-FORCE (eV/Angst)
 -----------------------------------------------------------------------------------
      2.57983      3.36891      1.40230        -0.001458     -0.003800      0.001636
      5.64841      3.36891      1.40230         0.001458     -0.003800      0.001636
      4.11412      0.61563      1.38289         0.000000     -0.002814      0.006034
     -2.55057      6.37972      3.46062         0.001811      0.000851     -0.003789
      2.55057      6.37972      3.46062        -0.001811      0.000851     -0.003789
     -0.00000      1.87411      3.43038         0.000000     -0.000225     -0.003515
      5.60474      1.55725      3.44330         0.001944     -0.001125     -0.003793
      2.62351      1.55725      3.44330        -0.001944     -0.001125     -0.003793
      4.11412      4.22344      3.46986        -0.000000      0.001194     -0.003816
      6.66470      0.95577      1.37796        -0.001811     -0.000851      0.003789
      1.56355      0.95577      1.37796         0.001811     -0.000851      0.003789
      4.11412      5.46138      1.40820        -0.000000      0.000225      0.003515
      1.49062      5.77824      1.39527         0.001944      0.001125      0.003793
     -0.00000      3.11205      1.36872         0.000000     -0.001194      0.003816
     -1.49062      5.77824      1.39527        -0.001944      0.001125      0.003793
      1.53429      3.96658      3.43627         0.001458      0.003800     -0.001636
     -1.53429      3.96658      3.43627        -0.001458      0.003800     -0.001636
     -0.00000      6.71986      3.45569        -0.000000      0.002814     -0.006034
      2.75525      4.92458      2.42995        -0.002568      0.000314      0.001309
      6.86937      2.41091      2.40863        -0.002568     -0.000314     -0.001309
      2.68495      0.01349      2.39893        -0.006003     -0.000000      0.000000
      5.54330      0.01349      2.39893         0.006003      0.000000     -0.000000
      1.35887      2.41091      2.40863         0.002568     -0.000314     -0.001309
     -2.75525      4.92458      2.42995         0.002568      0.000314      0.001309
      4.11412      2.42666      0.04397         0.000000     -0.000820      0.000091
     -0.00000      4.90883      4.79461        -0.000000      0.000820     -0.000091
 -----------------------------------------------------------------------------------
    total drift:                               -0.000000      0.000000      0.000000
```

The levels, in eV, are:

```
on the mesh  k = 0.0000 0.3333 0.3333  highest filled 2.2350  lowest empty 7.2529
on the mesh  k = 0.0000 0.0000 0.0000  highest filled 2.0352  lowest empty 6.3905
at an edge   k = 0.0000 0.3333 0.3333  highest filled 2.2350  lowest empty 7.2530
at an edge   k = 0.0000 0.0000 0.0000  highest filled 2.0351  lowest empty 6.3905
```

The gap is 6.3905 − 2.2350 = 4.1555 eV.

At a misfit of +1.5% the points were:

```
point 1
DAV:   9    -0.306086035997E+03   -0.54866E-06   -0.12219E-05  3528   0.893E-02
   1 F= -.30608604E+03 E0= -.30608604E+03  d E =-.416156E-36
  in kB     -40.81951     1.52731   -30.06797    -0.00000    -1.40893     0.00000
  largest force 33.9 meV/Å
point 2
DAV:  11    -0.306087158138E+03    0.64807E-07   -0.16089E-06  2756   0.362E-02
   1 F= -.30608716E+03 E0= -.30608716E+03  d E =-.243293E-23
  in kB     -43.73443    -2.03615   -31.00656    -0.00000    -0.06975    -0.00000
  largest force 9.8 meV/Å
```

The last point's cell, positions and forces are:

```
  volume of cell :      300.29
      direct lattice vectors                 reciprocal lattice vectors
    -0.000000000 -0.026693940  4.943955528    -0.000000000  0.001103527  0.202273150
     8.478851300  0.000000030  0.000000000     0.117940504  0.069797221  0.000376857
    -4.239425675  7.163820069 -0.039083139    -0.000000000  0.139594441  0.000753713

 POSITION                                       TOTAL-FORCE (eV/Angst)
 -----------------------------------------------------------------------------------
      2.64995      3.25999      1.42884         0.002141      0.005925      0.000294
      5.82888      3.25999      1.42884        -0.002141      0.005925      0.000294
      4.23942      0.59913      1.44643        -0.000000      0.000514     -0.003701
     -2.60531      6.24480      3.45361         0.001220     -0.000221      0.001069
      2.60529      6.24480      3.45361        -0.001220     -0.000221      0.001069
     -0.00001      1.82343      3.48635        -0.000000      0.000227      0.000240
      5.78005      1.51442      3.52287         0.000232      0.002088      0.001121
      2.69879      1.51442      3.52287        -0.000232      0.002088      0.001121
      4.23942      4.10561      3.49772        -0.000000      0.001518      0.001023
      6.84471      0.89232      1.45126        -0.001220      0.000221     -0.001069
      1.63412      0.89232      1.45126         0.001220      0.000221     -0.001069
      4.23942      5.31369      1.41853         0.000000     -0.000227     -0.000240
      1.54062      5.62271      1.38201         0.000232     -0.002088     -0.001121
     -0.00001      3.03151      1.40715         0.000000     -0.001518     -0.001023
     -1.54064      5.62271      1.38201        -0.000232     -0.002088     -0.001121
      1.58946      3.87714      3.47603        -0.002141     -0.005925     -0.000294
     -1.58948      3.87714      3.47603         0.002141     -0.005925     -0.000294
     -0.00001      6.53800      3.45845         0.000000     -0.000514      0.003701
      2.85597      4.79684      2.44158         0.003008     -0.001185      0.009213
     -1.38345      2.34028      2.46329         0.003008      0.001185     -0.009213
      2.79944     -0.01335      2.47198         0.004195      0.000000      0.000000
      5.67939     -0.01335      2.47198        -0.004195     -0.000000     -0.000000
      1.38343      2.34028      2.46329        -0.003008      0.001185     -0.009213
      5.62286      4.79684      2.44158        -0.003008     -0.001185      0.009213
      4.23942      2.39889      0.00650        -0.000000      0.000310     -0.000567
     -0.00001      4.73824      4.89837         0.000000     -0.000310      0.000567
 -----------------------------------------------------------------------------------
    total drift:                                0.248144      0.000000      0.000000
```

The total drift is the net force, which VASP takes off the atoms.

The levels, in eV, are:

```
on the mesh  k = 0.0000 0.3333 0.3333  highest filled 1.8579  lowest empty 6.7359
on the mesh  k = 0.0000 0.0000 0.0000  highest filled 1.6757  lowest empty 5.8175
at an edge   k = 0.0000 0.3333 0.3333  highest filled 1.8579  lowest empty 6.7360
at an edge   k = 0.0000 0.0000 0.0000  highest filled 1.6757  lowest empty 5.8176
```

The gap is 5.8175 − 1.8579 = 3.9596 eV.

At a misfit of +3.0% the points were:

```
point 1
DAV:   8    -0.305797674615E+03   -0.90445E-06   -0.11938E-05  4280   0.279E-02
   1 F= -.30579767E+03 E0= -.30579767E+03  d E =-.399392E-32
  in kB     -76.13154     3.90351   -55.77908    -0.00000    -2.71083     0.00000
  largest force 67.9 meV/Å
point 2
DAV:  11    -0.305802579931E+03    0.14994E-06   -0.27966E-06  3192   0.358E-02
   1 F= -.30580258E+03 E0= -.30580258E+03  d E =-.116674E-32
  in kB     -80.52990    -1.62611   -56.74167    -0.00000    -0.13970    -0.00000
  largest force 14.8 meV/Å
point 3
DAV:   9    -0.305802657321E+03    0.36024E-06   -0.45450E-06  3288   0.158E-02
   1 F= -.30580266E+03 E0= -.30580266E+03  d E =-.590751E-24
  in kB     -81.23998    -2.48359   -57.40280    -0.00000     0.01599    -0.00000
  largest force 5.6 meV/Å
```

The last point's cell, positions and forces are:

```
  volume of cell :      306.30
      direct lattice vectors                 reciprocal lattice vectors
    -0.000000000 -0.054631650  5.016877053    -0.000000000  0.002216718  0.199351328
     8.604154500  0.000000030  0.000000000     0.116222924  0.070464042  0.000767323
    -4.302077275  7.096677133 -0.078912611    -0.000000000  0.140928083  0.001534647

 POSITION                                       TOTAL-FORCE (eV/Angst)
 -----------------------------------------------------------------------------------
      2.68774      3.21009      1.44301        -0.002932     -0.004768     -0.000286
      5.91640      3.21009      1.44301         0.002932     -0.004768     -0.000286
      4.30207      0.58656      1.47534        -0.000000      0.002720      0.001966
     -2.63190      6.18127      3.45129        -0.000900      0.000731     -0.000926
      2.63189      6.18127      3.45129         0.000900      0.000731     -0.000926
     -0.00001      1.79826      3.51099        -0.000000      0.003414      0.003330
      5.86454      1.49315      3.55984         0.000531      0.000065      0.000596
      2.73959      1.49315      3.55984        -0.000531      0.000065      0.000596
      4.30207      4.05218      3.51667         0.000000     -0.000020     -0.002529
      6.93396      0.86078      1.48668         0.000900     -0.000731      0.000926
      1.67017      0.86078      1.48668        -0.000900     -0.000731      0.000926
      4.30207      5.24379      1.42697         0.000000     -0.003414     -0.003330
      1.56247      5.54890      1.37812         0.000531     -0.000065     -0.000596
     -0.00001      2.98987      1.42130        -0.000000      0.000020      0.002529
     -1.56248      5.54890      1.37812        -0.000531     -0.000065     -0.000596
      1.61432      3.83195      3.49495         0.002932      0.004768      0.000286
     -1.61433      3.83195      3.49495        -0.002932      0.004768      0.000286
     -0.00001      6.45548      3.46262         0.000000     -0.002720     -0.001966
      2.90642      4.73622      2.45078         0.001937      0.000402     -0.004440
     -1.39566      2.30583      2.48719         0.001937     -0.000402      0.004440
      2.85762     -0.02732      2.50844         0.002832      0.000000      0.000000
      5.74651     -0.02732      2.50844        -0.002832     -0.000000     -0.000000
      1.39564      2.30583      2.48719        -0.001937     -0.000402      0.004440
      5.69772      4.73622      2.45078        -0.001937      0.000402     -0.004440
      4.30207      2.38603     -0.01374        -0.000000      0.000420     -0.000107
     -0.00001      4.65602      4.95171         0.000000     -0.000420      0.000107
 -----------------------------------------------------------------------------------
    total drift:                                0.227365     -0.000064      0.000025
```

The levels, in eV, are:

```
on the mesh  k = 0.0000 0.3333 0.3333  highest filled 1.6891  lowest empty 6.4764
on the mesh  k = 0.0000 0.0000 0.0000  highest filled 1.5174  lowest empty 5.5244
at an edge   k = 0.0000 0.3333 0.3333  highest filled 1.6890  lowest empty 6.4764
at an edge   k = 0.0000 0.0000 0.0000  highest filled 1.5173  lowest empty 5.5244
```

The gap is 5.5244 − 1.6891 = 3.8353 eV.

The stress that the unstrained cell keeps does work on any strain, which would favour one sign. So the strain energy is the energy less V₀ σ₀:ε, where ε is the whole strain of the relaxed cell. Together, the points are:

| misfit (%) | energy (meV/atom) | strain energy (meV/atom) | from the elastic tensor (meV/atom) | mean tension in the plane (GPa) | strain along the normal (%) | space group | gap (eV) |
| --- | --- | --- | --- | --- | --- | --- | --- |
| -3.0 | 16.66 | 16.55 | 15.75 | -8.021 | 2.08 | C2/m | 4.220 |
| -1.5 | 4.11 | 4.05 | 3.94 | -3.856 | 1.02 | C2/m | 4.155 |
| 0.0 | 0.00 | 0.00 | 0.00 | 0.000 | 0.00 | P-3m1 | 4.068 |
| 1.5 | 3.77 | 3.83 | 3.94 | 3.531 | -0.98 | C2/m | 3.960 |
| 3.0 | 14.72 | 14.83 | 15.75 | 6.731 | -1.92 | C2/m | 3.835 |

The elastic tensor gives this plane a biaxial modulus M of 247.6 GPa, an energy of M e² per volume, and a strain along the normal of -0.67 e. The strain energies depart from that as the response stops being linear.

A strain can split a band edge or change which band it is, so the gap's slope is given for each side, from the unstrained point and the nearest other. For each 1% by which the misfit rises it is -58 ± 8 meV when squeezed and -72 ± 5 meV when stretched. The error bar is the change when the further point is used instead.

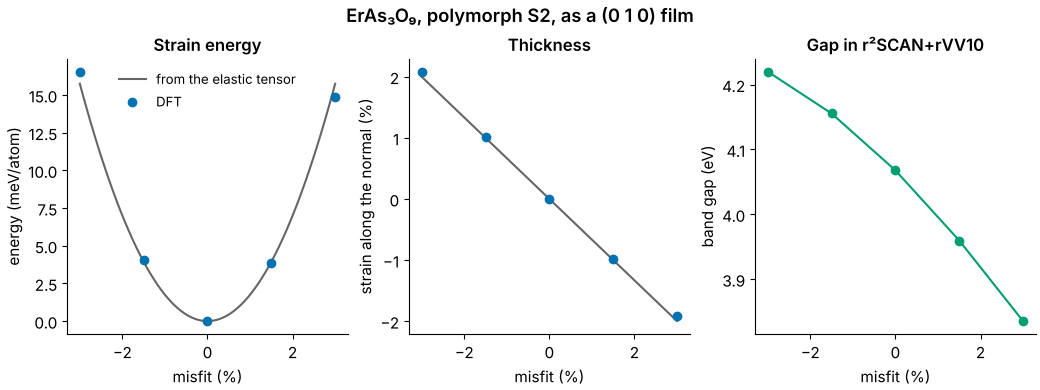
The strain energy of polymorph S2 when its (0 1 0) plane is stretched or squeezed equally in all directions (left), and its strain along the normal (middle) and its gap in DFT (right). The grey lines are what the elastic tensor predicts.

### How far to trust it

The error bars are those of the fits, and leave out the functional's error and the effect of temperature. These runs follow this polymorph alone, in its own cell and symmetry, so they would miss most transitions. These gaps are those of r²SCAN+rVV10, which are usually too small, so their changes mean more than their sizes.

## Ideal strength of ErAs3O9, polymorph S2

The ideal strength is the highest stress that a perfect crystal bears before it gives way. A real one fails at its flaws far sooner, but the ideal strength sets the limit, and shows which bonds go first and whether shear or tension is the easier way to fail.

The settings and the unstrained structure are those of the elastic constants: VASP with plane waves up to 600 eV and r²SCAN+rVV10, in a cell of 26 atoms with a 4×3×3 k-mesh. There is no spin polarisation or spin–orbit coupling. The 4f electrons of Er are frozen in the core, as in the trivalent ion, so any moment of theirs, its coupling to strain and any change of valence are left out. A load is applied in steps, each to the last one's relaxed cell. One strain is imposed, and the other five and the atoms relax until those stresses match the unstrained cell's, to forces under 10 meV/Å, or 20 after eight points. A relaxation starts from a guess in the open learned potential PET-OMat, where that stays near the start. That guess could break a bond too soon, so where the stress falls by over 3% straight after its highest, the step is done again without it. A load ends once its stress has fallen by about 2% from its highest, or after twelve steps, or at a step that doesn't settle. So only the first peak is found, which may be a slip or a change of structure rather than a fracture. The first pull is across the most widely spaced planes. The shear slides the most widely spaced planes along their shortest repeat, in one sense only. The cell keeps whatever symmetry the load leaves it, so a weaker way of failing that breaks that symmetry, or needs a larger cell, would be missed. The numbers of k-points and of points in the Fourier grids stay as they were, so along a stretch the k-mesh gets finer and the grids coarser.

For each point the listings have VASP's last cycle, its energy in eV and its stress, and then the largest force. The stress is in kbar, in the order xx, yy, zz, xy, yz, zx, and is positive in compression. In the tables it is multiplied by −0.1 and resolved on the load. It is the true stress, and the strain is the engineering one. Normal stresses first have the finite basis's offset taken off, which is 0.253 GPa, with tension positive, times the unstrained volume over the cell's own. The unstrained cell keeps a stress of -0.046 -0.046 -0.039 0.000 0.000 0.000 GPa, with tension positive and in the order xx, yy, zz, yz, xz, xy. Indices are the conventional cell's, and Cartesian directions refer to the frame that has x along a and z along c. The unstrained cell's last point was:

```
DAV:   5    -0.306185285628E+03    0.39599E-07   -0.12585E-07  1680   0.436E-03
   1 F= -.30618529E+03 E0= -.30618529E+03  d E =-.928929E-36
  in kB      -2.07175    -2.07175    -2.14402     0.00000     0.00000    -0.00000
```

Gaps are followed on the k-mesh alone, whose points are in the calculated cell's reciprocal vectors, so the true one may be smaller.

The levels, in eV, are:

```
on the mesh  k = 0.0000 0.3333 0.3333  highest filled 2.0395  lowest empty 6.9952
on the mesh  k = 0.0000 0.0000 0.0000  highest filled 1.8459  lowest empty 6.1074
```

The gap is 6.1074 − 2.0395 = 4.0679 eV.

### The pull along [1 2 0]

In Cartesian axes the pull is along (0.00, 1.00, 0.00). Each step adds a strain of 3% to the last cell. At step 4 the stress fell when the relaxation started from the guess, so that run is set aside, and from that step on the listings are of runs without one.

Step 1:

```
point 1
DAV:  10    -0.305981658751E+03   -0.86357E-06   -0.66773E-06  3552   0.302E-02
   1 F= -.30598166E+03 E0= -.30598166E+03  d E =-.125412E-11
  in kB       0.67938   -73.04659     0.92292     0.00000     2.14361     0.00000
  largest force 60.2 meV/Å
point 2
DAV:   9    -0.305983854266E+03   -0.49421E-06   -0.44727E-06  3520   0.210E-02
   1 F= -.30598385E+03 E0= -.30598385E+03  d E =-.163811E-32
  in kB      -2.14670   -75.79819    -2.11032     0.00000     0.15682     0.00000
  largest force 8.3 meV/Å
```

The last point's cell, positions and forces are:

```
  volume of cell :      297.62
      direct lattice vectors                 reciprocal lattice vectors
     0.000000000  0.041086043  4.838364742    -0.000000000 -0.001742724  0.206696199
     8.255876254 -0.000000000  0.000000000     0.121125847  0.067106704 -0.000569851
    -4.127938127  7.451353910  0.062824817     0.000000000  0.134213408 -0.001139703

 POSITION                                       TOTAL-FORCE (eV/Angst)
 -----------------------------------------------------------------------------------
      2.59313      3.44069      1.43328        -0.002846     -0.007741     -0.000636
      5.66275      3.44069      1.43328         0.002846     -0.007741     -0.000636
      4.12794      0.62953      1.40238         0.000000     -0.003154      0.005695
     -2.55127      6.49803      3.49248         0.001509      0.000670     -0.002479
      2.55127      6.49803      3.49248        -0.001509      0.000670     -0.002479
     -0.00000      1.93904      3.44968         0.000000     -0.000919     -0.001184
      5.62264      1.59279      3.47426         0.000894     -0.000317     -0.001071
      2.63323      1.59279      3.47426        -0.000894     -0.000317     -0.001071
      4.12794      4.31711      3.51440         0.000000     -0.000496     -0.001612
      6.67921      0.99441      1.40871        -0.001509     -0.000670      0.002479
      1.57667      0.99441      1.40871         0.001509     -0.000670      0.002479
      4.12794      5.55340      1.45151         0.000000      0.000919      0.001184
      1.49470      5.89965      1.42693         0.000894      0.000317      0.001071
     -0.00000      3.17533      1.38679         0.000000      0.000496      0.001612
     -1.49470      5.89965      1.42693        -0.000894      0.000317      0.001071
      1.53481      4.05175      3.46791         0.002846      0.007741      0.000636
     -1.53481      4.05175      3.46791        -0.002846      0.007741      0.000636
     -0.00000      6.86291      3.49881         0.000000      0.003154     -0.005695
      2.75593      5.02311      2.46750        -0.004661      0.001141     -0.000050
      6.88386      2.46933      2.43369        -0.004661     -0.001141      0.000050
      2.69096      0.02054      2.41918        -0.002349      0.000000      0.000000
      5.56492      0.02054      2.41918         0.002349      0.000000      0.000000
      1.37201      2.46933      2.43369         0.004661     -0.001141      0.000050
     -2.75593      5.02311      2.46750         0.004661      0.001141     -0.000050
      4.12794      2.47020      0.04654         0.000000      0.001945     -0.000043
      0.00000      5.02224      4.85465         0.000000     -0.001945      0.000043
 -----------------------------------------------------------------------------------
    total drift:                               -0.000000      0.000000      0.000000
```

The levels, in eV, are:

```
on the mesh  k = 0.0000 0.3333 0.3333  highest filled 1.9459  lowest empty 6.7558
on the mesh  k = 0.0000 0.0000 0.0000  highest filled 1.7421  lowest empty 5.7756
```

The gap is 5.7756 − 1.9459 = 3.8297 eV.

Step 2:

```
point 1
DAV:   8    -0.305376386222E+03   -0.87494E-06   -0.10487E-05  4200   0.247E-02
   1 F= -.30537639E+03 E0= -.30537639E+03  d E =-.201315E-29
  in kB       0.16734  -145.92507     0.25869    -0.00000     2.43309     0.00000
  largest force 74.8 meV/Å
point 2
DAV:   9    -0.305378389057E+03    0.53128E-06   -0.93376E-07  2824   0.130E-02
   1 F= -.30537839E+03 E0= -.30537839E+03  d E =-.122204E-10
  in kB      -1.99341  -146.75140    -1.96660    -0.00000     0.29063     0.00000
  largest force 9.9 meV/Å
```

The last point's cell, positions and forces are:

```
  volume of cell :      301.19
      direct lattice vectors                 reciprocal lattice vectors
    -0.000000000  0.076842417  4.805777579    -0.000000000 -0.003176576  0.208133664
     8.167544960 -0.000000027  0.000000000     0.122435812  0.065159836 -0.001041879
    -4.083772455  7.675311567  0.117142075     0.000000000  0.130319674 -0.002083758

 POSITION                                       TOTAL-FORCE (eV/Angst)
 -----------------------------------------------------------------------------------
      2.57507      3.55709      1.44906        -0.004773     -0.008703     -0.000584
      5.59248      3.55709      1.44906         0.004773     -0.008703     -0.000584
      4.08377      0.64595      1.38712        -0.000000     -0.000721      0.000457
     -2.53226      6.69490      3.51625         0.000548      0.000390     -0.000441
      2.53226      6.69490      3.51625        -0.000548      0.000390     -0.000441
      0.00000      2.04331      3.44587        -0.000000     -0.001518      0.000312
      5.55783      1.65608      3.46441         0.000067      0.000948      0.000179
      2.60972      1.65608      3.46441        -0.000067      0.000948      0.000179
      4.08377      4.47810      3.54187        -0.000000     -0.000829      0.000488
      6.61603      1.05725      1.40667        -0.000548     -0.000390      0.000441
      1.55151      1.05725      1.40667         0.000548     -0.000390      0.000441
      4.08377      5.70884      1.47705         0.000000      0.001518     -0.000312
      1.47406      6.09608      1.45851         0.000067     -0.000948     -0.000179
      0.00000      3.27406      1.38105         0.000000      0.000829     -0.000488
     -1.47406      6.09608      1.45851        -0.000067     -0.000948     -0.000179
      1.50870      4.19507      3.47386         0.004773      0.008703      0.000584
     -1.50870      4.19507      3.47386        -0.004773      0.008703      0.000584
      0.00000      7.10620      3.53580         0.000000      0.000721     -0.000457
      2.71030      5.19009      2.49585        -0.005209      0.001400      0.005290
      6.79408      2.56206      2.42706        -0.005209     -0.001400     -0.005290
      2.64427      0.03842      2.40289        -0.001712      0.000000     -0.000000
      5.52327      0.03842      2.40289         0.001712     -0.000000      0.000000
      1.37347      2.56206      2.42706         0.005209     -0.001400     -0.005290
     -2.71030      5.19009      2.49585         0.005209      0.001400      0.005290
      4.08377      2.53631      0.06494         0.000000      0.000655      0.000367
      0.00000      5.21584      4.85798        -0.000000     -0.000655     -0.000367
 -----------------------------------------------------------------------------------
    total drift:                               -0.000000      0.000000      0.000000
```

The levels, in eV, are:

```
on the mesh  k = 0.0000 0.3333 0.3333  highest filled 1.8446  lowest empty 6.4442
on the mesh  k = 0.0000 0.0000 0.0000  highest filled 1.6620  lowest empty 5.3956
```

The gap is 5.3956 − 1.8446 = 3.5510 eV.

Step 3:

```
point 1
DAV:   9    -0.304388596399E+03   -0.11676E-05   -0.12432E-06  2984   0.138E-02
   1 F= -.30438860E+03 E0= -.30438860E+03  d E =-.160610E-30
  in kB      -0.34555  -208.14431     0.65676     0.00000     1.53755     0.00000
  largest force 85.7 meV/Å
point 2
DAV:  10    -0.304392448620E+03   -0.85740E-06   -0.70980E-06  4568   0.191E-02
   1 F= -.30439245E+03 E0= -.30439245E+03  d E =-.747697E-40
  in kB      -1.97836  -208.12410    -1.78121     0.00000     0.38872    -0.00000
  largest force 16.9 meV/Å
point 3
DAV:   7    -0.304392605347E+03   -0.63689E-06   -0.28975E-06  3256   0.243E-02
   1 F= -.30439261E+03 E0= -.30439261E+03  d E =-.100253E-33
  in kB      -2.45763  -208.02063    -2.53485     0.00000     0.15089    -0.00000
  largest force 6.4 meV/Å
```

The last point's cell, positions and forces are:

```
  volume of cell :      305.18
      direct lattice vectors                 reciprocal lattice vectors
     0.000000000  0.110074081  4.774652718    -0.000000000 -0.004431909  0.209541489
     8.088280275 -0.000000000  0.000000000     0.123635676  0.063272140 -0.001458666
    -4.044140138  7.906227283  0.167220708     0.000000000  0.126544280 -0.002917332

 POSITION                                       TOTAL-FORCE (eV/Angst)
 -----------------------------------------------------------------------------------
      2.55932      3.65666      1.46440         0.000441     -0.000858      0.001069
      5.52896      3.65666      1.46440        -0.000441     -0.000858      0.001069
      4.04414      0.66075      1.37035         0.000000     -0.000415      0.000736
     -2.52112      6.90742      3.53275         0.000236      0.000005     -0.002075
      2.52112      6.90742      3.53275        -0.000236      0.000005     -0.002075
     -0.00000      2.16032      3.44621         0.000000      0.000291     -0.000044
      5.49919      1.72587      3.45588         0.000701     -0.000112     -0.001484
      2.58909      1.72587      3.45588        -0.000701     -0.000112     -0.001484
      4.04414      4.65194      3.57073         0.000000      0.000393     -0.000153
      6.56526      1.10888      1.40912        -0.000236     -0.000005      0.002075
      1.52302      1.10888      1.40912         0.000236     -0.000005      0.002075
      4.04414      5.85599      1.49567         0.000000     -0.000291      0.000044
      1.45505      6.29043      1.48599         0.000701      0.000112      0.001484
      0.00000      3.36436      1.37114         0.000000     -0.000393      0.000153
     -1.45505      6.29043      1.48599        -0.000701      0.000112      0.001484
      1.48482      4.35964      3.47747        -0.000441      0.000858     -0.001069
     -1.48482      4.35964      3.47747         0.000441      0.000858     -0.001069
      0.00000      7.35555      3.57153         0.000000      0.000415     -0.000736
      2.66811      5.36869      2.52813        -0.001740      0.002745      0.005492
      6.71225      2.64761      2.41374        -0.001740     -0.002745     -0.005492
      2.60462      0.05504      2.38733        -0.004131      0.000000     -0.000000
      5.48366      0.05504      2.38733         0.004131     -0.000000      0.000000
      1.37603      2.64761      2.41374         0.001740     -0.002745     -0.005492
     -2.66811      5.36869      2.52813         0.001740      0.002745      0.005492
      4.04414      2.61463      0.07829         0.000000     -0.000625      0.000106
     -0.00000      5.40167      4.86359         0.000000      0.000625     -0.000106
 -----------------------------------------------------------------------------------
    total drift:                                0.000000      0.000000     -0.000000
```

The levels, in eV, are:

```
on the mesh  k = 0.5000 0.0000 0.3333  highest filled 1.7471  lowest empty 5.9273
on the mesh  k = 0.0000 0.0000 0.0000  highest filled 1.5811  lowest empty 4.9951
```

The gap is 4.9951 − 1.7471 = 3.2480 eV.

Step 4:

```
point 1
DAV:   8    -0.302971704598E+03    0.66459E-06   -0.43378E-06  3504   0.190E-02
   1 F= -.30297170E+03 E0= -.30297170E+03  d E =-.434297E-29
  in kB     -26.84039  -290.24666   -24.58401    -0.00000    12.10634     0.00000
  largest force 576.9 meV/Å
point 2
DAV:  11    -0.303132007414E+03    0.41469E-06   -0.37353E-06  3624   0.192E-02
   1 F= -.30313201E+03 E0= -.30313201E+03  d E =-.219292E-14
  in kB      -3.96532  -239.44669    -2.68610    -0.00000     0.89356     0.00000
  largest force 190.3 meV/Å
point 3
DAV:  13    -0.303178127759E+03   -0.62661E-07   -0.48634E-07  2560   0.991E-03
   1 F= -.30317813E+03 E0= -.30317813E+03  d E =-.444123E-20
  in kB       2.03539  -211.33666     3.44552    -0.00000     0.62958     0.00000
  largest force 312.5 meV/Å
point 4
DAV:  13    -0.303293415722E+03    0.11131E-05   -0.60890E-06  4184   0.162E-02
   1 F= -.30329342E+03 E0= -.30329342E+03  d E =-.184694E-34
  in kB       9.03065  -126.44956     7.55510    -0.00000     3.77636     0.00000
  largest force 772.4 meV/Å
point 5
DAV:  13    -0.303260469264E+03   -0.87666E-06   -0.16587E-06  2904   0.186E-02
   1 F= -.30326047E+03 E0= -.30326047E+03  d E =-.269329E-37
  in kB      17.38668   -51.95361    16.31646    -0.00000     1.14959     0.00000
  largest force 971.0 meV/Å
point 6
DAV:  13    -0.303346985512E+03   -0.86950E-06   -0.34491E-06  3152   0.199E-02
   1 F= -.30334699E+03 E0= -.30334699E+03  d E =-.381748E-14
  in kB       3.38269  -132.69866     0.79016    -0.00000    -1.12842    -0.00000
  largest force 454.7 meV/Å
point 7
DAV:  12    -0.303377959922E+03    0.12663E-05   -0.20254E-06  3000   0.142E-02
   1 F= -.30337796E+03 E0= -.30337796E+03  d E =-.236811E-28
  in kB      -3.12139  -112.77520    -3.98623    -0.00000    -2.36400    -0.00000
  largest force 130.0 meV/Å
point 8
DAV:   9    -0.303382585829E+03    0.93904E-06   -0.27281E-06  3288   0.300E-02
   1 F= -.30338259E+03 E0= -.30338259E+03  d E =-.152624E-27
  in kB      -2.96209  -103.98483    -0.99603    -0.00000     2.35423     0.00000
  largest force 78.0 meV/Å
point 9
DAV:   8    -0.303383875104E+03   -0.96743E-06   -0.41395E-06  3544   0.189E-02
   1 F= -.30338388E+03 E0= -.30338388E+03  d E =-.208235E-29
  in kB      -2.17750  -105.07358    -1.81248    -0.00000    -0.07370    -0.00000
  largest force 18.0 meV/Å
```

The last point's cell, positions and forces are:

```
  volume of cell :      307.27
      direct lattice vectors                 reciprocal lattice vectors
     0.000000000  0.125143144  4.685891753    -0.000000000 -0.004829069  0.213535518
     8.056909807 -0.000000025  0.000000001     0.124117065  0.061433305 -0.001640660
    -4.028454878  8.143826218  0.184171229     0.000000000  0.122866611 -0.003281321

 POSITION                                       TOTAL-FORCE (eV/Angst)
 -----------------------------------------------------------------------------------
      2.54213      3.51438      1.40113         0.010364     -0.002634     -0.014488
      5.51478      3.51438      1.40113        -0.010364     -0.002634     -0.014488
      4.02845      0.68580      1.31403        -0.000000     -0.002586      0.001632
     -2.57570      7.31793      3.57767         0.005476      0.002067      0.002874
      2.57570      7.31793      3.57767        -0.005476      0.002067      0.002874
      0.00000      2.29733      3.27264         0.000000      0.005319     -0.001074
      5.51927      1.69947      3.33044         0.005730      0.006011     -0.006278
      2.53764      1.69947      3.33044        -0.005730      0.006011     -0.006278
      4.02845      4.97425      3.72733         0.000000      0.007598      0.005767
      6.60415      0.95104      1.29239        -0.005476     -0.002067     -0.002874
      1.45276      0.95104      1.29239         0.005476     -0.002067     -0.002874
      4.02845      5.97164      1.59742        -0.000000     -0.005319      0.001074
      1.49081      6.56949      1.53963         0.005730     -0.006011      0.006278
      0.00000      3.29472      1.14273        -0.000000     -0.007598     -0.005767
     -1.49081      6.56949      1.53963        -0.005730     -0.006011      0.006278
      1.48632      4.75459      3.46894        -0.010364      0.002634      0.014488
     -1.48632      4.75459      3.46894         0.010364      0.002634      0.014488
      0.00000      7.58317      3.55603         0.000000      0.002586     -0.001632
      2.65938      5.76617      2.74318         0.003518     -0.013368     -0.004944
      6.68784      2.50280      2.12688         0.003518      0.013368      0.004944
      2.62440      0.06257      2.34295         0.002500     -0.000000      0.000000
      5.43251      0.06257      2.34295        -0.002500      0.000000     -0.000000
      1.36907      2.50280      2.12688        -0.003518      0.013368      0.004944
     -2.65938      5.76617      2.74318        -0.003518     -0.013368     -0.004944
      4.02845      2.86944      4.65404        -0.000000     -0.007689      0.004958
      0.00000      5.39953      0.21602         0.000000      0.007689     -0.004958
 -----------------------------------------------------------------------------------
    total drift:                                0.000000      0.000000      0.000000
```

The levels, in eV, are:

```
on the mesh  k = 0.5000 0.0000 0.0000  highest filled 1.7834  lowest empty 6.1437
on the mesh  k = 0.0000 0.0000 0.0000  highest filled 1.6350  lowest empty 5.0726
```

The gap is 5.0726 − 1.7834 = 3.2892 eV.

The table follows the longest of each kind of bond that the unstrained crystal has, which are the contacts within 1.2 times an atom's nearest distance and under 1 Å longer than the sum of the covalent radii, or else under 1.1 times that sum, counting only a cation's distances to anions. Together, the steps are:

| strain (%) | stress (GPa) | energy (meV/atom) | volume (Å³/atom) | space group | gap on the mesh (eV) | longest As–O (Å) | longest Er–O (Å) |
| --- | --- | --- | --- | --- | --- | --- | --- |
| 0.00 | -0.046 | 0.00 | 11.322 | P-3m1 | 4.068 | 1.862 | 2.277 |
| 3.00 | 7.330 | 7.75 | 11.447 | C2/m | 3.830 | 1.897 | 2.286 |
| 6.09 | 14.428 | 31.03 | 11.584 | C2/m | 3.551 | 1.944 | 2.307 |
| 9.29 | 20.558 | 68.95 | 11.738 | C2/m | 3.248 | 2.019 | 2.342 |
| 12.57 | 10.265 | 107.75 | 11.818 | C2/m | 3.289 | 2.624 | 2.459 |

In the relaxed steps the other five stresses stay within 0.048 GPa of the unstrained cell's. The first step's rise in stress over its strain is 245.9 GPa, where the elastic tensor, calculated separately, gives 249.2 for a very small one. The work of a step is the mean of stress times volume at its two ends, times its logarithmic strain, summed over the components. Up to step 3 that comes to 68.5 meV per atom, against a rise in energy of 68.9.

The highest stress is 20.56 GPa, at step 3, so the peak lies at a strain between 6.1 and 12.6%. If the curve bends downwards, no step rises by more than the one before it, so the peak is at most 2 × 20.558 − 14.428 = 26.69 GPa. The strength is then 20.56 to 26.69 GPa. At step 4 the bond that has stretched most in proportion, which need not be the longest, is As–O, from 1.86 Å at rest to 2.62.

### The pull along [0 0 1]

In Cartesian axes the pull is along (0.00, 0.00, 1.00). Each step adds a strain of 3% to the last cell. At step 6 the stress fell when the relaxation started from the guess, so that run is set aside, and from that step on the listings are of runs without one.

Step 1:

```
point 1
DAV:  10    -0.306057296113E+03   -0.47316E-06   -0.10112E-06  2160   0.128E-02
   1 F= -.30605730E+03 E0= -.30605730E+03  d E =-.160799E-18
  in kB       0.74774     0.74774   -48.92023     0.00000     0.00000     0.00000
  largest force 23.0 meV/Å
point 2
DAV:   9    -0.306057886102E+03    0.10192E-05   -0.93656E-07  1680   0.137E-02
   1 F= -.30605789E+03 E0= -.30605789E+03  d E =-.907174E-11
  in kB      -2.22490    -2.22490   -48.94435     0.00000    -0.00000     0.00000
  largest force 7.2 meV/Å
```

The last point's cell, positions and forces are:

```
  volume of cell :      300.82
      direct lattice vectors                 reciprocal lattice vectors
     0.000000000  0.000000000  5.017054800     0.000000000 -0.000000000  0.199320127
     8.320752841  0.000000029  0.000000000     0.120181433  0.069386783 -0.000000000
    -4.160376446  7.205983325  0.000000000    -0.000000000  0.138773565  0.000000000

 POSITION                                       TOTAL-FORCE (eV/Angst)
 -----------------------------------------------------------------------------------
      2.61271      3.29554      1.47910        -0.000038      0.000022     -0.007162
      5.70804      3.29554      1.47910         0.000038      0.000022     -0.007162
      4.16038      0.61490      1.47910         0.000000     -0.000044     -0.007162
     -2.56807      6.28666      3.52911        -0.001802      0.001040     -0.000399
      2.56807      6.28666      3.52911         0.001802      0.001040     -0.000399
     -0.00000      1.83864      3.52911         0.000000     -0.002081     -0.000399
      5.66398      1.53389      3.56873         0.001291     -0.000745      0.004255
      2.65677      1.53389      3.56873        -0.001291     -0.000745      0.004255
      4.16038      4.13821      3.56873        -0.000000      0.001491      0.004255
      6.72844      0.91932      1.48794         0.001802     -0.001040      0.000399
      1.59231      0.91932      1.48794        -0.001802     -0.001040      0.000399
      4.16038      5.36734      1.48794        -0.000000      0.002081      0.000399
      1.50360      5.67209      1.44832         0.001291      0.000745     -0.004255
     -0.00000      3.06778      1.44832         0.000000     -0.001491     -0.004255
     -1.50360      5.67209      1.44832        -0.001291      0.000745     -0.004255
      1.54767      3.91044      3.53795         0.000038     -0.000022      0.007162
     -1.54767      3.91044      3.53795        -0.000038     -0.000022      0.007162
     -0.00000      6.59108      3.53795        -0.000000      0.000044      0.007162
      2.79214      4.83613      2.50853        -0.000389     -0.000674     -0.000000
     -1.36824      2.36986      2.50853        -0.000389      0.000674     -0.000000
      2.73647      0.00000      2.50853         0.000778      0.000000     -0.000000
      5.58428      0.00000      2.50853        -0.000778     -0.000000     -0.000000
      1.36824      2.36986      2.50853         0.000389      0.000674     -0.000000
     -2.79214      4.83613      2.50853         0.000389     -0.000674     -0.000000
      4.16038      2.40199      0.01562        -0.000000     -0.000000      0.000024
     -0.00000      4.80399      5.00144         0.000000     -0.000000     -0.000024
 -----------------------------------------------------------------------------------
    total drift:                                0.000000     -0.000000      0.000000
```

The levels, in eV, are:

```
on the mesh  k = 0.0000 0.3333 0.3333  highest filled 1.8448  lowest empty 6.7789
on the mesh  k = 0.0000 0.0000 0.0000  highest filled 1.6860  lowest empty 5.9292
```

The gap is 5.9292 − 1.8448 = 4.0844 eV.

Step 2:

```
point 1
DAV:  10    -0.305674271733E+03   -0.78119E-06   -0.10240E-06  2152   0.131E-02
   1 F= -.30567427E+03 E0= -.30567427E+03  d E =-.284415E-19
  in kB       0.68753     0.68753   -91.50034     0.00000     0.00000    -0.00000
  largest force 37.6 meV/Å
point 2
DAV:   9    -0.305675043997E+03    0.16549E-07   -0.59879E-07  1848   0.107E-02
   1 F= -.30567504E+03 E0= -.30567504E+03  d E =-.354416E-15
  in kB      -2.20086    -2.20086   -91.73342     0.00000     0.00000     0.00000
  largest force 5.3 meV/Å
```

The last point's cell, positions and forces are:

```
  volume of cell :      307.69
      direct lattice vectors                 reciprocal lattice vectors
     0.000000000  0.000000000  5.167566400     0.000000000 -0.000000000  0.193514688
     8.291734304  0.000000029  0.000000000     0.120602031  0.069629616 -0.000000000
    -4.145867177  7.180852534  0.000000000    -0.000000000  0.139259230  0.000000000

 POSITION                                       TOTAL-FORCE (eV/Angst)
 -----------------------------------------------------------------------------------
      2.61106      3.27974      1.54516        -0.000462      0.000267     -0.004408
      5.68067      3.27974      1.54516         0.000462      0.000267     -0.004408
      4.14587      0.62138      1.54516         0.000000     -0.000534     -0.004408
     -2.56077      6.26569      3.60238        -0.000088      0.000051     -0.003268
      2.56077      6.26569      3.60238         0.000088      0.000051     -0.003268
     -0.00000      1.83032      3.60238         0.000000     -0.000101     -0.003268
      5.63727      1.53255      3.65626         0.001607     -0.000928      0.000447
      2.65446      1.53255      3.65626        -0.001607     -0.000928      0.000447
      4.14587      4.11574      3.65626        -0.000000      0.001855      0.000447
      6.70663      0.91516      1.56518         0.000088     -0.000051      0.003268
      1.58510      0.91516      1.56518        -0.000088     -0.000051      0.003268
      4.14587      5.35053      1.56518        -0.000000      0.000101      0.003268
      1.49140      5.64830      1.51131         0.001607      0.000928     -0.000447
     -0.00000      3.06511      1.51131         0.000000     -0.001855     -0.000447
     -1.49140      5.64830      1.51131        -0.001607      0.000928     -0.000447
      1.53481      3.90111      3.62241         0.000462     -0.000267      0.004408
     -1.53481      3.90111      3.62241        -0.000462     -0.000267      0.004408
     -0.00000      6.55948      3.62241        -0.000000      0.000534      0.004408
      2.77996      4.81503      2.58378        -0.002665     -0.004616      0.000000
     -1.36591      2.36582      2.58378        -0.002665      0.004616      0.000000
      2.73182      0.00000      2.58378         0.005330      0.000000      0.000000
      5.55992      0.00000      2.58378        -0.005330     -0.000000      0.000000
      1.36591      2.36582      2.58378         0.002665      0.004616      0.000000
     -2.77996      4.81503      2.58378         0.002665     -0.004616      0.000000
      4.14587      2.39362      0.00164         0.000000      0.000000      0.000868
     -0.00000      4.78724      5.16592        -0.000000      0.000000     -0.000868
 -----------------------------------------------------------------------------------
    total drift:                               -0.000000     -0.000000      0.000000
```

The levels, in eV, are:

```
on the mesh  k = 0.0000 0.3333 0.3333  highest filled 1.6703  lowest empty 6.5547
on the mesh  k = 0.0000 0.0000 0.0000  highest filled 1.5363  lowest empty 5.7249
```

The gap is 5.7249 − 1.6703 = 4.0546 eV.

Step 3:

```
point 1
DAV:  10    -0.305039280529E+03   -0.25779E-06   -0.94968E-07  2160   0.126E-02
   1 F= -.30503928E+03 E0= -.30503928E+03  d E =-.241569E-11
  in kB      -0.04032    -0.04032  -136.92358    -0.00000     0.00000    -0.00000
  largest force 113.2 meV/Å
point 2
DAV:  12    -0.305041656278E+03    0.11744E-05   -0.42835E-07  1680   0.879E-03
   1 F= -.30504166E+03 E0= -.30504166E+03  d E =-.153570E-30
  in kB      -2.26560    -2.26560  -133.10817     0.00000     0.00000    -0.00000
  largest force 17.5 meV/Å
point 3
DAV:   6    -0.305041698330E+03    0.16244E-06   -0.14779E-06  2040   0.150E-02
   1 F= -.30504170E+03 E0= -.30504170E+03  d E =-.335686E-28
  in kB      -1.97520    -1.97520  -132.72964    -0.00000    -0.00000    -0.00000
  largest force 2.0 meV/Å
```

The last point's cell, positions and forces are:

```
  volume of cell :      315.11
      direct lattice vectors                 reciprocal lattice vectors
     0.000000000  0.000000000  5.322593400     0.000000000 -0.000000000  0.187878338
     8.268117416  0.000000029  0.000000000     0.120946516  0.069828504 -0.000000000
    -4.134058733  7.160399709  0.000000000    -0.000000000  0.139657008  0.000000000

 POSITION                                       TOTAL-FORCE (eV/Angst)
 -----------------------------------------------------------------------------------
      2.60931      3.26711      1.61324         0.000131     -0.000076     -0.000262
      5.65881      3.26711      1.61324        -0.000131     -0.000076     -0.000262
      4.13406      0.62617      1.61324        -0.000000      0.000151     -0.000262
     -2.55492      6.24868      3.67640        -0.000533      0.000308      0.000771
      2.55492      6.24868      3.67640         0.000533      0.000308      0.000771
     -0.00000      1.82344      3.67640         0.000000     -0.000616      0.000771
      5.61470      1.53195      3.74623        -0.000795      0.000459     -0.000820
      2.65341      1.53195      3.74623         0.000795      0.000459     -0.000820
      4.13406      4.09650      3.74623         0.000000     -0.000918     -0.000820
      6.68898      0.91172      1.64619         0.000533     -0.000308     -0.000771
      1.57914      0.91172      1.64619        -0.000533     -0.000308     -0.000771
      4.13406      5.33696      1.64619        -0.000000      0.000616     -0.000771
      1.48064      5.62845      1.57636        -0.000795     -0.000459      0.000820
     -0.00000      3.06390      1.57636        -0.000000      0.000918      0.000820
     -1.48064      5.62845      1.57636         0.000795     -0.000459      0.000820
      1.52475      3.89329      3.70935        -0.000131      0.000076      0.000262
     -1.52475      3.89329      3.70935         0.000131      0.000076      0.000262
     -0.00000      6.53423      3.70935         0.000000     -0.000151      0.000262
      2.76928      4.79654      2.66130         0.001008      0.001746     -0.000000
     -1.36478      2.36386      2.66130         0.001008     -0.001746      0.000000
      2.72955      0.00000      2.66130        -0.002016     -0.000000      0.000000
      5.53856      0.00000      2.66130         0.002016      0.000000      0.000000
      1.36478      2.36386      2.66130        -0.001008     -0.001746      0.000000
     -2.76928      4.79654      2.66130        -0.001008      0.001746      0.000000
      4.13406      2.38680      5.30012         0.000000      0.000000     -0.000237
     -0.00000      4.77360      0.02248        -0.000000      0.000000      0.000237
 -----------------------------------------------------------------------------------
    total drift:                               -0.000000      0.000000     -0.000000
```

The levels, in eV, are:

```
on the mesh  k = 0.0000 0.3333 0.3333  highest filled 1.5129  lowest empty 6.3228
on the mesh  k = 0.0000 0.0000 0.0000  highest filled 1.3940  lowest empty 5.4873
```

The gap is 5.4873 − 1.5129 = 3.9744 eV.

Step 4:

```
point 1
DAV:  10    -0.304164077017E+03   -0.57475E-06   -0.95845E-07  2104   0.133E-02
   1 F= -.30416408E+03 E0= -.30416408E+03  d E =-.134746E-31
  in kB       0.66751     0.66751  -168.43998     0.00000     0.00000     0.00000
  largest force 38.2 meV/Å
point 2
DAV:   8    -0.304164810472E+03   -0.48729E-06   -0.34785E-06  2296   0.207E-02
   1 F= -.30416481E+03 E0= -.30416481E+03  d E =-.275736E-37
  in kB      -2.09314    -2.09314  -166.80313    -0.00000     0.00000    -0.00000
  largest force 3.6 meV/Å
```

The last point's cell, positions and forces are:

```
  volume of cell :      323.44
      direct lattice vectors                 reciprocal lattice vectors
     0.000000000  0.000000000  5.482271200     0.000000000 -0.000000000  0.182406153
     8.253750879  0.000000029  0.000000000     0.121157037  0.069950048 -0.000000000
    -4.126875465  7.147957923  0.000000000    -0.000000000  0.139900096  0.000000000

 POSITION                                       TOTAL-FORCE (eV/Angst)
 -----------------------------------------------------------------------------------
      2.60746      3.25989      1.68503        -0.001764      0.001018      0.000900
      5.64629      3.25989      1.68503         0.001764      0.001018      0.000900
      4.12688      0.62818      1.68503         0.000000     -0.002036      0.000900
     -2.55097      6.23811      3.75013         0.000667     -0.000385      0.000438
      2.55097      6.23811      3.75013        -0.000667     -0.000385      0.000438
     -0.00000      1.81970      3.75013        -0.000000      0.000770      0.000438
      5.59915      1.53263      3.83956         0.000187     -0.000108     -0.000436
      2.65460      1.53263      3.83956        -0.000187     -0.000108     -0.000436
      4.12688      4.08269      3.83956        -0.000000      0.000216     -0.000436
      6.67785      0.90985      1.73214        -0.000667      0.000385     -0.000438
      1.57590      0.90985      1.73214         0.000667      0.000385     -0.000438
      4.12688      5.32826      1.73214         0.000000     -0.000770     -0.000438
      1.47227      5.61532      1.64271         0.000187      0.000108      0.000436
     -0.00000      3.06527      1.64271         0.000000     -0.000216      0.000436
     -1.47227      5.61532      1.64271        -0.000187      0.000108      0.000436
      1.51942      3.88807      3.79724         0.001764     -0.001018     -0.000900
     -1.51942      3.88807      3.79724        -0.001764     -0.001018     -0.000900
     -0.00000      6.51978      3.79724        -0.000000      0.002036     -0.000900
      2.76105      4.78229      2.74114        -0.001806     -0.003129      0.000000
     -1.36582      2.36567      2.74114        -0.001806      0.003129      0.000000
      2.73164      0.00000      2.74114         0.003613      0.000000      0.000000
      5.52211      0.00000      2.74114        -0.003613     -0.000000      0.000000
      1.36582      2.36567      2.74114         0.001806      0.003129      0.000000
     -2.76105      4.78229      2.74114         0.001806     -0.003129      0.000000
      4.12688      2.38265      5.40411         0.000000     -0.000000     -0.000756
     -0.00000      4.76531      0.07816        -0.000000      0.000000      0.000756
 -----------------------------------------------------------------------------------
    total drift:                               -0.000000      0.000000      0.000000
```

The levels, in eV, are:

```
on the mesh  k = 0.0000 0.3333 0.3333  highest filled 1.3648  lowest empty 6.0930
on the mesh  k = 0.0000 0.0000 0.0000  highest filled 1.2489  lowest empty 5.2054
```

The gap is 5.2054 − 1.3648 = 3.8406 eV.

Step 5:

```
point 1
DAV:  10    -0.303116135219E+03   -0.54112E-06   -0.12136E-06  2096   0.154E-02
   1 F= -.30311614E+03 E0= -.30311614E+03  d E =-.377197E-29
  in kB       2.20512     2.20512  -178.11721     0.00000     0.00000    -0.00000
  largest force 55.2 meV/Å
point 2
DAV:   8    -0.303118201064E+03   -0.11170E-05   -0.11305E-06  2048   0.140E-02
   1 F= -.30311820E+03 E0= -.30311820E+03  d E =-.653499E-29
  in kB      -1.29709    -1.29709  -177.75801    -0.00000    -0.00000     0.00000
  largest force 4.1 meV/Å
point 3
DAV:   7    -0.303118302007E+03   -0.10613E-05   -0.80859E-07  1648   0.115E-02
   1 F= -.30311830E+03 E0= -.30311830E+03  d E =-.800309E-13
  in kB      -1.99505    -1.99505  -177.62951     0.00000     0.00000    -0.00000
  largest force 1.7 meV/Å
```

The last point's cell, positions and forces are:

```
  volume of cell :      333.52
      direct lattice vectors                 reciprocal lattice vectors
     0.000000000  0.000000000  5.646739300    -0.000000000 -0.000000000  0.177093354
     8.258356816 -0.000000000  0.000000000     0.121089464  0.069911035 -0.000000000
    -4.129178408  7.151946796  0.000000000     0.000000000  0.139822069 -0.000000000

 POSITION                                       TOTAL-FORCE (eV/Angst)
 -----------------------------------------------------------------------------------
      2.60320      3.26501      1.76305         0.001264     -0.000730      0.000844
      5.65516      3.26501      1.76305        -0.001264     -0.000730      0.000844
      4.12918      0.62193      1.76305         0.000000      0.001459      0.000844
     -2.54941      6.23987      3.82245         0.000858     -0.000496      0.001099
      2.54941      6.23987      3.82245        -0.000858     -0.000496      0.001099
     -0.00000      1.82416      3.82245         0.000000      0.000991      0.001099
      5.59860      1.53561      3.93575         0.000485     -0.000280      0.000676
      2.65976      1.53561      3.93575        -0.000485     -0.000280      0.000676
      4.12918      4.08073      3.93575         0.000000      0.000560      0.000676
      6.67859      0.91208      1.82429        -0.000858      0.000496     -0.001099
      1.57977      0.91208      1.82429         0.000858      0.000496     -0.001099
      4.12918      5.32778      1.82429         0.000000     -0.000991     -0.001099
      1.46942      5.61634      1.71099         0.000485      0.000280     -0.000676
     -0.00000      3.07122      1.71099         0.000000     -0.000560     -0.000676
     -1.46942      5.61634      1.71099        -0.000485      0.000280     -0.000676
      1.52598      3.88694      3.88369        -0.001264      0.000730     -0.000844
     -1.52598      3.88694      3.88369         0.001264      0.000730     -0.000844
      0.00000      6.53002      3.88369         0.000000     -0.001459     -0.000844
      2.75791      4.77683      2.82337        -0.000610     -0.001057     -0.000000
     -1.37127      2.37511      2.82337        -0.000610      0.001057     -0.000000
      2.74254     -0.00000      2.82337         0.001221     -0.000000     -0.000000
      5.51581     -0.00000      2.82337        -0.001221      0.000000     -0.000000
      1.37127      2.37511      2.82337         0.000610      0.001057     -0.000000
     -2.75791      4.77683      2.82337         0.000610     -0.001057     -0.000000
      4.12918      2.38398      5.43615         0.000000     -0.000000      0.000193
      0.00000      4.76796      0.21058         0.000000      0.000000     -0.000193
 -----------------------------------------------------------------------------------
    total drift:                                0.000000     -0.000000     -0.000000
```

The levels, in eV, are:

```
on the mesh  k = 0.0000 0.3333 0.3333  highest filled 1.2006  lowest empty 5.9033
on the mesh  k = 0.0000 0.0000 0.0000  highest filled 1.0678  lowest empty 4.8751
```

The gap is 4.8751 − 1.2006 = 3.6745 eV.

Step 6:

```
point 1
DAV:   9    -0.301768686212E+03    0.44474E-06   -0.10318E-06  2088   0.118E-02
   1 F= -.30176869E+03 E0= -.30176869E+03  d E =-.497412E-19
  in kB     -18.24015   -18.24015  -257.00895     0.00000     0.00000    -0.00000
  largest force 731.8 meV/Å
point 2
DAV:  14    -0.302051276733E+03   -0.11412E-05   -0.39658E-07  1680   0.838E-03
   1 F= -.30205128E+03 E0= -.30205128E+03  d E =-.385232E-30
  in kB       2.89254     2.89254  -166.37291    -0.00000     0.00000    -0.00000
  largest force 117.0 meV/Å
point 3
DAV:  11    -0.302043814743E+03    0.55227E-06   -0.58946E-07  1968   0.992E-03
   1 F= -.30204381E+03 E0= -.30204381E+03  d E =-.682921E-27
  in kB      -0.09563    -0.09563  -152.40987     0.00000     0.00000    -0.00000
  largest force 290.3 meV/Å
point 4
DAV:  10    -0.302061876937E+03    0.20591E-06   -0.46149E-07  1920   0.954E-03
   1 F= -.30206188E+03 E0= -.30206188E+03  d E =-.893448E-30
  in kB      -1.93137    -1.93137  -163.85841    -0.00000     0.00000    -0.00000
  largest force 62.8 meV/Å
point 5
DAV:   8    -0.302062484502E+03   -0.66809E-06   -0.40192E-07  1904   0.989E-03
   1 F= -.30206248E+03 E0= -.30206248E+03  d E =-.115163E-20
  in kB      -1.53181    -1.53181  -160.46186    -0.00000    -0.00000    -0.00000
  largest force 30.1 meV/Å
point 6
DAV:   6    -0.302062599579E+03   -0.80550E-06   -0.80163E-07  1872   0.113E-02
   1 F= -.30206260E+03 E0= -.30206260E+03  d E =-.781783E-11
  in kB      -1.75822    -1.75822  -161.17177     0.00000     0.00000    -0.00000
  largest force 2.4 meV/Å
```

The last point's cell, positions and forces are:

```
  volume of cell :      345.60
      direct lattice vectors                 reciprocal lattice vectors
     0.000000000  0.000000000  5.816141500    -0.000000000 -0.000000000  0.171935294
     8.283308762 -0.000000000  0.000000000     0.120724704  0.069700440 -0.000000000
    -4.141654381  7.173555816  0.000000000     0.000000000  0.139400881 -0.000000000

 POSITION                                       TOTAL-FORCE (eV/Angst)
 -----------------------------------------------------------------------------------
      2.59736      3.28278      1.84754         0.000181     -0.000105     -0.001370
      5.68595      3.28278      1.84754        -0.000181     -0.000105     -0.001370
      4.14165      0.60799      1.84754         0.000000      0.000209     -0.001370
     -2.55196      6.25575      3.89745        -0.000435      0.000251      0.001288
      2.55196      6.25575      3.89745         0.000435      0.000251      0.001288
     -0.00000      1.83562      3.89745         0.000000     -0.000503      0.001288
      5.61628      1.53981      4.02734        -0.001879      0.001085      0.001087
      2.66703      1.53981      4.02734         0.001879      0.001085      0.001087
      4.14165      4.09393      4.02734         0.000000     -0.002170      0.001087
      6.69361      0.91781      1.91870         0.000435     -0.000251     -0.001288
      1.58969      0.91781      1.91870        -0.000435     -0.000251     -0.001288
      4.14165      5.33793      1.91870         0.000000      0.000503     -0.001288
      1.47462      5.63374      1.78881        -0.001879     -0.001085     -0.001087
     -0.00000      3.07962      1.78881         0.000000      0.002170     -0.001087
     -1.47462      5.63374      1.78881         0.001879     -0.001085     -0.001087
      1.54429      3.89077      3.96860        -0.000181      0.000105      0.001370
     -1.54429      3.89077      3.96860         0.000181      0.000105      0.001370
     -0.00000      6.56557      3.96860         0.000000     -0.000209      0.001370
      2.76215      4.78419      2.90807        -0.000327     -0.000566      0.000000
     -1.37950      2.38937      2.90807        -0.000327      0.000566      0.000000
      2.75900     -0.00000      2.90807         0.000654     -0.000000     -0.000000
      5.52430     -0.00000      2.90807        -0.000654      0.000000      0.000000
      1.37950      2.38937      2.90807         0.000327      0.000566     -0.000000
     -2.76215      4.78419      2.90807         0.000327     -0.000566      0.000000
      4.14165      2.39119      5.42515         0.000000      0.000000     -0.001462
      0.00000      4.78237      0.39099         0.000000      0.000000      0.001462
 -----------------------------------------------------------------------------------
    total drift:                                0.000000     -0.000000      0.000000
```

The levels, in eV, are:

```
on the mesh  k = 0.0000 0.3333 0.3333  highest filled 0.9935  lowest empty 5.5800
on the mesh  k = 0.0000 0.0000 0.0000  highest filled 0.8335  lowest empty 4.5250
```

The gap is 4.5250 − 0.9935 = 3.5315 eV.

The table follows the longest of each kind of bond that the unstrained crystal has, which are the contacts within 1.2 times an atom's nearest distance and under 1 Å longer than the sum of the covalent radii, or else under 1.1 times that sum, counting only a cation's distances to anions. Together, the steps are:

| strain (%) | stress (GPa) | energy (meV/atom) | volume (Å³/atom) | space group | gap on the mesh (eV) | longest As–O (Å) | longest Er–O (Å) |
| --- | --- | --- | --- | --- | --- | --- | --- |
| 0.00 | -0.039 | 0.00 | 11.322 | P-3m1 | 4.068 | 1.862 | 2.277 |
| 3.00 | 4.647 | 4.90 | 11.570 | P-3m1 | 4.084 | 1.866 | 2.310 |
| 6.09 | 8.931 | 19.62 | 11.834 | P-3m1 | 4.055 | 1.872 | 2.350 |
| 9.27 | 13.037 | 43.98 | 12.120 | P-3m1 | 3.974 | 1.879 | 2.403 |
| 12.55 | 16.450 | 77.71 | 12.440 | P-3m1 | 3.841 | 1.887 | 2.487 |
| 15.93 | 17.540 | 117.96 | 12.828 | P-3m1 | 3.675 | 1.898 | 2.646 |
| 19.41 | 15.902 | 158.56 | 13.292 | P-3m1 | 3.531 | 1.906 | 2.862 |

In the relaxed steps the other five stresses stay within 0.025 GPa of the unstrained cell's. The first step's rise in stress over its strain is 156.2 GPa, where the elastic tensor, calculated separately, gives 160.1 for a very small one. The work of a step is the mean of stress times volume at its two ends, times its logarithmic strain, summed over the components. Up to step 5 that comes to 117.1 meV per atom, against a rise in energy of 118.0.

The highest stress is 17.54 GPa, at step 5, so the peak lies at a strain between 12.6 and 19.4%. If the curve bends downwards, no step rises by more than the one before it, so the peak is at most 2 × 16.450 − 13.037 = 19.86 GPa. The strength is then 17.54 to 19.86 GPa. At step 6 the bond that has stretched most in proportion, which need not be the longest, is Er–O, from 2.28 Å at rest to 2.86.

### The shear on (0 −1 0) along [0 0 1]

In Cartesian axes the plane's normal is (0.00, -1.00, 0.00), and the side that it faces slides along (0.00, 0.00, 1.00). Each step adds a strain of 4% to the last cell. At step 3 the stress fell when the relaxation started from the guess, so that run is set aside, and from that step on the listings are of runs without one.

Step 1:

```
point 1
DAV:   9    -0.306113637077E+03   -0.42198E-06   -0.12767E-06  3032   0.351E-02
   1 F= -.30611364E+03 E0= -.30611364E+03  d E =-.690333E-31
  in kB      -1.53366    -1.88349    -3.05487     0.00000    15.27861    -0.00000
  largest force 57.1 meV/Å
point 2
DAV:  10    -0.306115432753E+03    0.13063E-06   -0.94092E-07  2728   0.277E-02
   1 F= -.30611543E+03 E0= -.30611543E+03  d E =-.953846E-26
  in kB      -1.83362    -2.35673    -2.05663     0.00000    18.56926    -0.00000
  largest force 8.7 meV/Å
```

The last point's cell, positions and forces are:

```
  volume of cell :      294.38
      direct lattice vectors                 reciprocal lattice vectors
     0.000000000 -0.000000000  4.872536503    -0.000000000  0.008254693  0.205231916
     8.394734915  0.000000029 -0.000000000     0.119122284  0.069473775  0.000000000
    -4.197367483  7.196960280 -0.289471058    -0.000000000  0.138947550  0.000000000

 POSITION                                       TOTAL-FORCE (eV/Angst)
 -----------------------------------------------------------------------------------
      2.62263      3.26370      1.28447         0.004667      0.006930      0.000850
      5.77209      3.26370      1.28447        -0.004667      0.006930      0.000850
      4.19736      0.57634      1.39012         0.000000     -0.003461     -0.006201
     -2.59008      6.32333      3.21431        -0.005307     -0.001601     -0.001116
      2.59006      6.32333      3.21431         0.005307     -0.001601     -0.001116
     -0.00001      1.88426      3.36398        -0.000000      0.006496      0.000578
      5.73712      1.56467      3.41450        -0.001797      0.001237     -0.000874
      2.65760      1.56467      3.41450         0.001797      0.001237     -0.000874
      4.19736      4.15247      3.33031        -0.000000      0.007118      0.003465
      6.78743      0.87363      1.36876         0.005307      0.001601      0.001116
      1.60729      0.87363      1.36876        -0.005307      0.001601      0.001116
      4.19736      5.31270      1.21909         0.000000     -0.006496     -0.000578
      1.53975      5.63229      1.16857        -0.001797     -0.001237      0.000874
     -0.00001      3.04449      1.25275         0.000000     -0.007118     -0.003465
     -1.53977      5.63229      1.16857         0.001797     -0.001237      0.000874
      1.57472      3.93326      3.29860        -0.004667     -0.006930     -0.000850
     -1.57474      3.93326      3.29860         0.004667     -0.006930     -0.000850
     -0.00001      6.62062      3.19294        -0.000000      0.003461      0.006201
      2.82684      4.83184      2.26620         0.004811      0.000231      0.003506
     -1.37053      2.36512      2.31687         0.004811     -0.000231     -0.003506
      2.75749      0.00000      2.43627         0.008654      0.000000      0.000000
      5.63723      0.00000      2.43627        -0.008654     -0.000000      0.000000
      1.37051      2.36512      2.31687        -0.004811     -0.000231     -0.003506
      5.56788      4.83184      2.26620        -0.004811      0.000231      0.003506
      4.19736      2.39096     -0.07180         0.000000     -0.000426      0.000345
     -0.00001      4.80600      4.65486        -0.000000      0.000426     -0.000345
 -----------------------------------------------------------------------------------
    total drift:                                0.245141      0.000000     -0.000000
```

The total drift is the net force, which VASP takes off the atoms.

The levels, in eV, are:

```
on the mesh  k = 0.0000 0.3333 0.3333  highest filled 2.0391  lowest empty 6.9986
on the mesh  k = 0.0000 0.0000 0.0000  highest filled 1.8639  lowest empty 6.1011
```

The gap is 6.1011 − 2.0391 = 4.0620 eV.

Step 2:

```
point 1
DAV:   9    -0.305920086833E+03   -0.78457E-06   -0.65677E-06  3480   0.627E-02
   1 F= -.30592009E+03 E0= -.30592009E+03  d E =-.467629E-15
  in kB      -1.29931    -2.16832    -1.20036     0.00000    30.56155    -0.00000
  largest force 60.5 meV/Å
point 2
DAV:   9    -0.305921537844E+03   -0.45868E-06   -0.55740E-06  4008   0.557E-02
   1 F= -.30592154E+03 E0= -.30592154E+03  d E =-.678778E-32
  in kB      -1.83560    -2.28385    -2.19972     0.00000    33.49433    -0.00000
  largest force 8.8 meV/Å
```

The last point's cell, positions and forces are:

```
  volume of cell :      294.71
      direct lattice vectors                 reciprocal lattice vectors
     0.000000000  0.000000000  4.885437914    -0.000000000  0.016566388  0.204689941
     8.433987389  0.000000029 -0.000000000     0.118567879  0.069905945 -0.000000000
    -4.216993719  7.152467489 -0.578878237    -0.000000000  0.139811890  0.000000000

 POSITION                                       TOTAL-FORCE (eV/Angst)
 -----------------------------------------------------------------------------------
      2.63083      3.21030      1.16052         0.004109      0.005401      0.001781
      5.80314      3.21030      1.16052        -0.004109      0.005401      0.001781
      4.21698      0.53326      1.36833         0.000000     -0.002815     -0.001958
     -2.60263      6.33035      2.97557        -0.006314     -0.003937     -0.001841
      2.60261      6.33035      2.97557         0.006314     -0.003937     -0.001841
     -0.00001      1.92190      3.27555        -0.000000      0.005810      0.000414
      5.77884      1.59402      3.34844        -0.002734     -0.002678     -0.001261
      2.65513      1.59402      3.34844         0.002734     -0.002678     -0.001261
      4.21698      4.14383      3.18432        -0.000000      0.006115     -0.000033
      6.81960      0.82212      1.33099         0.006314      0.003937      0.001841
      1.61437      0.82212      1.33099        -0.006314      0.003937      0.001841
      4.21698      5.23057      1.03101         0.000000     -0.005810     -0.000414
      1.56185      5.55845      0.95811        -0.002734      0.002678      0.001261
     -0.00001      3.00863      1.12224         0.000000     -0.006115      0.000033
     -1.56187      5.55845      0.95811         0.002734      0.002678      0.001261
      1.58614      3.94217      3.14604        -0.004109     -0.005401     -0.001781
     -1.58616      3.94217      3.14604         0.004109     -0.005401     -0.001781
     -0.00001      6.61920      2.93823        -0.000000      0.002815      0.001958
      2.84715      4.80049      2.10392         0.004108      0.001113      0.003179
     -1.36984      2.35198      2.20264         0.004108     -0.001113     -0.003179
      2.77094      0.00000      2.44272         0.008797      0.000000      0.000000
      5.66303      0.00000      2.44272        -0.008797     -0.000000      0.000000
      1.36982      2.35198      2.20264        -0.004108     -0.001113     -0.003179
      5.58682      4.80049      2.10392        -0.004108      0.001113      0.003179
      4.21698      2.36644     -0.17026         0.000000     -0.000876      0.000123
     -0.00001      4.78602      4.47682        -0.000000      0.000876     -0.000123
 -----------------------------------------------------------------------------------
    total drift:                                0.270903     -0.000065      0.000066
```

The levels, in eV, are:

```
on the mesh  k = 0.0000 0.3333 0.3333  highest filled 2.0295  lowest empty 6.9999
on the mesh  k = 0.0000 0.0000 0.0000  highest filled 1.8659  lowest empty 6.0779
```

The gap is 6.0779 − 2.0295 = 4.0484 eV.

Step 3:

```
point 1
DAV:  11    -0.305470212963E+03   -0.16799E-06   -0.32958E-06  3504   0.170E-02
   1 F= -.30547021E+03 E0= -.30547021E+03  d E =-.612594E-14
  in kB       3.67527     3.77743     3.65110    -0.00000    89.02439     0.00000
  largest force 677.5 meV/Å
point 2
DAV:  12    -0.305629808248E+03   -0.67531E-06   -0.65204E-06  3432   0.212E-02
   1 F= -.30562981E+03 E0= -.30562981E+03  d E =-.861289E-35
  in kB      -4.03578     1.46891     0.20410     0.00000    45.60876     0.00000
  largest force 82.9 meV/Å
point 3
DAV:  11    -0.305639433128E+03   -0.74719E-06   -0.11691E-06  2824   0.151E-02
   1 F= -.30563943E+03 E0= -.30563943E+03  d E =-.216471E-34
  in kB      -3.50910    -1.01156    -2.11432    -0.00000    40.34177     0.00000
  largest force 89.1 meV/Å
point 4
DAV:  12    -0.305650106691E+03   -0.60865E-06   -0.83109E-07  2752   0.121E-02
   1 F= -.30565011E+03 E0= -.30565011E+03  d E =-.326503E-11
  in kB      -5.31311    -3.43881    -3.52802     0.00000    27.67661     0.00000
  largest force 230.8 meV/Å
point 5
DAV:  10    -0.305650930490E+03   -0.11288E-05   -0.12369E-06  2984   0.122E-02
   1 F= -.30565093E+03 E0= -.30565093E+03  d E =-.150038E-13
  in kB       3.67106    -9.29975    -4.99354     0.00000    24.63055     0.00000
  largest force 189.0 meV/Å
point 6
DAV:   9    -0.305660722703E+03   -0.42065E-06   -0.21080E-06  3176   0.183E-02
   1 F= -.30566072E+03 E0= -.30566072E+03  d E =-.268645E-12
  in kB      -1.43468    -5.42850    -4.83450    -0.00000    28.39816     0.00000
  largest force 83.6 meV/Å
point 7
DAV:   8    -0.305661929334E+03   -0.40475E-06   -0.51530E-06  3888   0.198E-02
   1 F= -.30566193E+03 E0= -.30566193E+03  d E =-.550116E-41
  in kB      -2.26905    -3.14947    -3.35119    -0.00000    25.97448     0.00000
  largest force 66.2 meV/Å
point 8
DAV:   8    -0.305662672681E+03   -0.42804E-06   -0.10986E-05  4568   0.276E-02
   1 F= -.30566267E+03 E0= -.30566267E+03  d E =-.182696E-13
  in kB      -1.62829    -1.76777    -1.99972    -0.00000    28.96180     0.00000
  largest force 40.1 meV/Å
point 9
DAV:   9    -0.305663406073E+03   -0.23062E-06   -0.92773E-06  4968   0.232E-02
   1 F= -.30566341E+03 E0= -.30566341E+03  d E =-.774679E-12
  in kB      -1.66385    -2.72158    -2.44993     0.00000    28.71139     0.00000
  largest force 19.7 meV/Å
```

The last point's cell, positions and forces are:

```
  volume of cell :      297.30
      direct lattice vectors                 reciprocal lattice vectors
     0.000000000  0.000000000  4.942262716     0.000000000  0.024882117  0.202336472
     8.453739420 -0.000000000 -0.000000000     0.118290847  0.070267794 -0.000000000
    -4.226869710  7.115635406 -0.875037851     0.000000000  0.140535587 -0.000000000

 POSITION                                       TOTAL-FORCE (eV/Angst)
 -----------------------------------------------------------------------------------
      2.58957      3.14754      1.04337         0.002563      0.005459      0.005034
      5.86417      3.14754      1.04337        -0.002563      0.005459      0.005034
      4.22687      0.53648      1.38706         0.000000      0.002671     -0.002290
     -2.63854      6.34549      2.68786         0.003117     -0.011156     -0.003329
      2.63854      6.34549      2.68786        -0.003117     -0.011156     -0.003329
      0.00000      2.06090      3.32477        -0.000000      0.004932     -0.007977
      5.77828      1.62885      3.34170         0.006947     -0.004018     -0.005854
      2.67546      1.62885      3.34170        -0.006947     -0.004018     -0.005854
      4.22687      4.19071      2.96976        -0.000000     -0.008886      0.008922
      6.86541      0.77014      1.37936        -0.003117      0.011156      0.003329
      1.58833      0.77014      1.37936         0.003117      0.011156      0.003329
      4.22687      5.05473      0.74245        -0.000000     -0.004932      0.007977
      1.55141      5.48679      0.72553         0.006947      0.004018      0.005854
      0.00000      2.92493      1.09747        -0.000000      0.008886     -0.008922
     -1.55141      5.48679      0.72553        -0.006947      0.004018      0.005854
      1.63730      3.96809      3.02385        -0.002563     -0.005459     -0.005034
     -1.63730      3.96809      3.02385         0.002563     -0.005459     -0.005034
      0.00000      6.57916      2.68016        -0.000000     -0.002671      0.002290
      2.83689      4.78975      1.88699        -0.003395      0.002025      0.009203
      7.06376      2.32589      2.18023        -0.003395     -0.002025     -0.009203
      2.81694     -0.00000      2.47113         0.008261     -0.000000      0.000000
      5.63680     -0.00000      2.47113        -0.008261      0.000000      0.000000
      1.38998      2.32589      2.18023         0.003395     -0.002025     -0.009203
     -2.83689      4.78975      1.88699         0.003395      0.002025      0.009203
      4.22687      2.61946      4.59500        -0.000000      0.017261     -0.009443
     -0.00000      4.49617     -0.52778        -0.000000     -0.017261      0.009443
 -----------------------------------------------------------------------------------
    total drift:                               -0.000000     -0.000000     -0.000000
```

The levels, in eV, are:

```
on the mesh  k = -0.2500 0.0000 0.3333  highest filled 1.9963  lowest empty 6.7762
on the mesh  k = 0.0000 0.0000 0.0000  highest filled 1.9034  lowest empty 5.9533
```

The gap is 5.9533 − 1.9963 = 3.9570 eV.

The table follows the longest of each kind of bond that the unstrained crystal has, which are the contacts within 1.2 times an atom's nearest distance and under 1 Å longer than the sum of the covalent radii, or else under 1.1 times that sum, counting only a cation's distances to anions. Together, the steps are:

| strain (%) | stress (GPa) | energy (meV/atom) | volume (Å³/atom) | space group | gap on the mesh (eV) | longest As–O (Å) | longest Er–O (Å) |
| --- | --- | --- | --- | --- | --- | --- | --- |
| 0.00 | 0.000 | 0.00 | 11.322 | P-3m1 | 4.068 | 1.862 | 2.277 |
| 4.00 | 1.857 | 2.69 | 11.322 | C2/m | 4.062 | 1.871 | 2.330 |
| 8.00 | 3.349 | 10.14 | 11.335 | C2/m | 4.048 | 1.881 | 2.393 |
| 12.10 | 2.871 | 20.07 | 11.434 | C2/m | 3.957 | 1.867 | 2.710 |

In the relaxed steps the other five stresses stay within 0.067 GPa of the unstrained cell's. The first step's rise in stress over its strain is 46.4 GPa, where the elastic tensor, calculated separately, gives 48.6 for a very small one. The work of a step is the mean of stress times volume at its two ends, times its logarithmic strain, summed over the components. Up to step 2 that comes to 10.0 meV per atom, against a rise in energy of 10.1.

The highest stress is 3.35 GPa, at step 2, so the peak lies at a strain between 4.0 and 12.1%. If the curve bends downwards, no step rises by more than the one before it, so the peak is at most 2 × 3.349 − 1.857 = 4.84 GPa. The strength is then 3.35 to 4.84 GPa. At step 3 the bond that has stretched most in proportion, which need not be the longest, is Er–O, from 2.28 Å at rest to 2.71.

### All the loads

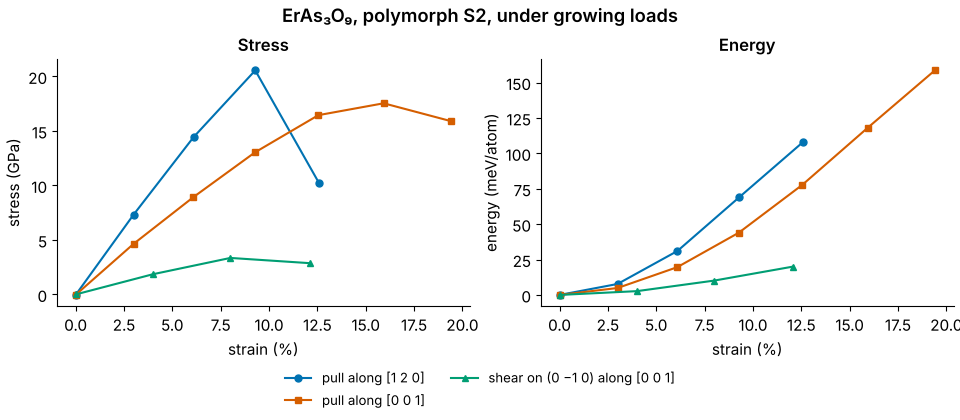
The stress (left) and the energy (right) of polymorph S2 along each load, with the other strains and the atoms relaxed at every step. A curve's peak, which lies near its highest point, is its ideal strength.

These strengths are for a perfect crystal at 0 K, with its symmetry kept, and along these loads alone. The weakest direction may be another, and vibrations and flaws would lower them all. Their ranges come from the steps' size alone, and leave out the k-mesh and the functional's error.

## The vibrations under pressure: polymorph S2 of ErAs3O9

The modes are from r²SCAN+rVV10, in our DFT code. The log of the vibrations tells of the 4f electrons.

Pressure shortens bonds and usually raises their frequencies, and a mode that falls instead may point to a coming distortion. The elastic constants and the atoms' shifts under strain, from strained cells, gave the cell and the atoms for a small pressure of each sign. Each of those cells then had its force constants calculated as the relaxed one had, by displacements of 0.015 Å in r²SCAN+rVV10, in our DFT code.

### The squeezed cell

Its vectors, as rows in Å, are:

```
 0.0000   0.0000   4.8329
 8.3255   0.0000   0.0000
-4.1627   7.2101   0.0000
```

It returned this stress in GPa, positive in tension:

```
-1.6820   0.0000   0.0000
 0.0000  -1.6820   0.0000
 0.0000   0.0000  -1.6781
```

So its pressure is +1.6779 GPa from the relaxed cell's 0.0027, at a volume -1.20% from it. The largest force left on an atom is 3.6 meV/Å. Its displaced cells returned these forces in eV/Å, with the shifts in Å:

```
at rest
O1 -0.00142 0.00082 0.00158
O2 0.00142 0.00082 0.00158
O3 0.00000 -0.00164 0.00158
O4 -0.00207 0.00119 0.00080
O5 0.00207 0.00119 0.00080
O6 0.00000 -0.00239 0.00080
O7 0.00187 -0.00108 -0.00207
O8 -0.00187 -0.00108 -0.00207
O9 0.00000 0.00216 -0.00207
O10 0.00207 -0.00119 -0.00080
O11 -0.00207 -0.00119 -0.00080
O12 0.00000 0.00239 -0.00080
O13 0.00187 0.00108 0.00207
O14 0.00000 -0.00216 0.00207
O15 -0.00187 0.00108 0.00207
O16 0.00142 -0.00082 -0.00158
O17 -0.00142 -0.00082 -0.00158
O18 0.00000 0.00164 -0.00158
As1 -0.00179 -0.00310 0.00000
As2 -0.00179 0.00310 0.00000
As3 0.00358 0.00000 0.00000
As4 -0.00358 0.00000 0.00000
As5 0.00179 0.00310 0.00000
As6 0.00179 -0.00310 0.00000
Er1 0.00000 0.00000 -0.00036
Er2 0.00000 0.00000 0.00036

O1 moved by 0.01500 0.00000 0.00000
O1 -0.23356 -0.02725 0.10791
O2 0.02291 -0.00145 0.00450
O3 0.00074 -0.01134 0.00537
O4 0.00296 0.00598 0.00058
O5 -0.00357 -0.00011 0.00087
O6 0.00613 0.00231 -0.00517
O7 0.01509 -0.00708 -0.01308
O8 -0.01274 -0.00302 -0.00410
O9 0.00959 0.01316 0.01177
O10 0.00698 -0.00105 -0.00398
O11 -0.00735 0.01625 -0.00742
O12 0.02252 0.03177 0.00681
O13 0.00154 -0.02146 -0.00380
O14 0.04989 0.00972 -0.01195
O15 0.00370 0.00211 -0.00062
O16 0.01259 -0.01926 -0.04952
O17 0.00734 -0.00173 -0.00087
O18 0.00075 -0.00205 0.00061
As1 0.06477 -0.00011 -0.01221
As2 -0.03270 -0.00454 0.01286
As3 0.01115 -0.00343 0.00531
As4 -0.00563 0.01317 0.00749
As5 0.06859 0.00794 -0.02302
As6 -0.02765 -0.00605 -0.00462
Er1 0.03123 -0.00705 -0.02120
Er2 -0.01526 0.01457 -0.00251

O1 moved by -0.01500 0.00000 0.00000
O1 0.23433 0.03400 -0.10793
O2 -0.01992 0.00319 -0.00133
O3 -0.00073 0.00790 -0.00218
O4 -0.00711 -0.00358 0.00105
O5 0.00769 0.00242 0.00069
O6 -0.00597 -0.00706 0.00680
O7 -0.01119 0.00488 0.00884
O8 0.00894 0.00101 -0.00021
O9 -0.00959 -0.00863 -0.01570
O10 -0.00289 -0.00147 0.00237
O11 0.00317 -0.01896 0.00581
O12 -0.02239 -0.02632 -0.00847
O13 0.00239 0.02345 0.00785
O14 -0.05166 -0.01428 0.01622
O15 -0.00744 0.00008 0.00475
O16 -0.00932 0.01794 0.04695
O17 -0.01018 0.00017 -0.00219
O18 -0.00074 0.00530 -0.00376
As1 -0.06832 -0.00611 0.01233
As2 0.02909 0.01090 -0.01310
As3 -0.00395 0.00340 -0.00540
As4 -0.00151 -0.01283 -0.00739
As5 -0.06921 -0.00609 0.02723
As6 0.03137 -0.00040 0.00459
Er1 -0.02996 0.00581 0.01887
Er2 0.01510 -0.01471 0.00332

O1 moved by 0.00000 0.00000 0.01500
O1 0.10801 -0.06236 -0.27432
O2 -0.00147 -0.00183 -0.00179
O3 0.00085 0.00218 -0.00179
O4 -0.00282 0.00163 -0.00146
O5 0.00251 0.00871 0.00113
O6 -0.00629 -0.00653 0.00113
O7 -0.00756 0.00436 0.00811
O8 0.00083 -0.01883 0.01427
O9 0.01672 0.00870 0.01427
O10 0.00034 -0.00019 0.00029
O11 0.00259 0.01271 -0.00703
O12 -0.00972 -0.00860 -0.00703
O13 0.00490 -0.00251 -0.00227
O14 0.00462 -0.00299 -0.00227
O15 -0.00477 0.00276 0.00425
O16 -0.04783 0.02762 0.09172
O17 -0.00207 -0.00296 -0.00399
O18 0.00153 0.00327 -0.00399
As1 -0.01291 0.03530 0.07594
As2 0.00576 0.00743 0.00146
As3 0.00434 0.00042 0.01002
As4 -0.00355 -0.00871 0.00146
As5 -0.03703 -0.00647 0.07594
As6 0.00181 -0.00397 0.01002
Er1 -0.02137 0.01234 0.00642
Er2 0.00258 -0.00149 -0.01050

O1 moved by 0.00000 0.00000 -0.01500
O1 -0.10780 0.06224 0.27115
O2 0.00436 0.00353 0.00498
O3 -0.00087 -0.00554 0.00498
O4 -0.00135 0.00078 0.00304
O5 0.00166 -0.00634 0.00041
O6 0.00632 0.00173 0.00041
O7 0.01148 -0.00663 -0.01247
O8 -0.00466 0.01608 -0.01831
O9 -0.01625 -0.00401 -0.01831
O10 0.00384 -0.00222 -0.00195
O11 -0.00675 -0.01480 0.00540
O12 0.00944 0.01325 0.00540
O13 -0.00103 0.00436 0.00632
O14 -0.00429 -0.00129 0.00632
O15 0.00093 -0.00054 -0.00009
O16 0.04866 -0.02809 -0.09250
O17 -0.00074 0.00133 0.00082
O18 -0.00152 -0.00002 0.00082
As1 0.00957 -0.03724 -0.07375
As2 -0.00953 -0.00130 -0.00128
As3 0.00304 -0.00040 -0.00979
As4 -0.00364 0.00891 -0.00128
As5 0.03703 0.01033 -0.07375
As6 0.00187 -0.00243 -0.00979
Er1 0.02270 -0.01310 -0.00780
Er2 -0.00245 0.00141 0.01102

O4 moved by 0.01500 0.00000 0.00000
O1 0.00362 0.00559 0.00082
O2 -0.00419 0.00292 0.00117
O3 0.00310 0.00470 -0.00518
O4 -0.22809 -0.08787 0.10865
O5 0.01691 -0.00481 -0.00017
O6 0.00092 -0.00441 0.00123
O7 0.00456 0.00239 -0.00269
O8 -0.00160 0.01009 -0.00470
O9 0.01724 0.02828 -0.00345
O10 0.00347 -0.00143 -0.00097
O11 -0.00680 -0.00366 0.00371
O12 0.01802 0.01786 0.01662
O13 0.00893 -0.00132 0.00223
O14 0.00063 -0.00399 0.00381
O15 0.00174 -0.01362 -0.03357
O16 0.00633 -0.00061 -0.00333
O17 -0.00673 -0.01376 -0.00620
O18 0.05002 0.01554 -0.01591
As1 -0.03050 -0.00272 0.00251
As2 -0.00293 0.00489 0.00399
As3 0.12055 0.05392 -0.07509
As4 -0.02472 -0.00401 0.01194
As5 0.00331 0.00011 0.00349
As6 0.05758 -0.00288 -0.00740
Er1 -0.00021 -0.01425 0.00146
Er2 -0.01114 0.01307 -0.00300

O4 moved by -0.01500 0.00000 0.00000
O1 -0.00646 -0.00396 0.00230
O2 0.00707 -0.00120 0.00203
O3 -0.00324 -0.00800 0.00829
O4 0.21861 0.08405 -0.10125
O5 -0.01274 0.00714 0.00178
O6 -0.00097 -0.00034 0.00040
O7 -0.00072 -0.00440 -0.00146
O8 -0.00210 -0.01176 0.00055
O9 -0.01755 -0.02448 -0.00061
O10 0.00068 -0.00093 -0.00063
O11 0.00256 0.00113 -0.00531
O12 -0.01820 -0.01324 -0.01869
O13 -0.00517 0.00343 0.00184
O14 -0.00065 -0.00035 0.00035
O15 -0.00591 0.01548 0.03724
O16 -0.00354 -0.00103 0.00019
O17 0.00379 0.01232 0.00315
O18 -0.04801 -0.01192 0.01261
As1 0.02686 -0.00340 -0.00245
As2 -0.00076 0.00111 -0.00409
As3 -0.10891 -0.04816 0.06953
As4 0.01740 0.00387 -0.01168
As5 0.00044 0.00616 -0.00336
As6 -0.05389 -0.00281 0.00793
Er1 0.00017 0.01420 -0.00226
Er2 0.01126 -0.01290 0.00361

O4 moved by 0.00000 0.00000 0.01500
O1 -0.00165 0.00095 -0.00068
O2 0.00132 0.00777 0.00195
O3 -0.00606 -0.00503 0.00195
O4 0.10023 -0.05787 -0.31031
O5 0.00305 0.00016 -0.00081
O6 0.00139 -0.00272 -0.00081
O7 0.00196 -0.00113 -0.00255
O8 0.00156 0.01628 -0.00503
O9 -0.01332 -0.00949 -0.00503
O10 0.00189 -0.00109 -0.00137
O11 -0.00657 -0.01876 0.00325
O12 0.01297 0.01507 0.00325
O13 0.00247 -0.00040 0.00011
O14 0.00159 -0.00194 0.00011
O15 -0.04440 0.02564 0.07643
O16 -0.00173 0.00100 -0.00046
O17 0.00517 -0.01333 -0.00775
O18 0.01413 0.00219 -0.00775
As1 -0.00306 -0.00599 0.01273
As2 -0.00255 0.00359 0.00535
As3 -0.06956 -0.04595 0.11890
As4 -0.00438 0.00042 0.00535
As5 0.00366 0.00565 0.01273
As6 0.00502 0.08321 0.11890
Er1 -0.00019 0.00011 -0.00569
Er2 -0.00291 0.00168 -0.01279

O4 moved by 0.00000 0.00000 -0.01500
O1 -0.00117 0.00068 0.00381
O2 0.00149 -0.00615 0.00121
O3 0.00607 0.00179 0.00121
O4 -0.10964 0.06330 0.31926
O5 0.00109 0.00225 0.00244
O6 -0.00140 -0.00207 0.00244
O7 0.00178 -0.00103 -0.00157
O8 -0.00531 -0.01838 0.00089
O9 0.01326 0.01379 0.00089
O10 0.00225 -0.00130 -0.00023
O11 0.00245 0.01679 -0.00499
O12 -0.01332 -0.01051 -0.00499
O13 0.00130 0.00259 0.00405
O14 -0.00159 -0.00242 0.00405
O15 0.04262 -0.02461 -0.07457
O16 0.00462 -0.00267 -0.00272
O17 -0.00806 0.01195 0.00467
O18 -0.01438 0.00101 0.00467
As1 -0.00060 -0.00024 -0.01281
As2 -0.00101 0.00258 -0.00548
As3 0.08170 0.04976 -0.12131
As4 -0.00274 -0.00041 -0.00548
As5 -0.00009 0.00063 -0.01281
As6 -0.00225 -0.09563 -0.12131
Er1 0.00020 -0.00011 0.00500
Er2 0.00274 -0.00158 0.01369

O7 moved by 0.01500 0.00000 0.00000
O1 0.01165 -0.00513 -0.00790
O2 -0.00942 0.00166 -0.00110
O3 0.00707 0.01063 0.01523
O4 0.00058 0.00458 0.00090
O5 0.00228 -0.01516 -0.00255
O6 0.04183 0.01042 -0.01604
O7 -0.23327 -0.01936 0.11846
O8 0.02004 -0.00285 0.00240
O9 0.00109 -0.00812 0.00242
O10 0.00573 -0.01590 -0.04464
O11 0.00499 -0.00311 -0.00143
O12 0.00020 0.00084 0.00020
O13 -0.00286 -0.00061 0.00085
O14 0.00782 0.00688 -0.00687
O15 0.00136 0.00565 0.00206
O16 0.00701 0.00029 -0.00441
O17 -0.00182 0.01689 -0.00453
O18 0.01607 0.03337 -0.00007
As1 -0.00649 0.00857 0.00566
As2 0.07058 0.00188 -0.03159
As3 -0.01916 -0.00529 -0.00401
As4 0.06211 0.00317 -0.01619
As5 -0.02881 -0.00030 0.01093
As6 0.00982 -0.00749 0.00190
Er1 0.03295 -0.00807 -0.02219
Er2 -0.00135 -0.01343 0.00253

O7 moved by -0.01500 0.00000 0.00000
O1 -0.01464 0.00682 0.01113
O2 0.01226 -0.00015 0.00439
O3 -0.00705 -0.01408 -0.01226
O4 -0.00470 -0.00221 0.00072
O5 0.00178 0.01780 0.00432
O6 -0.04046 -0.01495 0.01743
O7 0.23305 0.01184 -0.11905
O8 -0.02409 0.00061 -0.00661
O9 -0.00111 0.01262 -0.00663
O10 -0.00193 0.01321 0.04236
O11 -0.00911 0.00065 -0.00025
O12 -0.00022 0.00398 -0.00180
O13 0.00665 0.00290 0.00337
O14 -0.00794 -0.01121 0.01096
O15 -0.00510 -0.00350 0.00207
O16 -0.00413 -0.00175 0.00129
O17 -0.00097 -0.01822 0.00140
O18 -0.01615 -0.03063 -0.00306
As1 0.00291 -0.01513 -0.00576
As2 -0.06922 0.00850 0.02680
As3 0.02619 0.00553 0.00407
As4 -0.06945 -0.00296 0.01623
As5 0.03249 0.00636 -0.01071
As6 -0.00624 0.00129 -0.00181
Er1 -0.03417 0.00933 0.02321
Er2 0.00134 0.01336 -0.00183

O7 moved by 0.00000 0.00000 0.01500
O1 -0.01248 0.00721 0.01198
O2 0.00343 -0.01591 0.01784
O3 0.01549 0.00498 0.01784
O4 -0.00266 0.00154 0.00034
O5 0.00466 0.00147 -0.00205
O6 0.00106 -0.00477 -0.00205
O7 0.11873 -0.06855 -0.28638
O8 -0.00640 -0.00373 -0.00677
O9 0.00003 0.00741 -0.00677
O10 -0.03243 0.01872 0.07360
O11 -0.00228 -0.00308 -0.00276
O12 0.00153 0.00352 -0.00276
O13 0.00313 0.01065 0.00428
O14 -0.00766 -0.00803 0.00428
O15 -0.00188 0.00108 -0.00005
O16 -0.00129 0.00075 0.00063
O17 0.00438 0.01197 -0.00589
O18 -0.00817 -0.00978 -0.00589
As1 0.00074 -0.01441 0.00081
As2 -0.04234 0.00553 0.08133
As3 0.00245 0.00042 0.01022
As4 -0.02596 0.03390 0.08133
As5 0.01285 0.00656 0.00081
As6 0.00086 -0.00233 0.01022
Er1 -0.02526 0.01458 0.01002
Er2 -0.00055 0.00032 -0.00412

O7 moved by 0.00000 0.00000 -0.01500
O1 0.00944 -0.00545 -0.00860
O2 -0.00046 0.01807 -0.01474
O3 -0.01588 -0.00863 -0.01474
O4 -0.00142 0.00082 0.00130
O5 -0.00058 0.00122 0.00385
O6 -0.00135 -0.00010 0.00385
O7 -0.11875 0.06856 0.28879
O8 0.00260 0.00151 0.00256
O9 -0.00001 -0.00301 0.00256
O10 0.03842 -0.02218 -0.07744
O11 -0.00190 0.00068 0.00117
O12 -0.00154 0.00130 0.00117
O13 0.00061 -0.00848 -0.00009
O14 0.00765 0.00371 -0.00009
O15 -0.00186 0.00107 0.00421
O16 0.00407 -0.00235 -0.00371
O17 -0.00726 -0.01384 0.00271
O18 0.00836 0.01320 0.00271
As1 -0.00427 0.00797 -0.00100
As2 0.04276 0.00294 -0.08389
As3 0.00469 -0.00027 -0.01038
As4 0.01883 -0.03850 -0.08389
As5 -0.00904 -0.00029 -0.00100
As6 0.00257 -0.00392 -0.01038
Er1 0.02376 -0.01372 -0.00991
Er2 0.00059 -0.00034 0.00495

As1 moved by 0.01500 0.00000 0.00000
O1 0.06524 0.00684 -0.00947
O2 -0.02817 0.02570 0.00158
O3 -0.01193 0.01708 -0.00602
O4 -0.03087 -0.01926 -0.00036
O5 0.05806 -0.01638 -0.00313
O6 -0.01290 -0.01111 0.00075
O7 -0.00283 0.01061 0.00043
O8 0.00616 -0.01345 -0.00118
O9 0.07077 0.00241 0.02070
O10 0.00351 0.01657 0.00101
O11 -0.00318 -0.00887 -0.00003
O12 0.13440 0.04718 -0.08442
O13 0.06906 -0.00264 0.04222
O14 -0.01583 -0.01146 0.00178
O15 -0.03247 -0.00207 0.01302
O16 0.06811 0.00187 -0.03659
O17 -0.03224 0.00287 -0.00922
O18 -0.01643 0.01196 -0.00086
As1 -0.64959 0.01224 0.05458
As2 0.03951 -0.01801 0.00133
As3 0.04152 0.01920 -0.00235
As4 0.00978 -0.11570 -0.03797
As5 0.00268 0.10033 0.03709
As6 0.21484 -0.00123 -0.00305
Er1 -0.01790 -0.05517 0.01856
Er2 0.07071 0.00050 0.00161

As1 moved by -0.01500 0.00000 0.00000
O1 -0.06785 -0.00440 0.01302
O2 0.03086 -0.02393 0.00151
O3 0.01187 -0.02029 0.00919
O4 0.02650 0.02157 0.00210
O5 -0.05341 0.01747 0.00411
O6 0.01280 0.00625 0.00084
O7 0.00656 -0.01270 -0.00458
O8 -0.00990 0.01119 -0.00288
O9 -0.06447 -0.00156 -0.01968
O10 0.00065 -0.01889 -0.00274
O11 -0.00101 0.00632 -0.00157
O12 -0.12448 -0.03800 0.07423
O13 -0.07073 0.00830 -0.04292
O14 0.01579 0.00728 0.00231
O15 0.02883 0.00420 -0.00887
O16 -0.06969 -0.00691 0.03751
O17 0.02955 -0.00442 0.00608
O18 0.01634 -0.00884 -0.00223
As1 0.63464 -0.01911 -0.05006
As2 -0.04305 0.02397 -0.00119
As3 -0.03424 -0.01886 0.00217
As4 -0.01655 0.11657 0.03798
As5 0.00126 -0.09475 -0.03717
As6 -0.20709 -0.00512 0.00304
Er1 0.01765 0.05519 -0.01935
Er2 -0.07081 -0.00051 -0.00084

As1 moved by 0.00000 0.00000 0.01500
O1 -0.01376 0.02099 0.07526
O2 0.00601 -0.00804 0.01147
O3 -0.00554 0.01017 0.00295
O4 0.00038 -0.00132 0.01359
O5 0.00930 0.08311 0.12237
O6 0.00775 0.00674 0.00621
O7 0.00758 -0.01026 -0.00117
O8 -0.00371 0.00466 0.00823
O9 0.01468 -0.02509 0.08192
O10 0.00553 -0.00211 0.01195
O11 -0.00612 -0.01253 0.00462
O12 -0.06194 -0.04269 0.11785
O13 0.02928 0.00393 0.08331
O14 -0.00589 -0.00341 0.01236
O15 0.00895 0.00074 0.00299
O16 -0.02514 -0.00207 0.07444
O17 -0.01439 -0.00191 -0.00022
O18 0.00995 0.00204 0.00834
As1 0.04995 -0.03427 -0.44015
As2 -0.00305 0.00646 -0.01940
As3 0.00008 -0.00056 -0.01949
As4 -0.03848 -0.02375 -0.08361
As5 0.03892 -0.01832 -0.07966
As6 0.00476 0.03898 -0.08365
Er1 -0.01434 -0.00779 0.04437
Er2 -0.00076 0.01631 0.04511

Er1 moved by 0.01297 0.00000 0.00753
O1 0.01496 0.00112 -0.01370
O2 0.03972 0.01341 0.02579
O3 0.01670 -0.01328 0.00514
O4 -0.00127 -0.01160 -0.00204
O5 0.00097 0.01296 -0.00172
O6 -0.02142 -0.00132 -0.00186
O7 0.01949 -0.00204 -0.01847
O8 0.03673 0.01175 0.02238
O9 0.01617 -0.01093 0.00290
O10 -0.00930 0.01112 -0.01007
O11 -0.01016 -0.01145 -0.00506
O12 0.00981 0.00052 -0.00744
O13 -0.00038 0.01204 0.00029
O14 -0.02129 -0.00091 -0.00021
O15 -0.00196 -0.01119 -0.00071
O16 -0.01314 0.01257 -0.00465
O17 -0.01304 -0.01265 -0.00909
O18 0.00876 -0.00010 -0.00696
As1 -0.00747 -0.04212 0.00984
As2 0.05888 -0.00406 0.02331
As3 -0.02325 0.05188 0.03422
As4 -0.01290 -0.04033 0.01066
As5 0.06352 -0.01101 0.02161
As6 -0.02324 0.04562 0.03511
Er1 -0.14654 -0.00010 -0.10532
Er2 0.01966 0.00010 -0.00396

Er1 moved by -0.01297 0.00000 -0.00753
O1 -0.01785 0.00061 0.01727
O2 -0.03337 -0.00937 -0.01951
O3 -0.01698 0.00994 -0.00199
O4 -0.00281 0.01408 0.00366
O5 0.00316 -0.01057 0.00331
O6 0.02152 -0.00347 0.00350
O7 -0.01577 -0.00018 0.01390
O8 -0.04417 -0.01650 -0.03008
O9 -0.01585 0.01538 -0.00711
O10 0.01338 -0.01326 0.00811
O11 0.00590 0.00909 0.00334
O12 -0.00972 0.00435 0.00585
O13 0.00413 -0.00987 0.00386
O14 0.02117 -0.00344 0.00434
O15 -0.00182 0.01324 0.00482
O16 0.01605 -0.01443 0.00181
O17 0.01030 0.01098 0.00607
O18 -0.00883 0.00328 0.00385
As1 0.00425 0.03585 -0.01013
As2 -0.06229 0.01018 -0.02264
As3 0.03061 -0.05219 -0.03461
As4 0.00538 0.04035 -0.01034
As5 -0.06011 0.01728 -0.02229
As6 0.02654 -0.05149 -0.03476
Er1 0.14684 0.00005 0.10508
Er2 -0.01966 0.00010 0.00469
```

### The stretched cell

Its vectors, as rows in Å, are:

```
 0.0000   0.0000   4.9039
 8.3648   0.0000   0.0000
-4.1824   7.2441   0.0000
```

It returned this stress in GPa, positive in tension:

```
1.5840  0.0000  0.0000
0.0000  1.5840  0.0000
0.0000  0.0000  1.5885
```

So its pressure is -1.5882 GPa from the relaxed cell's 0.0027, at a volume +1.20% from it. The largest force left on an atom is 3.5 meV/Å. Its displaced cells returned these forces in eV/Å, with the shifts in Å:

```
at rest
O1 -0.00133 0.00077 0.00145
O2 0.00133 0.00077 0.00145
O3 0.00000 -0.00154 0.00145
O4 -0.00212 0.00123 0.00096
O5 0.00212 0.00123 0.00096
O6 0.00000 -0.00245 0.00096
O7 0.00183 -0.00106 -0.00197
O8 -0.00183 -0.00106 -0.00197
O9 0.00000 0.00211 -0.00197
O10 0.00212 -0.00123 -0.00096
O11 -0.00212 -0.00123 -0.00096
O12 0.00000 0.00245 -0.00096
O13 0.00183 0.00106 0.00197
O14 0.00000 -0.00211 0.00197
O15 -0.00183 0.00106 0.00197
O16 0.00133 -0.00077 -0.00145
O17 -0.00133 -0.00077 -0.00145
O18 0.00000 0.00154 -0.00145
As1 -0.00175 -0.00302 0.00000
As2 -0.00175 0.00302 0.00000
As3 0.00349 0.00000 0.00000
As4 -0.00349 0.00000 0.00000
As5 0.00175 0.00302 0.00000
As6 0.00175 -0.00302 0.00000
Er1 0.00000 0.00000 -0.00044
Er2 0.00000 0.00000 0.00044

O1 moved by 0.01500 0.00000 0.00000
O1 -0.22333 -0.02872 0.09994
O2 0.02259 -0.00159 0.00436
O3 0.00086 -0.01095 0.00510
O4 0.00285 0.00594 0.00077
O5 -0.00339 0.00000 0.00104
O6 0.00598 0.00214 -0.00500
O7 0.01405 -0.00665 -0.01224
O8 -0.01217 -0.00302 -0.00389
O9 0.00921 0.01253 0.01158
O10 0.00689 -0.00108 -0.00405
O11 -0.00738 0.01558 -0.00756
O12 0.02258 0.03135 0.00663
O13 0.00142 -0.02054 -0.00369
O14 0.04796 0.00939 -0.01170
O15 0.00363 0.00205 -0.00066
O16 0.01240 -0.01826 -0.04834
O17 0.00713 -0.00169 -0.00078
O18 0.00076 -0.00196 0.00067
As1 0.06418 -0.00125 -0.01312
As2 -0.03184 -0.00429 0.01268
As3 0.01084 -0.00343 0.00521
As4 -0.00556 0.01261 0.00729
As5 0.06650 0.00659 -0.02155
As6 -0.02718 -0.00564 -0.00467
Er1 0.02567 -0.00318 -0.01570
Er2 -0.01465 0.01406 -0.00231

O1 moved by -0.01500 0.00000 0.00000
O1 0.22431 0.03502 -0.10033
O2 -0.01979 0.00322 -0.00144
O3 -0.00084 0.00772 -0.00217
O4 -0.00711 -0.00348 0.00117
O5 0.00762 0.00237 0.00084
O6 -0.00582 -0.00701 0.00694
O7 -0.01026 0.00450 0.00821
O8 0.00848 0.00106 -0.00022
O9 -0.00920 -0.00813 -0.01533
O10 -0.00269 -0.00150 0.00214
O11 0.00309 -0.01835 0.00564
O12 -0.02245 -0.02578 -0.00862
O13 0.00240 0.02247 0.00755
O14 -0.04967 -0.01383 0.01577
O15 -0.00728 0.00008 0.00459
O16 -0.00934 0.01705 0.04603
O17 -0.00978 0.00024 -0.00203
O18 -0.00075 0.00500 -0.00357
As1 -0.06763 -0.00479 0.01325
As2 0.02833 0.01048 -0.01293
As3 -0.00384 0.00341 -0.00530
As4 -0.00139 -0.01228 -0.00719
As5 -0.06712 -0.00475 0.02561
As6 0.03081 -0.00065 0.00464
Er1 -0.02457 0.00213 0.01346
Er2 0.01449 -0.01420 0.00327

O1 moved by 0.00000 0.00000 0.01500
O1 0.10034 -0.05793 -0.26261
O2 -0.00154 -0.00173 -0.00186
O3 0.00073 0.00220 -0.00186
O4 -0.00287 0.00166 -0.00131
O5 0.00253 0.00872 0.00125
O6 -0.00629 -0.00655 0.00125
O7 -0.00706 0.00408 0.00766
O8 0.00078 -0.01837 0.01380
O9 0.01630 0.00851 0.01380
O10 0.00044 -0.00026 0.00007
O11 0.00234 0.01260 -0.00721
O12 -0.00974 -0.00832 -0.00721
O13 0.00484 -0.00261 -0.00241
O14 0.00468 -0.00289 -0.00241
O15 -0.00461 0.00266 0.00405
O16 -0.04684 0.02704 0.08774
O17 -0.00194 -0.00285 -0.00384
O18 0.00150 0.00311 -0.00384
As1 -0.01355 0.03228 0.07466
As2 0.00555 0.00716 0.00156
As3 0.00431 0.00045 0.00997
As4 -0.00343 -0.00838 0.00156
As5 -0.03473 -0.00441 0.07466
As6 0.00176 -0.00396 0.00997
Er1 -0.01586 0.00916 0.00311
Er2 0.00235 -0.00136 -0.01056

O1 moved by 0.00000 0.00000 -0.01500
O1 -0.09990 0.05767 0.25928
O2 0.00425 0.00332 0.00480
O3 -0.00075 -0.00534 0.00480
O4 -0.00140 0.00081 0.00319
O5 0.00175 -0.00628 0.00060
O6 0.00631 0.00163 0.00060
O7 0.01089 -0.00629 -0.01183
O8 -0.00451 0.01569 -0.01766
O9 -0.01584 -0.00394 -0.01766
O10 0.00384 -0.00222 -0.00205
O11 -0.00661 -0.01475 0.00527
O12 0.00947 0.01310 0.00527
O13 -0.00107 0.00442 0.00627
O14 -0.00436 -0.00128 0.00627
O15 0.00086 -0.00049 -0.00008
O16 0.04756 -0.02746 -0.08832
O17 -0.00069 0.00133 0.00094
O18 -0.00149 -0.00007 0.00094
As1 0.01027 -0.03417 -0.07248
As2 -0.00922 -0.00119 -0.00137
As3 0.00288 -0.00044 -0.00974
As4 -0.00358 0.00858 -0.00137
As5 0.03473 0.00819 -0.07248
As6 0.00182 -0.00228 -0.00974
Er1 0.01702 -0.00983 -0.00464
Er2 -0.00221 0.00128 0.01123

O4 moved by 0.01500 0.00000 0.00000
O1 0.00365 0.00547 0.00069
O2 -0.00416 0.00282 0.00108
O3 0.00306 0.00463 -0.00527
O4 -0.22383 -0.08544 0.10656
O5 0.01653 -0.00478 -0.00006
O6 0.00083 -0.00427 0.00139
O7 0.00448 0.00244 -0.00257
O8 -0.00161 0.00962 -0.00451
O9 0.01671 0.02717 -0.00345
O10 0.00350 -0.00144 -0.00114
O11 -0.00674 -0.00366 0.00344
O12 0.01798 0.01780 0.01626
O13 0.00872 -0.00135 0.00210
O14 0.00063 -0.00388 0.00369
O15 0.00180 -0.01340 -0.03397
O16 0.00610 -0.00056 -0.00314
O17 -0.00661 -0.01321 -0.00588
O18 0.04907 0.01552 -0.01561
As1 -0.03004 -0.00248 0.00260
As2 -0.00292 0.00461 0.00387
As3 0.11782 0.05266 -0.07223
As4 -0.02426 -0.00410 0.01197
As5 0.00322 -0.00001 0.00345
As6 0.05701 -0.00296 -0.00776
Er1 -0.00018 -0.01387 0.00137
Er2 -0.01075 0.01267 -0.00285

O4 moved by -0.01500 0.00000 0.00000
O1 -0.00631 -0.00395 0.00217
O2 0.00686 -0.00121 0.00187
O3 -0.00320 -0.00772 0.00813
O4 0.21435 0.08180 -0.09899
O5 -0.01224 0.00717 0.00199
O6 -0.00087 -0.00060 0.00056
O7 -0.00074 -0.00441 -0.00138
O8 -0.00201 -0.01126 0.00055
O9 -0.01702 -0.02347 -0.00041
O10 0.00076 -0.00099 -0.00077
O11 0.00239 0.00107 -0.00535
O12 -0.01816 -0.01306 -0.01865
O13 -0.00505 0.00341 0.00179
O14 -0.00065 -0.00036 0.00028
O15 -0.00589 0.01522 0.03746
O16 -0.00349 -0.00097 0.00027
O17 0.00386 0.01188 0.00309
O18 -0.04709 -0.01211 0.01257
As1 0.02649 -0.00349 -0.00254
As2 -0.00068 0.00124 -0.00397
As3 -0.10643 -0.04695 0.06684
As4 0.01713 0.00396 -0.01172
As5 0.00044 0.00612 -0.00332
As6 -0.05344 -0.00263 0.00825
Er1 0.00014 0.01382 -0.00231
Er2 0.01087 -0.01251 0.00360

O4 moved by 0.00000 0.00000 0.01500
O1 -0.00153 0.00088 -0.00081
O2 0.00122 0.00770 0.00179
O3 -0.00606 -0.00491 0.00179
O4 0.09808 -0.05663 -0.30296
O5 0.00315 0.00017 -0.00067
O6 0.00143 -0.00281 -0.00067
O7 0.00193 -0.00112 -0.00247
O8 0.00143 0.01593 -0.00493
O9 -0.01308 -0.00920 -0.00493
O10 0.00193 -0.00112 -0.00154
O11 -0.00650 -0.01864 0.00256
O12 0.01289 0.01495 0.00256
O13 0.00232 -0.00042 -0.00001
O14 0.00153 -0.00180 -0.00001
O15 -0.04481 0.02587 0.07537
O16 -0.00175 0.00101 -0.00039
O17 0.00525 -0.01325 -0.00765
O18 0.01410 0.00208 -0.00765
As1 -0.00302 -0.00593 0.01274
As2 -0.00251 0.00351 0.00542
As3 -0.06701 -0.04397 0.11655
As4 -0.00429 0.00041 0.00542
As5 0.00362 0.00558 0.01274
As6 0.00457 0.08002 0.11655
Er1 -0.00024 0.00014 -0.00580
Er2 -0.00266 0.00154 -0.01299

O4 moved by 0.00000 0.00000 -0.01500
O1 -0.00111 0.00064 0.00368
O2 0.00141 -0.00619 0.00112
O3 0.00607 0.00188 0.00112
O4 -0.10742 0.06202 0.31200
O5 0.00110 0.00230 0.00262
O6 -0.00145 -0.00210 0.00262
O7 0.00172 -0.00099 -0.00145
O8 -0.00509 -0.01796 0.00098
O9 0.01301 0.01339 0.00098
O10 0.00232 -0.00134 -0.00037
O11 0.00227 0.01658 -0.00460
O12 -0.01322 -0.01026 -0.00460
O13 0.00136 0.00255 0.00398
O14 -0.00153 -0.00245 0.00398
O15 0.04308 -0.02487 -0.07373
O16 0.00446 -0.00257 -0.00253
O17 -0.00796 0.01197 0.00482
O18 -0.01435 0.00091 0.00482
As1 -0.00055 -0.00015 -0.01281
As2 -0.00097 0.00250 -0.00555
As3 0.07882 0.04769 -0.11884
As4 -0.00265 -0.00041 -0.00555
As5 -0.00015 0.00055 -0.01281
As6 -0.00189 -0.09210 -0.11884
Er1 0.00025 -0.00014 0.00497
Er2 0.00248 -0.00143 0.01404

O7 moved by 0.01500 0.00000 0.00000
O1 0.01076 -0.00478 -0.00749
O2 -0.00900 0.00165 -0.00113
O3 0.00663 0.01020 0.01479
O4 0.00050 0.00464 0.00107
O5 0.00229 -0.01435 -0.00222
O6 0.04017 0.00992 -0.01546
O7 -0.22051 -0.01731 0.10920
O8 0.01975 -0.00283 0.00260
O9 0.00107 -0.00798 0.00250
O10 0.00580 -0.01568 -0.04523
O11 0.00477 -0.00311 -0.00149
O12 0.00017 0.00098 0.00008
O13 -0.00275 -0.00053 0.00082
O14 0.00767 0.00665 -0.00679
O15 0.00130 0.00556 0.00200
O16 0.00681 0.00031 -0.00417
O17 -0.00180 0.01623 -0.00440
O18 0.01555 0.03206 0.00013
As1 -0.00645 0.00818 0.00534
As2 0.06444 -0.00169 -0.02650
As3 -0.01868 -0.00522 -0.00419
As4 0.06210 0.00276 -0.01671
As5 -0.02819 0.00000 0.01034
As6 0.00976 -0.00748 0.00179
Er1 0.02917 -0.00521 -0.01752
Er2 -0.00131 -0.01297 0.00264

O7 moved by -0.01500 0.00000 0.00000
O1 -0.01355 0.00636 0.01046
O2 0.01165 -0.00024 0.00416
O3 -0.00661 -0.01344 -0.01206
O4 -0.00473 -0.00221 0.00086
O5 0.00189 0.01705 0.00430
O6 -0.03886 -0.01459 0.01716
O7 0.22043 0.01032 -0.10971
O8 -0.02370 0.00065 -0.00662
O9 -0.00109 0.01237 -0.00651
O10 -0.00189 0.01294 0.04265
O11 -0.00899 0.00059 -0.00051
O12 -0.00019 0.00396 -0.00200
O13 0.00645 0.00276 0.00320
O14 -0.00779 -0.01088 0.01069
O15 -0.00494 -0.00346 0.00194
O16 -0.00411 -0.00166 0.00130
O17 -0.00082 -0.01747 0.00152
O18 -0.01562 -0.02951 -0.00300
As1 0.00296 -0.01457 -0.00544
As2 -0.06327 0.01163 0.02206
As3 0.02553 0.00546 0.00425
As4 -0.06926 -0.00265 0.01670
As5 0.03177 0.00590 -0.01012
As6 -0.00627 0.00144 -0.00170
Er1 -0.03029 0.00633 0.01822
Er2 0.00130 0.01290 -0.00179

O7 moved by 0.00000 0.00000 0.01500
O1 -0.01165 0.00673 0.01130
O2 0.00323 -0.01559 0.01715
O3 0.01512 0.00500 0.01715
O4 -0.00270 0.00156 0.00048
O5 0.00463 0.00167 -0.00189
O6 0.00087 -0.00484 -0.00189
O7 0.10941 -0.06317 -0.27401
O8 -0.00646 -0.00363 -0.00676
O9 -0.00009 0.00741 -0.00676
O10 -0.03270 0.01888 0.07247
O11 -0.00230 -0.00311 -0.00294
O12 0.00154 0.00354 -0.00294
O13 0.00301 0.01046 0.00415
O14 -0.00755 -0.00784 0.00415
O15 -0.00180 0.00104 -0.00013
O16 -0.00133 0.00077 0.00065
O17 0.00428 0.01173 -0.00580
O18 -0.00802 -0.00957 -0.00580
As1 0.00092 -0.01405 0.00095
As2 -0.03701 0.00892 0.07801
As3 0.00233 0.00042 0.01018
As4 -0.02623 0.02760 0.07801
As5 0.01263 0.00623 0.00095
As6 0.00080 -0.00223 0.01018
Er1 -0.02040 0.01178 0.00716
Er2 -0.00057 0.00033 -0.00403

O7 moved by 0.00000 0.00000 -0.01500
O1 0.00880 -0.00508 -0.00819
O2 -0.00044 0.01761 -0.01430
O3 -0.01548 -0.00842 -0.01430
O4 -0.00150 0.00087 0.00148
O5 -0.00044 0.00108 0.00400
O6 -0.00115 -0.00016 0.00400
O7 -0.10948 0.06321 0.27657
O8 0.00275 0.00146 0.00274
O9 0.00011 -0.00311 0.00274
O10 0.03877 -0.02238 -0.07665
O11 -0.00199 0.00064 0.00104
O12 -0.00155 0.00140 0.00104
O13 0.00063 -0.00835 -0.00015
O14 0.00754 0.00363 -0.00015
O15 -0.00185 0.00107 0.00409
O16 0.00392 -0.00226 -0.00348
O17 -0.00697 -0.01349 0.00288
O18 0.00820 0.01278 0.00288
As1 -0.00436 0.00778 -0.00114
As2 0.03732 -0.00072 -0.08054
As3 0.00462 -0.00026 -0.01034
As4 0.01928 -0.03196 -0.08054
As5 -0.00892 -0.00012 -0.00114
As6 0.00254 -0.00387 -0.01034
Er1 0.01905 -0.01100 -0.00721
Er2 0.00061 -0.00035 0.00500

As1 moved by 0.01500 0.00000 0.00000
O1 0.06468 0.00626 -0.01028
O2 -0.02774 0.02523 0.00145
O3 -0.01173 0.01650 -0.00585
O4 -0.03050 -0.01900 -0.00021
O5 0.05759 -0.01630 -0.00255
O6 -0.01298 -0.01100 0.00090
O7 -0.00288 0.01062 0.00066
O8 0.00619 -0.01315 -0.00107
O9 0.06432 0.00571 0.01487
O10 0.00352 0.01643 0.00086
O11 -0.00327 -0.00858 -0.00019
O12 0.13165 0.04604 -0.08138
O13 0.06312 0.00100 0.03691
O14 -0.01555 -0.01117 0.00167
O15 -0.03176 -0.00218 0.01275
O16 0.06597 -0.00008 -0.03422
O17 -0.03134 0.00299 -0.00883
O18 -0.01600 0.01148 -0.00067
As1 -0.62469 0.00598 0.06009
As2 0.03894 -0.01799 0.00125
As3 0.04069 0.01902 -0.00235
As4 0.00959 -0.11262 -0.03795
As5 0.00260 0.09896 0.03691
As6 0.20914 -0.00116 -0.00316
Er1 -0.01764 -0.05358 0.01856
Er2 0.06810 0.00059 0.00184

As1 moved by -0.01500 0.00000 0.00000
O1 -0.06713 -0.00397 0.01355
O2 0.03024 -0.02357 0.00139
O3 0.01167 -0.01951 0.00876
O4 0.02603 0.02138 0.00226
O5 -0.05286 0.01751 0.00388
O6 0.01289 0.00602 0.00100
O7 0.00652 -0.01266 -0.00462
O8 -0.00983 0.01095 -0.00280
O9 -0.05835 -0.00469 -0.01402
O10 0.00074 -0.01882 -0.00291
O11 -0.00103 0.00597 -0.00173
O12 -0.12175 -0.03682 0.07105
O13 -0.06459 0.00435 -0.03747
O14 0.01551 0.00709 0.00223
O15 0.02820 0.00426 -0.00880
O16 -0.06765 -0.00473 0.03528
O17 0.02883 -0.00444 0.00594
O18 0.01590 -0.00857 -0.00216
As1 0.61000 -0.01275 -0.05560
As2 -0.04239 0.02380 -0.00111
As3 -0.03359 -0.01870 0.00218
As4 -0.01620 0.11348 0.03797
As5 0.00125 -0.09354 -0.03700
As6 -0.20161 -0.00503 0.00314
Er1 0.01741 0.05359 -0.01949
Er2 -0.06819 -0.00060 -0.00092

As1 moved by 0.00000 0.00000 0.01500
O1 -0.01457 0.01870 0.07386
O2 0.00596 -0.00802 0.01128
O3 -0.00557 0.01006 0.00292
O4 0.00041 -0.00119 0.01375
O5 0.00970 0.07964 0.12006
O6 0.00791 0.00663 0.00644
O7 0.00722 -0.00975 -0.00094
O8 -0.00356 0.00483 0.00829
O9 0.00916 -0.02253 0.07867
O10 0.00554 -0.00227 0.01180
O11 -0.00605 -0.01267 0.00454
O12 -0.05893 -0.04127 0.11534
O13 0.02443 0.00724 0.07991
O14 -0.00597 -0.00352 0.01223
O15 0.00841 0.00075 0.00303
O16 -0.02365 -0.00002 0.07328
O17 -0.01412 -0.00173 0.00001
O18 0.00990 0.00185 0.00842
As1 0.05553 -0.03734 -0.42700
As2 -0.00292 0.00634 -0.01951
As3 0.00007 -0.00061 -0.01959
As4 -0.03828 -0.02378 -0.08297
As5 0.03871 -0.01831 -0.07938
As6 0.00484 0.03899 -0.08301
Er1 -0.01389 -0.00806 0.04384
Er2 -0.00029 0.01606 0.04472

Er1 moved by 0.01294 0.00000 0.00759
O1 0.01293 0.00277 -0.01059
O2 0.03194 0.00836 0.01901
O3 0.01760 -0.01009 0.00343
O4 -0.00130 -0.01121 -0.00196
O5 0.00105 0.01264 -0.00156
O6 -0.02078 -0.00139 -0.00174
O7 0.01844 -0.00084 -0.01554
O8 0.03119 0.00800 0.01706
O9 0.01717 -0.00824 0.00160
O10 -0.00886 0.01069 -0.01020
O11 -0.00987 -0.01113 -0.00562
O12 0.00954 0.00061 -0.00779
O13 -0.00042 0.01157 0.00020
O14 -0.02051 -0.00083 -0.00031
O15 -0.00185 -0.01080 -0.00082
O16 -0.01262 0.01213 -0.00484
O17 -0.01244 -0.01216 -0.00887
O18 0.00851 -0.00014 -0.00694
As1 -0.00707 -0.04046 0.01020
As2 0.05642 -0.00417 0.02284
As3 -0.02310 0.05051 0.03415
As4 -0.01249 -0.03874 0.01061
As5 0.06115 -0.01121 0.02196
As6 -0.02313 0.04404 0.03462
Er1 -0.13036 -0.00003 -0.09502
Er2 0.01889 0.00010 -0.00386

Er1 moved by -0.01294 0.00000 -0.00759
O1 -0.01567 -0.00117 0.01386
O2 -0.02619 -0.00477 -0.01332
O3 -0.01783 0.00693 -0.00048
O4 -0.00289 0.01376 0.00390
O5 0.00318 -0.01018 0.00346
O6 0.02088 -0.00354 0.00370
O7 -0.01478 -0.00133 0.01119
O8 -0.03823 -0.01243 -0.02428
O9 -0.01690 0.01262 -0.00567
O10 0.01305 -0.01291 0.00792
O11 0.00551 0.00870 0.00360
O12 -0.00944 0.00438 0.00587
O13 0.00407 -0.00945 0.00375
O14 0.02040 -0.00341 0.00425
O15 -0.00184 0.01281 0.00475
O16 0.01534 -0.01388 0.00225
O17 0.00988 0.01059 0.00610
O18 -0.00858 0.00312 0.00408
As1 0.00393 0.03435 -0.01048
As2 -0.05976 0.01013 -0.02218
As3 0.03026 -0.05082 -0.03453
As4 0.00518 0.03876 -0.01029
As5 -0.05782 0.01733 -0.02262
As6 0.02635 -0.04977 -0.03428
Er1 0.13078 0.00010 0.09473
Er2 -0.01889 0.00010 0.00473
```

### The modes' shifts

Each relaxed mode's eigenvector was applied to the two cells' dynamical matrices, which gives its frequency in each to first order and keeps the modes paired. The bulk modulus from the two cells is 3.2662/0.02400 = 136.1 GPa. For the highest mode the slope is (788.63 − 774.05)/3.2662 = 4.46 cm⁻¹ per GPa, and its Grüneisen parameter, the modulus times the slope over the frequency, is 136.1 × 4.46/781.3 = 0.78. An error bar is half the difference between the slopes from squeezing and from stretching, so it holds both the noise and the curvature.

| cm⁻¹ | Symmetry | Squeezed | Stretched | Slope (cm⁻¹ per GPa) | Grüneisen parameter | Kinetic energy and motion |
| --- | --- | --- | --- | --- | --- | --- |
| 79.94 | Eg | 80.11 | 79.81 | 0.09 ± 0.01 | 0.16 | Er 76% |
| 116.24 | Eu | 117.70 | 114.84 | 0.88 ± 0.01 | 1.03 | Er 55%, As 25%, O 20% |
| 137.69 | A1g | 140.88 | 134.40 | 1.98 ± 0.09 | 1.96 | Er 99% |
| 151.82 | Eg | 152.92 | 150.74 | 0.67 ± 0.02 | 0.60 | As 53%, O 32%, Er 15% |
| 153.19 | Eu | 153.82 | 152.54 | 0.39 ± 0.03 | 0.35 | As 53%, O 38% |
| 154.58 | A2u | 156.51 | 152.48 | 1.24 ± 0.09 | 1.09 | Er 63%, O 25% |
| 158.07 | A1u | 157.76 | 158.34 | -0.18 ± 0.01 | -0.15 | As 87% |
| 163.86 | A2g | 166.43 | 161.33 | 1.56 ± 0.04 | 1.30 | As 89% |
| 189.33 | A2g | 190.46 | 188.19 | 0.70 ± 0.02 | 0.50 | As 94% |
| 241.03 | Eg | 242.73 | 239.38 | 1.03 ± 0.02 | 0.58 | O 69%, As 30% |
| 250.14 | A2u | 252.01 | 248.39 | 1.11 ± 0.01 | 0.60 | O 97% |
| 265.32 | Eu | 269.54 | 261.24 | 2.54 ± 0.03 | 1.30 | O 50%, As 48% |
| 282.72 | A1g | 283.46 | 282.06 | 0.43 ± 0.02 | 0.21 | O 94% |
| 292.59 | Eg | 294.58 | 290.73 | 1.18 ± 0.01 | 0.55 | O 81%, As 17% |
| 320.40 | Eu | 323.86 | 317.02 | 2.09 ± 0.04 | 0.89 | O 73%, As 25% |
| 325.88 | Eg | 329.83 | 322.11 | 2.36 ± 0.02 | 0.99 | O 67%, As 28% |
| 334.79 | A2u | 339.31 | 330.44 | 2.72 ± 0.03 | 1.10 | O 83% |
| 342.02 | A1g | 344.74 | 339.36 | 1.65 ± 0.03 | 0.66 | O 52%, As 48% |
| 356.11 | Eu | 357.97 | 354.27 | 1.13 ± 0.03 | 0.43 | O 83%, As 17% |
| 374.52 | Eg | 376.13 | 372.93 | 0.98 ± 0.02 | 0.36 | O 74%, As 26% |
| 380.81 | Eu | 383.25 | 378.40 | 1.48 ± 0.04 | 0.53 | O 61%, As 39% |
| 405.25 | A2u | 409.16 | 401.43 | 2.37 ± 0.05 | 0.80 | O 62%, As 37% |
| 407.08 | A1g | 410.80 | 403.53 | 2.22 ± 0.02 | 0.74 | O 92% |
| 413.09 | Eg | 416.80 | 409.43 | 2.26 ± 0.06 | 0.74 | As 89% |
| 451.94 | A1u | 458.59 | 445.30 | 4.07 ± 0.11 | 1.23 | O 97%; stretches As–O |
| 453.21 | A1g | 455.55 | 450.88 | 1.43 ± 0.04 | 0.43 | O 90% |
| 462.37 | A2u | 465.19 | 459.52 | 1.74 ± 0.06 | 0.51 | O 68%, As 32% |
| 471.50 | A2g | 476.32 | 466.64 | 2.96 ± 0.10 | 0.86 | O 99%; stretches As–O |
| 513.06 | Eu | 519.82 | 506.35 | 4.12 ± 0.10 | 1.09 | O 84%, As 15%; stretches As–O |
| 514.02 | Eg | 519.79 | 508.29 | 3.52 ± 0.09 | 0.93 | O 97%; stretches As–O |
| 516.00 | A2g | 524.34 | 507.74 | 5.08 ± 0.12 | 1.34 | O 91%; stretches As–O |
| 564.27 | A1u | 570.02 | 558.54 | 3.52 ± 0.10 | 0.85 | O 91%; stretches As–O |
| 569.67 | Eu | 577.87 | 561.62 | 4.98 ± 0.09 | 1.19 | O 94%; stretches As–O |
| 584.70 | Eg | 591.66 | 577.80 | 4.24 ± 0.10 | 0.99 | O 86%; stretches As–O |
| 607.50 | Eu | 614.14 | 600.92 | 4.05 ± 0.10 | 0.91 | O 94%; stretches As–O |
| 624.10 | Eg | 629.60 | 618.63 | 3.36 ± 0.09 | 0.73 | O 90%; stretches As–O |
| 628.49 | A2u | 633.70 | 623.36 | 3.16 ± 0.07 | 0.69 | O 68%, As 32%; stretches As–O |
| 629.98 | Eu | 635.34 | 624.62 | 3.28 ± 0.09 | 0.71 | O 93%; stretches As–O |
| 668.59 | A2g | 673.16 | 663.97 | 2.81 ± 0.10 | 0.57 | O 93%; stretches As–O |
| 682.10 | A2u | 688.86 | 675.47 | 4.10 ± 0.08 | 0.82 | O 81%, As 19%; stretches As–O |
| 687.57 | A1g | 693.48 | 681.72 | 3.60 ± 0.08 | 0.71 | O 74%, As 25%; stretches As–O |
| 720.43 | Eu | 725.52 | 715.38 | 3.11 ± 0.08 | 0.59 | O 85%, As 15%; stretches As–O |
| 721.35 | A1u | 726.19 | 716.50 | 2.97 ± 0.09 | 0.56 | O 99%; stretches As–O |
| 725.63 | Eg | 731.25 | 720.06 | 3.43 ± 0.09 | 0.64 | O 91%; stretches As–O |
| 736.33 | A1g | 743.38 | 729.38 | 4.29 ± 0.09 | 0.79 | O 99%; stretches As–O |
| 744.73 | Eu | 750.98 | 738.55 | 3.81 ± 0.09 | 0.70 | O 98%; stretches As–O |
| 751.65 | Eg | 759.91 | 743.50 | 5.03 ± 0.11 | 0.91 | O 95%; stretches As–O |
| 759.15 | Eg | 765.45 | 752.93 | 3.83 ± 0.08 | 0.69 | O 97%; stretches As–O |
| 760.53 | A1g | 769.74 | 751.49 | 5.59 ± 0.11 | 1.00 | O 98%; stretches As–O |
| 781.27 | A2u | 788.63 | 774.05 | 4.46 ± 0.09 | 0.78 | O 90%; stretches As–O |

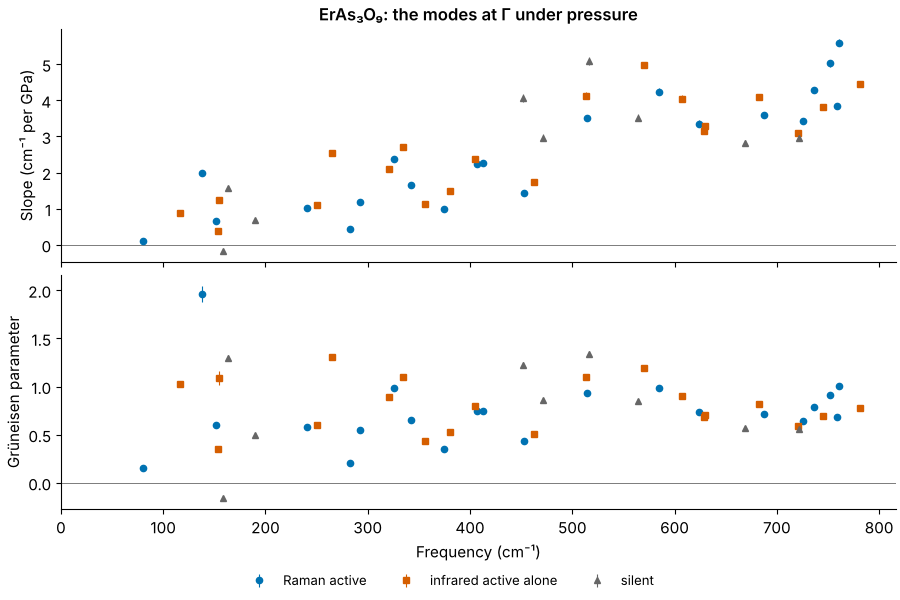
The slope with pressure (top) and the Grüneisen parameter (bottom) of each mode at Γ of polymorph S2 of ErAs3O9. An error bar is half the difference between the slopes from squeezing and from stretching.

The error bars are numerical, and rounded up. They leave out the functional's own error, which is usually the larger, and all effects of temperature.


```
Our DFT code, r²SCAN+rVV10, the forces in the squeezed cell: 26 atoms (P-3m1 at rest), 5×3×3 k-points, 500 eV, 5 s (median of 18 runs) on one NVIDIA H100 GPU
Our DFT code, r²SCAN+rVV10, the forces in the stretched cell: 26 atoms (P-3m1 at rest), 5×3×3 k-points, 500 eV, 6 s (median of 18 runs) on one NVIDIA H100 GPU
```

## Optical properties of ErAs3O9 in polymorph S2

It is one ordered structure, in space group P-3m1.

#### Set-up

The cell has 26 atoms, and these vectors in Å, which fix the axes x, y and z and all fractional coordinates: a₁ = (0.0000, 0.0000, 4.8709); a₂ = (8.3535, 0.0000, 0.0000); a₃ = (-4.1768, 7.2344, 0.0000). The 4f electrons of Er are kept in the core, so their levels, moments and transitions are left out. The ground state is that of r²SCAN+rVV10 in VASP, at 600 eV on a 5×3×3 mesh, with 216 valence electrons.

```
       N       E                     dE             d eps       ncg     rms          rms(c)
DAV:   1    -0.306158959766E+03   -0.30616E+03   -0.56679E+00  4776   0.197E+01    0.302E+00
DAV:   2    -0.306189737000E+03   -0.30777E-01   -0.45971E-01  4840   0.384E+00    0.177E+00
DAV:   3    -0.306187282359E+03    0.24546E-02   -0.65915E-02  5200   0.185E+00    0.405E-01
DAV:   4    -0.306186939009E+03    0.34335E-03   -0.75978E-03  4568   0.753E-01    0.154E-01
DAV:   5    -0.306186670737E+03    0.26827E-03   -0.28463E-03  5320   0.369E-01    0.288E-02
DAV:   6    -0.306186706556E+03   -0.35818E-04   -0.38285E-04  4408   0.131E-01    0.183E-02
DAV:   7    -0.306186724894E+03   -0.18339E-04   -0.30228E-05  3104   0.470E-02    0.898E-03
DAV:   8    -0.306186725102E+03   -0.20781E-06   -0.63379E-06  2352   0.339E-02
   1 F= -.30618673E+03 E0= -.30618673E+03  d E =-.425571E-14
```

Its density was then held while many empty bands were found on other meshes. ε₂ is the sum of the squared dipoles of all the vertical transitions at each energy, integrated by tetrahedra, and ε₁ follows from it by the Kramers–Kronig relation. This treats electrons and holes as independent, so it has no excitons, no local fields and no transitions that need a phonon. These are the optical run's main settings.

```
ENCUT = 600
NBANDS = 205
ISMEAR = -5
SIGMA = 0.03
METAGGA = R2SCAN
LUSE_VDW = True
BPARAM = 11.95
CPARAM = 0.0093
ICHARG = 11
LOPTICS = True
OMEGAMAX = 120
NEDOS = 12001
CSHIFT = 1e-06
```

#### Convergence

On the 4×3×3 mesh VASP's real part begins with the static tensor:

```
  frequency dependent      REAL DIELECTRIC FUNCTION (independent particle, no local field effects) density-density
     E(ev)        X           Y           Z          XY          YZ          ZX
    0.000000    3.703751    3.703751    3.478277   -0.000000   -0.000000   -0.000000
```

On the 6×4×4 mesh VASP's real part begins with the static tensor:

```
  frequency dependent      REAL DIELECTRIC FUNCTION (independent particle, no local field effects) density-density
     E(ev)        X           Y           Z          XY          YZ          ZX
    0.000000    3.712265    3.712265    3.482226   -0.000000    0.000000    0.000000
```

| Mesh | Distinct points | Bands | Complete to (eV) | Least direct gap (eV) | ε₁(0) along x | Along y | Along z | Mean |
| --- | --- | --- | --- | --- | --- | --- | --- | --- |
| 4×3×3 | 10 | 208 | 26.94 | 4.263 | 3.704 | 3.704 | 3.478 | 3.629 |
| 6×4×4 | 18 | 208 | 27.13 | 4.263 | 3.712 | 3.712 | 3.482 | 3.636 |

A run is complete up to its top band's lowest level, measured from the valence top. VASP rounds the number of bands up to suit its processors, so two meshes can have unlike numbers. The finer mesh is the one used from here on. As a check, the static limit was also summed directly from the dipoles at the mesh's points, as ε = 1 + (8π e²/V) Σ w r²/ΔE, where r² is the squared dipole as a mean over x, y and z, with e² = 14.400 eV Å, V = 294.36 Å³ and w each point's weight with its spins. That gives 3.633, against 3.636 from VASP. Up to 24 eV, where both runs are complete, this sum is 3.498 on the coarser mesh and 3.496 on the finer. The table shows how this sum and the oscillator strengths build up with the transitions' energy.

| Up to (eV) | ε₁(0) so far | Electrons' worth of strength |
| --- | --- | --- |
| 5 | 1.021 | 0.10 |
| 6 | 1.199 | 1.29 |
| 7 | 1.401 | 3.07 |
| 8 | 1.566 | 5.07 |
| 9 | 1.769 | 8.21 |
| 10 | 2.035 | 13.36 |
| 11 | 2.331 | 20.34 |
| 12 | 2.612 | 28.24 |
| 14 | 2.939 | 39.88 |
| 16 | 3.119 | 48.45 |
| 18 | 3.269 | 57.67 |
| 20 | 3.368 | 65.30 |
| 22 | 3.447 | 72.63 |
| 24 | 3.496 | 78.13 |
| 26 | 3.528 | 82.41 |
| 28 | 3.550 | 85.90 |
| 30 | 3.570 | 89.33 |
| all | 3.633 | 105.85 |

A complete set of bands would give about the cell's 216 electrons, so 110 are missing, all in transitions above 27.13 eV. One electron's strength at the energy ΔE adds (4π e² ħ²/mV)/ΔE² = 4.68 eV²/ΔE² to the static permittivity. So the permittivity here is too low, by at most 110 × 4.68/27.13² = 0.70, and by less as far as those transitions lie higher.

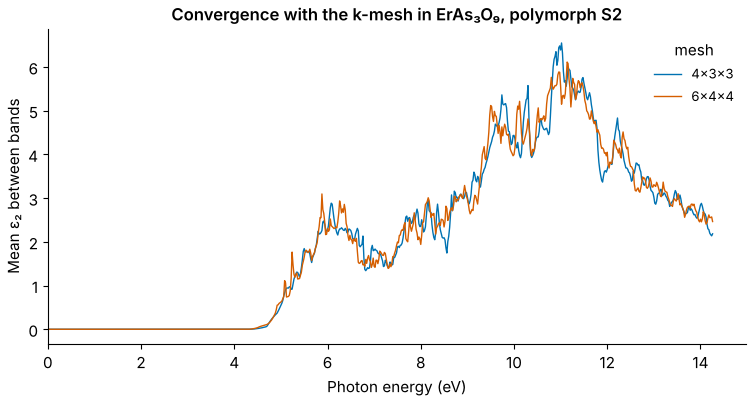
The mean ε₂ of transitions between bands on each k-mesh, as calculated, with no shift and no further smoothing.

#### The gap

The band edges were sought on the finer mesh and in a further run at the held density, at Γ and at the band edges' own points. These are VASP's levels in eV round the gap, where the edges and the least direct gap lie.

```
 k-point     2 :       0.0000    0.3333    0.3333
  band No.  band energies     occupation
    107       1.8221      2.00000
    108       2.0391      2.00000
    109       6.9962      0.00000
    110       7.1736      0.00000
 k-point     1 :       0.0000    0.0000    0.0000
  band No.  band energies     occupation
    107       1.8455      2.00000
    108       1.8457      2.00000
    109       6.1081      0.00000
    110       6.8796      0.00000
```

So r²SCAN+rVV10 has the valence top at (0, 0.333, 0.333) and the conduction bottom at Γ, and its gap is 6.1081 − 2.0391 = 4.069 eV. The least direct gap is 4.262 eV, at Γ.

A semilocal functional tends to make gaps too narrow, so the levels were calculated again in the hybrid HSE06. A gap needs fewer k-points than a spectrum does. It was run at 500 eV on a 3×2×2 mesh, with the band edges' own points added at no weight where the mesh lacks them. r²SCAN was run first with the same settings and no rVV10, to give the starting orbitals and a gap to compare with.

```
 k-point     5 :       0.0000    0.3333    0.3333
  band No.  band energies     occupation
    107       1.8380      2.00000
    108       2.0546      2.00000
    109       7.0211      0.00000
    110       7.1979      0.00000
 k-point     1 :       0.0000    0.0000    0.0000
  band No.  band energies     occupation
    107       1.8615      2.00000
    108       1.8616      2.00000
    109       6.1490      0.00000
    110       6.9052      0.00000
```

Its gap is 6.1490 − 2.0546 = 4.094 eV, and its least direct gap among these few points 4.287 eV. The hybrid then took these settings and cycles.

```
ENCUT = 500
NBANDS = 128
GGA = PE
LHFCALC = True
HFSCREEN = 0.20787
PRECFOCK = Fast
```

```
       N       E                     dE             d eps       ncg     rms          rms(c)
DAV:   1    -0.216228350904E+03   -0.21623E+03   -0.74957E+00  1696   0.196E+01    0.527E+00
DAV:   2    -0.216319681373E+03   -0.91330E-01   -0.77929E-01  2016   0.546E+00    0.410E+00
DAV:   3    -0.216312401196E+03    0.72802E-02   -0.43745E-02  1968   0.119E+00    0.299E+00
DAV:   4    -0.216305829997E+03    0.65712E-02   -0.38964E-03  1936   0.353E-01    0.217E+00
DAV:   5    -0.216301871187E+03    0.39588E-02   -0.76639E-04  1328   0.206E-01    0.158E+00
DAV:   6    -0.216299664014E+03    0.22072E-02   -0.46663E-04  1008   0.169E-01    0.116E+00
DAV:   7    -0.216298472513E+03    0.11915E-02   -0.61836E-04  1056   0.181E-01    0.838E-01
DAV:   8    -0.216297822111E+03    0.65040E-03   -0.32094E-04   880   0.173E-01    0.615E-01
DAV:   9    -0.216297475215E+03    0.34690E-03   -0.35462E-04  1008   0.167E-01    0.448E-01
DAV:  10    -0.216297291326E+03    0.18389E-03   -0.24576E-04   880   0.156E-01
   1 F= -.21629729E+03 E0= -.21629729E+03  d E =-.108237E-11
```

These are its levels at every point that was run.

```
 k-point     1 :       0.0000    0.0000    0.0000
  band No.  band energies     occupation
    107       1.0077      2.00000
    108       1.0077      2.00000
    109       6.6018      0.00000
    110       7.3609      0.00000
 k-point     2 :       0.3333    0.0000    0.0000
  band No.  band energies     occupation
    107       1.0690      2.00000
    108       1.0690      2.00000
    109       7.4136      0.00000
    110       7.5807      0.00000
 k-point     3 :       0.0000    0.5000    0.0000
  band No.  band energies     occupation
    107       1.1502      2.00000
    108       1.1899      2.00000
    109       7.4022      0.00000
    110       7.5132      0.00000
 k-point     4 :       0.3333    0.5000    0.0000
  band No.  band energies     occupation
    107       1.1252      2.00000
    108       1.1633      2.00000
    109       7.4953      0.00000
    110       7.8303      0.00000
 k-point     5 :       0.0000    0.3333    0.3333
  band No.  band energies     occupation
    107       0.9917      2.00000
    108       1.2130      2.00000
    109       7.4984      0.00000
    110       7.6962      0.00000
```

The valence top lies at (0, 0.333, 0.333) and the conduction bottom at Γ, so the gap is 6.6018 − 1.2130 = 5.389 eV. Among these points the least direct gap is 5.594 eV, at Γ. At the same settings the hybrid thus changes the gap by +1.294 eV. Those settings, with no rVV10, a lower cutoff and fewer points, take the gap from r²SCAN+rVV10's 4.069 to 4.094 eV, which no error bar here covers. Against the gap of the spectrum's own bands, HSE06's lies 5.3888 − 4.0690 = 1.3198 eV higher. Moving all their empty levels up by that puts their least direct gap at 4.262 + 1.320 = 5.58 eV.

For an error bar both were run again on a 2×2×2 mesh. First r²SCAN, then HSE06:

```
 k-point     5 :       0.0000    0.3333    0.3333
  band No.  band energies     occupation
    107       1.8377      2.00000
    108       2.0543      2.00000
    109       7.0213      0.00000
    110       7.1980      0.00000
 k-point     1 :       0.0000    0.0000    0.0000
  band No.  band energies     occupation
    107       1.8612      2.00000
    108       1.8612      2.00000
    109       6.1491      0.00000
    110       6.9055      0.00000
```

```
 k-point     5 :       0.0000    0.3333    0.3333
  band No.  band energies     occupation
    107       0.9871      2.00000
    108       1.2078      2.00000
    109       7.4995      0.00000
    110       7.6977      0.00000
 k-point     1 :       0.0000    0.0000    0.0000
  band No.  band energies     occupation
    107       1.0069      2.00000
    108       1.0069      2.00000
    109       6.6045      0.00000
    110       7.3616      0.00000
```

Here the gaps are 6.1491 − 2.0543 = 4.095 eV and 6.6045 − 1.2078 = 5.397 eV, so the hybrid's change is +1.302 eV. HSE06's gaps on the two meshes differ by |5.3888 − 5.3967| = 0.0079 eV.

Spin–orbit coupling was left out, since no p, d or f shell of arsenic or a heavier element makes up 5% of either band edge.

#### Which transitions are allowed

A transition's oscillator strength along an axis is f = ΔE |r|² / (ħ²/2m), with r the dipole between its two states, read from VASP's file WAVEDER. It is added up over degenerate levels, for one spin. ħ²/2m is 3.810 eV Å². Here and below, physical constants are CODATA's. V1 is the highest filled band and C1 the lowest empty one. Here a transition counts as allowed if f reaches 0.05 along some axis, as forbidden if it stays under 0.001, and as weak in between. These are the lowest at the points of the further run, among those from at most the 11 highest filled bands to at most the 7 lowest empty ones, with r²SCAN+rVV10's own energies.

At Γ:

| ΔE (eV) | From | To | r² along x, y, z (Å²) | f along x | f along y | f along z | Kind |
| --- | --- | --- | --- | --- | --- | --- | --- |
| 4.263 | V1+2 (O p 94%) | C1 (As s 33%, O p 30% and O s 24%) | 0.0000, 0.0000, 0.0000 | 0.0000 | 0.0000 | 0.0000 | forbidden |
| 4.330 | V3 (O p 94%) | C1 (As s 33%, O p 30% and O s 24%) | 0.0000, 0.0000, 0.2974 | 0.0000 | 0.0000 | 0.3380 | allowed |
| 4.673 | V4+5 (O p 92%) | C1 (As s 33%, O p 30% and O s 24%) | 1.2013, 1.2012, 0.0000 | 1.4733 | 1.4732 | 0.0000 | allowed |
| 4.683 | V6 (O p 93%) | C1 (As s 33%, O p 30% and O s 24%) | 0.0000, 0.0000, 0.0000 | 0.0000 | 0.0000 | 0.0000 | forbidden |
| 4.697 | V7+8 (O p 90%) | C1 (As s 33%, O p 30% and O s 24%) | 0.0000, 0.0000, 0.0000 | 0.0000 | 0.0000 | 0.0000 | forbidden |
| 4.800 | V9+10 (O p 90%) | C1 (As s 33%, O p 30% and O s 24%) | 0.0004, 0.0004, 0.0000 | 0.0005 | 0.0005 | 0.0000 | forbidden |
| 4.849 | V11 (O p 99%) | C1 (As s 33%, O p 30% and O s 24%) | 0.0000, 0.0000, 0.6013 | 0.0000 | 0.0000 | 0.7653 | allowed |
| 5.034 | V1+2 (O p 94%) | C2+3 (Er d 33%, O p 32% and As s 26%) | 0.0008, 0.0008, 0.0544 | 0.0011 | 0.0011 | 0.0718 | allowed |
| 5.101 | V3 (O p 94%) | C2+3 (Er d 33%, O p 32% and As s 26%) | 0.0000, 0.0000, 0.0000 | 0.0000 | 0.0000 | 0.0000 | forbidden |
| 5.444 | V4+5 (O p 92%) | C2+3 (Er d 33%, O p 32% and As s 26%) | 0.0000, 0.0000, 0.0000 | 0.0000 | 0.0000 | 0.0000 | forbidden |
| 5.455 | V6 (O p 93%) | C2+3 (Er d 33%, O p 32% and As s 26%) | 0.0450, 0.0447, 0.0000 | 0.0644 | 0.0639 | 0.0000 | allowed |
| 5.468 | V7+8 (O p 90%) | C2+3 (Er d 33%, O p 32% and As s 26%) | 0.0115, 0.0118, 0.0733 | 0.0165 | 0.0169 | 0.1052 | allowed |

At (0, 0.333, 0.333):

| ΔE (eV) | From | To | r² along x, y, z (Å²) | f along x | f along y | f along z | Kind |
| --- | --- | --- | --- | --- | --- | --- | --- |
| 4.957 | V1 (O p 98%) | C1 (O p 40%, As s 28% and Er d 23%) | 0.0000, 0.0000, 0.0725 | 0.0000 | 0.0000 | 0.0943 | allowed |
| 5.135 | V1 (O p 98%) | C2+3 (O p 40%, As s 29% and Er d 16%) | 0.0001, 0.0001, 0.0000 | 0.0001 | 0.0001 | 0.0000 | forbidden |
| 5.174 | V2+3 (O p 96%) | C1 (O p 40%, As s 28% and Er d 23%) | 0.0324, 0.0323, 0.0000 | 0.0439 | 0.0439 | 0.0000 | weak |
| 5.352 | V2+3 (O p 96%) | C2+3 (O p 40%, As s 29% and Er d 16%) | 0.0764, 0.0764, 0.0772 | 0.1074 | 0.1074 | 0.1084 | allowed |
| 5.508 | V1 (O p 98%) | C4+5 (O p 47%, As s 31% and Er d 11%) | 0.0086, 0.0086, 0.0000 | 0.0124 | 0.0124 | 0.0000 | weak |
| 5.528 | V4+5 (O p 92%) | C1 (O p 40%, As s 28% and Er d 23%) | 0.0135, 0.0135, 0.0000 | 0.0196 | 0.0195 | 0.0000 | weak |
| 5.592 | V6+7 (O p 92%) | C1 (O p 40%, As s 28% and Er d 23%) | 0.0011, 0.0011, 0.0000 | 0.0016 | 0.0016 | 0.0000 | weak |
| 5.652 | V8 (O p 86%) | C1 (O p 40%, As s 28% and Er d 23%) | 0.0000, 0.0000, 0.0188 | 0.0000 | 0.0000 | 0.0279 | weak |
| 5.661 | V1 (O p 98%) | C6 (O p 49% and As s 31%) | 0.0000, 0.0000, 0.0632 | 0.0000 | 0.0000 | 0.0939 | allowed |
| 5.705 | V4+5 (O p 92%) | C2+3 (O p 40%, As s 29% and Er d 16%) | 0.0104, 0.0104, 0.1635 | 0.0156 | 0.0155 | 0.2449 | allowed |
| 5.725 | V2+3 (O p 96%) | C4+5 (O p 47%, As s 31% and Er d 11%) | 0.0368, 0.0367, 0.0754 | 0.0553 | 0.0552 | 0.1134 | allowed |
| 5.770 | V6+7 (O p 92%) | C2+3 (O p 40%, As s 29% and Er d 16%) | 0.0090, 0.0090, 0.1958 | 0.0136 | 0.0136 | 0.2965 | allowed |

The lowest transition, at Γ, goes from O p 94% to As s 33%, O p 30% and O s 24%. It is forbidden. The lowest allowed one at the points listed lies 0.067 eV higher, at Γ.

#### The spectrum

These are rows of VASP's imaginary part, every 0.1 eV and then every 0.5, on the 6×4×4 mesh, from just under the gap, before any shift.

```
  frequency dependent IMAGINARY DIELECTRIC FUNCTION (independent particle, no local field effects) density-density
     E(ev)      X         Y         Z        XY        YZ        ZX
    4.000000    0.000000    0.000000    0.000000    0.000000    0.000000    0.000000
    4.100000    0.000000    0.000000    0.000000    0.000000    0.000000    0.000000
    4.200000    0.000000    0.000000    0.000000    0.000000    0.000000    0.000000
    4.300000    0.000429    0.000429    0.001311    0.000000    0.000000    0.000000
    4.400000    0.006011    0.006011    0.020874    0.000000    0.000000    0.000000
    4.500000    0.018493    0.018493    0.071520   -0.000000    0.000000    0.000000
    4.600000    0.040534    0.040534    0.153214   -0.000000    0.000000    0.000000
    4.700000    0.055109    0.055109    0.217167   -0.000000    0.000000   -0.000000
    4.800000    0.168288    0.168288    0.298081   -0.000000    0.000000    0.000000
    4.900000    0.426187    0.426187    0.396665   -0.000000    0.000000    0.000000
    5.000000    0.680936    0.680936    0.506753   -0.000000    0.000000    0.000000
    5.100000    0.932653    0.932653    0.372754   -0.000000    0.000000   -0.000000
    5.200000    0.981545    0.981545    0.498830   -0.000000    0.000000    0.000000
    5.300000    1.308666    1.308666    0.943815   -0.000000    0.000000    0.000000
    5.400000    1.453649    1.453649    0.534866   -0.000000   -0.000000    0.000000
    5.500000    2.005576    2.005576    0.931250   -0.000000   -0.000000    0.000000
    5.600000    1.940305    1.940305    1.443004   -0.000000   -0.000000    0.000000
    5.700000    1.790892    1.790892    1.565074   -0.000000    0.000000   -0.000000
    5.800000    2.243032    2.243032    2.218736   -0.000000   -0.000000    0.000000
    5.900000    2.751070    2.751070    2.234057   -0.000000   -0.000000    0.000000
    6.000000    2.412863    2.412863    2.352576   -0.000000    0.000000    0.000000
    6.100000    2.433187    2.433187    2.216997   -0.000000    0.000000    0.000000
    6.200000    2.471859    2.471859    1.974915   -0.000000    0.000000    0.000000
    6.300000    2.945907    2.945907    1.983686   -0.000000    0.000000    0.000000
    6.400000    2.631787    2.631787    1.915089   -0.000000    0.000000    0.000000
    6.500000    2.205694    2.205694    1.796849   -0.000000   -0.000000    0.000000
    6.600000    2.136130    2.136130    1.769988   -0.000000   -0.000000    0.000000
    6.700000    1.688546    1.688546    1.217403   -0.000000    0.000000   -0.000000
    6.800000    1.538110    1.538110    0.959350   -0.000000    0.000000   -0.000000
    6.900000    1.752783    1.752783    1.116358   -0.000000   -0.000000    0.000000
    7.000000    1.543704    1.543704    1.149282   -0.000000    0.000000    0.000000
    7.100000    1.766063    1.766063    1.249504   -0.000000   -0.000000    0.000000
    7.200000    1.948437    1.948437    1.186729   -0.000000   -0.000000    0.000000
    7.300000    1.549356    1.549356    1.070645   -0.000000    0.000000    0.000000
    7.400000    1.817222    1.817222    1.409912   -0.000000    0.000000    0.000000
    7.500000    1.936077    1.936077    2.099467   -0.000000   -0.000000    0.000000
    7.600000    1.954619    1.954619    2.987568   -0.000000    0.000000    0.000000
    7.700000    1.792386    1.792386    2.534255   -0.000000   -0.000000   -0.000000
    7.800000    1.768145    1.768145    3.063373   -0.000000    0.000000    0.000000
    7.900000    1.862654    1.862654    3.007166   -0.000000   -0.000000    0.000000
    8.000000    1.763508    1.763508    2.086818   -0.000000   -0.000000   -0.000000
    8.100000    2.990197    2.990197    2.685937   -0.000000    0.000000    0.000000
    8.200000    3.092243    3.092243    2.167441   -0.000000    0.000000    0.000000
    8.300000    2.328908    2.328908    2.634179   -0.000000    0.000000    0.000000
    8.400000    2.407835    2.407835    2.710451   -0.000000    0.000000    0.000000
    8.500000    2.402016    2.402016    2.188325   -0.000000    0.000000    0.000000
    8.600000    2.666054    2.666054    2.285671   -0.000000    0.000000    0.000000
    8.700000    3.047541    3.047541    2.207146   -0.000000   -0.000000    0.000000
    8.800000    3.436498    3.436498    1.992411   -0.000000    0.000000    0.000000
    8.900000    3.479115    3.479115    1.976289   -0.000000    0.000000   -0.000000
    9.000000    3.551858    3.551858    1.895743   -0.000000   -0.000000    0.000000
    9.100000    2.920393    2.920393    2.354400   -0.000000    0.000000    0.000000
    9.200000    3.375856    3.375856    2.216352   -0.000000    0.000000    0.000000
    9.300000    4.132833    4.132833    2.569633   -0.000000    0.000000   -0.000000
    9.400000    4.465679    4.465679    2.673098   -0.000000    0.000000   -0.000000
    9.500000    6.005169    6.005169    3.390084   -0.000000    0.000000   -0.000000
    9.600000    5.801548    5.801548    2.913925   -0.000000    0.000000    0.000000
    9.700000    5.298384    5.298384    2.757670   -0.000000   -0.000000   -0.000000
    9.800000    5.165037    5.165037    3.536347   -0.000000    0.000000    0.000000
    9.900000    4.936293    4.936293    2.730646   -0.000000   -0.000000   -0.000000
   10.000000    4.852055    4.852055    2.210905   -0.000000    0.000000    0.000000
   10.100000    6.055509    6.055509    3.035902   -0.000000    0.000000   -0.000000
   10.200000    4.706459    4.706459    3.221096   -0.000000    0.000000   -0.000000
   10.300000    5.867605    5.867605    2.898368   -0.000000    0.000000    0.000000
   10.400000    4.254198    4.254198    3.917496   -0.000000    0.000000    0.000000
   10.500000    5.341206    5.341206    4.105936   -0.000000    0.000000    0.000000
   10.600000    5.084567    5.084567    4.262323   -0.000000   -0.000000    0.000000
   10.700000    5.624045    5.624045    4.336383   -0.000000    0.000000    0.000000
   10.800000    6.347919    6.347919    4.990333   -0.000000    0.000000    0.000000
   10.900000    5.958542    5.958542    4.986075   -0.000000    0.000000    0.000000
   11.000000    5.522152    5.522152    5.146741   -0.000000   -0.000000   -0.000000
   11.100000    5.446343    5.446343    5.302476   -0.000000    0.000000    0.000000
   11.200000    5.497029    5.497029    5.526330   -0.000000    0.000000    0.000000
   11.300000    5.659451    5.659451    5.730368   -0.000000    0.000000    0.000000
   11.400000    6.074961    6.074961    5.110294   -0.000000   -0.000000    0.000000
   11.500000    5.733820    5.733820    4.875369   -0.000000    0.000000    0.000000
   11.600000    4.955978    4.955978    4.872532   -0.000000    0.000000   -0.000000
   11.700000    4.681026    4.681026    4.908289   -0.000000    0.000000    0.000000
   11.800000    4.610638    4.610638    4.452118   -0.000000   -0.000000    0.000000
   11.900000    3.796037    3.796037    4.879338   -0.000000    0.000000    0.000000
   12.000000    3.707195    3.707195    5.016734   -0.000000    0.000000    0.000000
   12.100000    3.412787    3.412787    4.460106   -0.000000   -0.000000    0.000000
   12.200000    3.375856    3.375856    5.658289   -0.000000   -0.000000    0.000000
   12.300000    3.307166    3.307166    4.992635   -0.000000    0.000000    0.000000
   12.400000    3.233034    3.233034    6.142729   -0.000000   -0.000000    0.000000
   12.500000    3.016174    3.016174    5.069739   -0.000000    0.000000    0.000000
   12.600000    2.619404    2.619404    4.289147   -0.000000    0.000000    0.000000
   12.700000    2.610329    2.610329    4.163490   -0.000000    0.000000    0.000000
   12.800000    2.885553    2.885553    4.600083   -0.000000    0.000000    0.000000
   12.900000    2.977980    2.977980    4.078716   -0.000000    0.000000    0.000000
   13.000000    3.188770    3.188770    3.597723   -0.000000    0.000000    0.000000
   13.100000    3.259596    3.259596    3.154081   -0.000000    0.000000    0.000000
   13.200000    3.339335    3.339335    3.646319   -0.000000    0.000000    0.000000
   13.300000    2.854998    2.854998    3.364067   -0.000000    0.000000   -0.000000
   13.400000    2.470301    2.470301    3.416608   -0.000000   -0.000000    0.000000
   13.500000    2.711612    2.711612    3.573569   -0.000000    0.000000    0.000000
   13.600000    2.565458    2.565458    3.256701   -0.000000    0.000000    0.000000
   13.700000    2.420131    2.420131    3.295661   -0.000000   -0.000000   -0.000000
   13.800000    2.584302    2.584302    3.568980   -0.000000    0.000000    0.000000
   13.900000    2.527567    2.527567    3.045875   -0.000000    0.000000    0.000000
   14.000000    2.721970    2.721970    2.311454   -0.000000   -0.000000    0.000000
   14.100000    2.534771    2.534771    2.438701   -0.000000    0.000000    0.000000
   14.200000    2.514534    2.514534    2.647818   -0.000000    0.000000   -0.000000
   14.500000    2.516833    2.516833    2.214091   -0.000000    0.000000    0.000000
   15.000000    1.974134    1.974134    1.802421   -0.000000    0.000000    0.000000
   15.500000    2.009376    2.009376    1.718252   -0.000000    0.000000    0.000000
   16.000000    1.881114    1.881114    1.967402   -0.000000   -0.000000    0.000000
   16.500000    1.781488    1.781488    1.883799   -0.000000    0.000000    0.000000
   17.000000    2.248532    2.248532    2.478155   -0.000000   -0.000000    0.000000
   17.500000    1.954580    1.954580    2.278607   -0.000000    0.000000   -0.000000
   18.000000    1.541042    1.541042    1.959127   -0.000000    0.000000    0.000000
   18.500000    1.492412    1.492412    1.413386   -0.000000   -0.000000    0.000000
   19.000000    1.524313    1.524313    1.593028   -0.000000    0.000000   -0.000000
   19.500000    1.324950    1.324950    1.591677   -0.000000    0.000000    0.000000
   20.000000    1.306701    1.306701    1.519016   -0.000000    0.000000    0.000000
   20.500000    1.441807    1.441807    2.111132   -0.000000    0.000000    0.000000
   21.000000    1.295450    1.295450    1.359121   -0.000000   -0.000000    0.000000
   21.500000    1.325128    1.325128    1.077706   -0.000000    0.000000   -0.000000
   22.000000    1.007176    1.007176    0.827316   -0.000000    0.000000    0.000000
   22.500000    1.113820    1.113820    1.008241   -0.000000   -0.000000    0.000000
   23.000000    0.914303    0.914303    0.751670   -0.000000    0.000000    0.000000
   23.500000    0.826609    0.826609    0.651983   -0.000000    0.000000    0.000000
```

Every transition under 30 eV was moved up by the 1.320 eV that brings the gap to HSE06's, with its dipole kept, and ε₁ was found again. That takes the mean static permittivity from 3.64 to 3.34, with principal values from 3.21 to 3.41.

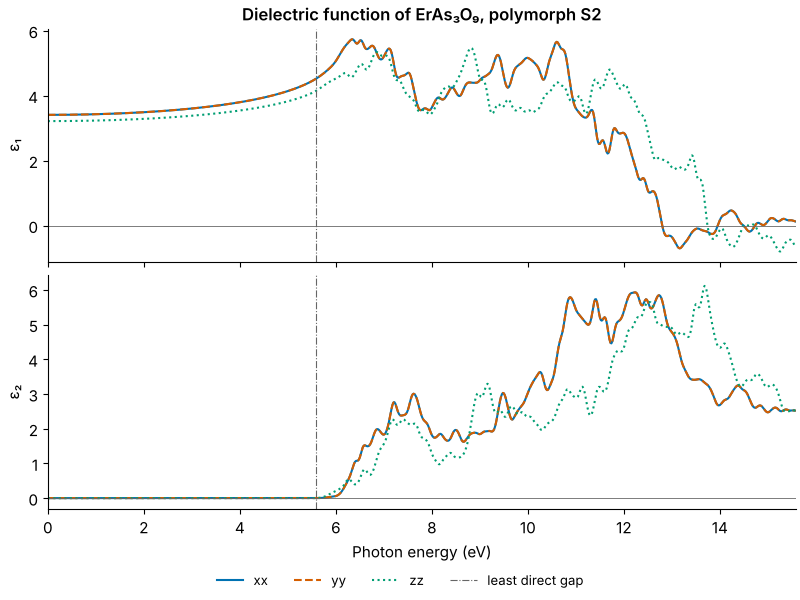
The real (top) and imaginary (bottom) diagonal parts of the dielectric tensor from independent transitions in r²SCAN+rVV10, moved up by 1.32 eV to HSE06's gap, smoothed by 0.05 eV.

The table gives the tensor that results, in the axes above, each value as a mean over 0.02 eV. The complex index is n + ik = √ε, the absorption coefficient is α = 4πk/λ, and the reflectance face on is |(√ε − 1)/(√ε + 1)|². In the table n, k and α are those of the mean of the tensor's diagonal, and R is the mean over its three principal polarisations.

| Energy (eV) | ε₁ xx | ε₁ yy | ε₁ zz | ε₂ xx | ε₂ yy | ε₂ zz | n | k | α (1/µm) | R (%) |
| --- | --- | --- | --- | --- | --- | --- | --- | --- | --- | --- |
| 0.0 | 3.41 | 3.41 | 3.21 | 0.00 | 0.00 | 0.00 | 1.828 | 0.000 | 0.00 | 8.6 |
| 0.5 | 3.41 | 3.41 | 3.22 | 0.00 | 0.00 | 0.00 | 1.830 | 0.000 | 0.00 | 8.6 |
| 1.0 | 3.43 | 3.43 | 3.23 | 0.00 | 0.00 | 0.00 | 1.833 | 0.000 | 0.00 | 8.7 |
| 1.5 | 3.45 | 3.45 | 3.25 | 0.00 | 0.00 | 0.00 | 1.840 | 0.000 | 0.00 | 8.7 |
| 2.0 | 3.49 | 3.49 | 3.28 | 0.00 | 0.00 | 0.00 | 1.849 | 0.000 | 0.00 | 8.9 |
| 2.5 | 3.54 | 3.54 | 3.33 | 0.00 | 0.00 | 0.00 | 1.862 | 0.000 | 0.00 | 9.1 |
| 3.0 | 3.60 | 3.60 | 3.38 | 0.00 | 0.00 | 0.00 | 1.878 | 0.000 | 0.00 | 9.3 |
| 3.5 | 3.69 | 3.69 | 3.45 | 0.00 | 0.00 | 0.00 | 1.899 | 0.000 | 0.00 | 9.6 |
| 4.0 | 3.80 | 3.80 | 3.54 | 0.00 | 0.00 | 0.00 | 1.926 | 0.000 | 0.00 | 10.0 |
| 4.5 | 3.94 | 3.94 | 3.66 | 0.00 | 0.00 | 0.00 | 1.961 | 0.000 | 0.00 | 10.5 |
| 4.6 | 3.97 | 3.97 | 3.69 | 0.00 | 0.00 | 0.00 | 1.969 | 0.000 | 0.00 | 10.7 |
| 4.7 | 4.01 | 4.01 | 3.72 | 0.00 | 0.00 | 0.00 | 1.978 | 0.000 | 0.00 | 10.8 |
| 4.8 | 4.05 | 4.05 | 3.75 | 0.00 | 0.00 | 0.00 | 1.988 | 0.000 | 0.00 | 10.9 |
| 4.9 | 4.09 | 4.09 | 3.79 | 0.00 | 0.00 | 0.00 | 1.998 | 0.000 | 0.00 | 11.1 |
| 5.0 | 4.14 | 4.14 | 3.82 | 0.00 | 0.00 | 0.00 | 2.008 | 0.000 | 0.00 | 11.2 |
| 5.1 | 4.19 | 4.19 | 3.86 | 0.00 | 0.00 | 0.00 | 2.020 | 0.000 | 0.00 | 11.4 |
| 5.2 | 4.24 | 4.24 | 3.91 | 0.00 | 0.00 | 0.00 | 2.033 | 0.000 | 0.00 | 11.6 |
| 5.3 | 4.30 | 4.30 | 3.96 | 0.00 | 0.00 | 0.00 | 2.046 | 0.000 | 0.00 | 11.8 |
| 5.4 | 4.37 | 4.37 | 4.01 | 0.00 | 0.00 | 0.00 | 2.062 | 0.000 | 0.00 | 12.0 |
| 5.5 | 4.44 | 4.44 | 4.08 | 0.00 | 0.00 | 0.00 | 2.079 | 0.000 | 0.00 | 12.3 |
| 5.6 | 4.53 | 4.53 | 4.16 | 0.00 | 0.00 | 0.00 | 2.099 | 0.000 | 0.00 | 12.6 |
| 5.7 | 4.63 | 4.63 | 4.25 | 0.00 | 0.00 | 0.01 | 2.123 | 0.002 | 0.11 | 12.9 |
| 5.8 | 4.75 | 4.75 | 4.37 | 0.02 | 0.02 | 0.06 | 2.150 | 0.007 | 0.41 | 13.3 |
| 5.9 | 4.88 | 4.88 | 4.45 | 0.04 | 0.04 | 0.14 | 2.177 | 0.016 | 0.99 | 13.7 |
| 6.0 | 5.05 | 5.05 | 4.52 | 0.05 | 0.05 | 0.20 | 2.208 | 0.023 | 1.39 | 14.2 |
| 6.1 | 5.31 | 5.31 | 4.61 | 0.14 | 0.14 | 0.28 | 2.254 | 0.041 | 2.52 | 14.8 |
| 6.2 | 5.55 | 5.55 | 4.76 | 0.37 | 0.37 | 0.37 | 2.301 | 0.080 | 5.05 | 15.5 |
| 6.3 | 5.69 | 5.69 | 4.49 | 0.62 | 0.62 | 0.58 | 2.305 | 0.132 | 8.42 | 15.7 |
| 6.4 | 5.78 | 5.78 | 4.70 | 1.48 | 1.48 | 0.37 | 2.340 | 0.237 | 15.40 | 16.5 |
| 6.5 | 5.76 | 5.76 | 5.00 | 0.93 | 0.93 | 0.46 | 2.353 | 0.165 | 10.86 | 16.5 |
| 6.6 | 5.22 | 5.22 | 4.82 | 1.41 | 1.41 | 0.97 | 2.272 | 0.277 | 18.56 | 15.7 |
| 6.7 | 5.45 | 5.45 | 4.88 | 1.45 | 1.45 | 0.55 | 2.306 | 0.250 | 16.99 | 16.1 |
| 6.8 | 5.57 | 5.57 | 5.31 | 1.92 | 1.92 | 0.82 | 2.365 | 0.328 | 22.63 | 17.3 |
| 6.9 | 5.11 | 5.11 | 5.29 | 1.91 | 1.91 | 1.44 | 2.305 | 0.381 | 26.62 | 16.7 |
| 7.0 | 5.23 | 5.23 | 5.19 | 1.72 | 1.72 | 1.56 | 2.313 | 0.360 | 25.58 | 16.7 |
| 7.1 | 5.52 | 5.52 | 5.29 | 2.04 | 2.04 | 1.92 | 2.371 | 0.422 | 30.33 | 17.8 |
| 7.2 | 5.18 | 5.18 | 4.53 | 3.43 | 3.43 | 2.42 | 2.325 | 0.665 | 48.53 | 19.1 |
| 7.3 | 4.56 | 4.56 | 4.58 | 2.29 | 2.29 | 1.94 | 2.194 | 0.496 | 36.69 | 16.0 |
| 7.4 | 4.60 | 4.60 | 4.07 | 2.41 | 2.41 | 2.29 | 2.173 | 0.546 | 40.92 | 16.1 |
| 7.5 | 4.73 | 4.73 | 3.92 | 2.40 | 2.40 | 2.21 | 2.179 | 0.536 | 40.72 | 16.1 |
| 7.6 | 4.21 | 4.21 | 3.86 | 3.19 | 3.19 | 2.08 | 2.129 | 0.663 | 51.05 | 16.7 |
| 7.7 | 3.57 | 3.57 | 3.36 | 2.98 | 2.98 | 2.23 | 1.993 | 0.685 | 53.46 | 15.4 |
| 7.8 | 3.60 | 3.60 | 3.65 | 2.28 | 2.28 | 1.88 | 1.978 | 0.543 | 42.92 | 13.7 |
| 7.9 | 3.59 | 3.59 | 3.57 | 2.19 | 2.19 | 1.71 | 1.963 | 0.518 | 41.44 | 13.2 |
| 8.0 | 3.64 | 3.64 | 3.49 | 1.66 | 1.66 | 1.20 | 1.933 | 0.390 | 31.59 | 11.7 |
| 8.1 | 3.92 | 3.92 | 3.69 | 1.62 | 1.62 | 1.20 | 1.995 | 0.372 | 30.51 | 12.4 |
| 8.2 | 3.81 | 3.81 | 4.23 | 2.01 | 2.01 | 1.03 | 2.030 | 0.415 | 34.52 | 13.4 |
| 8.3 | 3.97 | 3.97 | 4.24 | 1.81 | 1.81 | 1.26 | 2.053 | 0.396 | 33.33 | 13.4 |
| 8.4 | 4.33 | 4.33 | 4.11 | 1.59 | 1.59 | 1.32 | 2.095 | 0.358 | 30.52 | 13.7 |
| 8.5 | 4.07 | 4.07 | 4.43 | 1.99 | 1.99 | 1.09 | 2.087 | 0.406 | 34.95 | 14.0 |
| 8.6 | 3.87 | 3.87 | 4.63 | 1.66 | 1.66 | 1.12 | 2.062 | 0.359 | 31.32 | 13.3 |
| 8.7 | 4.43 | 4.43 | 5.12 | 1.63 | 1.63 | 1.24 | 2.186 | 0.343 | 30.22 | 14.9 |
| 8.8 | 4.44 | 4.44 | 5.51 | 1.93 | 1.93 | 1.88 | 2.232 | 0.429 | 38.22 | 16.0 |
| 8.9 | 4.43 | 4.43 | 5.22 | 1.94 | 1.94 | 2.85 | 2.224 | 0.505 | 45.55 | 16.4 |
| 9.0 | 4.43 | 4.43 | 3.97 | 1.69 | 1.69 | 2.85 | 2.126 | 0.488 | 44.53 | 15.2 |
| 9.1 | 4.39 | 4.39 | 4.47 | 1.90 | 1.90 | 3.21 | 2.170 | 0.539 | 49.67 | 16.1 |
| 9.2 | 4.60 | 4.60 | 3.34 | 2.04 | 2.04 | 3.42 | 2.127 | 0.588 | 54.80 | 16.5 |
| 9.3 | 4.97 | 4.97 | 3.42 | 1.87 | 1.87 | 2.47 | 2.164 | 0.478 | 45.05 | 15.7 |
| 9.4 | 5.37 | 5.37 | 3.87 | 2.70 | 2.70 | 2.60 | 2.284 | 0.583 | 55.58 | 17.9 |
| 9.5 | 4.46 | 4.46 | 3.51 | 3.23 | 3.23 | 2.34 | 2.147 | 0.684 | 65.85 | 17.1 |
| 9.6 | 4.08 | 4.08 | 3.98 | 2.64 | 2.64 | 2.67 | 2.107 | 0.628 | 61.13 | 16.1 |
| 9.7 | 4.84 | 4.84 | 3.48 | 2.27 | 2.27 | 2.70 | 2.167 | 0.557 | 54.77 | 16.4 |
| 9.8 | 4.85 | 4.85 | 3.51 | 2.52 | 2.52 | 2.42 | 2.174 | 0.572 | 56.82 | 16.4 |
| 9.9 | 5.02 | 5.02 | 3.25 | 2.52 | 2.52 | 2.43 | 2.180 | 0.571 | 57.29 | 16.5 |
| 10.0 | 5.17 | 5.17 | 3.56 | 3.00 | 3.00 | 2.14 | 2.236 | 0.607 | 61.56 | 17.4 |
| 10.1 | 5.15 | 5.15 | 3.28 | 3.30 | 3.30 | 2.29 | 2.229 | 0.666 | 68.15 | 17.8 |
| 10.2 | 4.93 | 4.93 | 3.42 | 3.42 | 3.42 | 2.23 | 2.212 | 0.683 | 70.63 | 17.8 |
| 10.3 | 4.37 | 4.37 | 3.82 | 3.67 | 3.67 | 1.78 | 2.164 | 0.703 | 73.39 | 17.6 |
| 10.4 | 4.79 | 4.79 | 4.14 | 2.94 | 2.94 | 2.17 | 2.223 | 0.605 | 63.73 | 17.3 |
| 10.5 | 5.12 | 5.12 | 4.19 | 3.44 | 3.44 | 2.21 | 2.290 | 0.662 | 70.49 | 18.6 |
| 10.6 | 5.85 | 5.85 | 4.49 | 4.04 | 4.04 | 2.49 | 2.433 | 0.723 | 77.69 | 20.8 |
| 10.7 | 5.18 | 5.18 | 4.12 | 4.49 | 4.49 | 2.75 | 2.349 | 0.832 | 90.23 | 20.9 |
| 10.8 | 5.45 | 5.45 | 4.33 | 5.70 | 5.70 | 3.32 | 2.463 | 0.996 | 108.99 | 23.9 |
| 10.9 | 4.24 | 4.24 | 3.83 | 6.01 | 6.01 | 2.92 | 2.298 | 1.084 | 119.77 | 23.5 |
| 11.0 | 3.64 | 3.64 | 3.80 | 5.48 | 5.48 | 3.04 | 2.195 | 1.063 | 118.47 | 22.5 |
| 11.1 | 3.44 | 3.44 | 4.26 | 5.21 | 5.21 | 3.32 | 2.193 | 1.045 | 117.57 | 22.5 |
| 11.2 | 3.30 | 3.30 | 3.24 | 5.17 | 5.17 | 3.04 | 2.100 | 1.062 | 120.55 | 21.6 |
| 11.3 | 3.45 | 3.45 | 3.94 | 4.79 | 4.79 | 2.32 | 2.119 | 0.936 | 107.23 | 20.3 |
| 11.4 | 3.20 | 3.20 | 4.68 | 6.23 | 6.23 | 2.85 | 2.236 | 1.142 | 131.90 | 24.5 |
| 11.5 | 2.35 | 2.35 | 4.15 | 4.80 | 4.80 | 3.28 | 2.020 | 1.063 | 123.93 | 21.8 |
| 11.6 | 2.80 | 2.80 | 4.33 | 5.44 | 5.44 | 2.91 | 2.119 | 1.086 | 127.67 | 22.9 |
| 11.7 | 2.18 | 2.18 | 5.04 | 4.23 | 4.23 | 3.46 | 2.023 | 0.982 | 116.40 | 21.0 |
| 11.8 | 3.43 | 3.43 | 4.48 | 4.91 | 4.91 | 4.09 | 2.209 | 1.050 | 125.57 | 22.7 |
| 11.9 | 2.81 | 2.81 | 4.13 | 5.09 | 5.09 | 4.28 | 2.129 | 1.132 | 136.56 | 23.3 |
| 12.0 | 3.00 | 3.00 | 4.43 | 5.18 | 5.18 | 4.13 | 2.172 | 1.112 | 135.23 | 23.4 |
| 12.1 | 2.67 | 2.67 | 4.03 | 5.73 | 5.73 | 5.10 | 2.176 | 1.268 | 155.55 | 25.8 |
| 12.2 | 1.99 | 1.99 | 3.95 | 5.91 | 5.91 | 4.89 | 2.099 | 1.328 | 164.19 | 26.6 |
| 12.3 | 1.27 | 1.27 | 3.40 | 6.17 | 6.17 | 5.28 | 2.022 | 1.453 | 181.12 | 28.5 |
| 12.4 | 1.53 | 1.53 | 3.45 | 5.34 | 5.34 | 5.16 | 1.985 | 1.330 | 167.21 | 26.1 |
| 12.5 | 0.64 | 0.64 | 2.77 | 5.72 | 5.72 | 5.72 | 1.900 | 1.504 | 190.60 | 29.3 |
| 12.6 | 1.03 | 1.03 | 2.14 | 5.39 | 5.39 | 6.16 | 1.900 | 1.486 | 189.81 | 28.6 |
| 12.7 | 0.78 | 0.78 | 2.21 | 6.03 | 6.03 | 5.00 | 1.882 | 1.511 | 194.47 | 29.0 |
| 12.8 | -0.08 | -0.08 | 1.98 | 5.85 | 5.85 | 4.96 | 1.760 | 1.578 | 204.73 | 30.7 |
| 12.9 | -0.33 | -0.33 | 1.95 | 4.98 | 4.98 | 4.93 | 1.645 | 1.508 | 197.22 | 29.9 |
| 13.0 | -0.38 | -0.38 | 1.70 | 4.83 | 4.83 | 4.98 | 1.613 | 1.514 | 199.43 | 30.0 |
| 13.1 | -0.55 | -0.55 | 1.70 | 4.49 | 4.49 | 4.54 | 1.535 | 1.469 | 194.99 | 29.5 |
| 13.2 | -0.69 | -0.69 | 1.79 | 3.81 | 3.81 | 4.80 | 1.462 | 1.416 | 189.42 | 29.4 |
| 13.3 | -0.49 | -0.49 | 1.80 | 3.59 | 3.59 | 4.73 | 1.457 | 1.362 | 183.55 | 27.9 |
| 13.4 | -0.21 | -0.21 | 2.11 | 3.42 | 3.42 | 4.54 | 1.483 | 1.279 | 173.75 | 25.7 |
| 13.5 | -0.08 | -0.08 | 1.36 | 3.42 | 3.42 | 5.84 | 1.524 | 1.387 | 189.79 | 27.2 |
| 13.6 | -0.19 | -0.19 | 1.39 | 3.40 | 3.40 | 5.12 | 1.471 | 1.350 | 186.14 | 26.8 |
| 13.7 | -0.17 | -0.17 | 0.27 | 3.28 | 3.28 | 6.40 | 1.465 | 1.474 | 204.62 | 28.9 |
| 13.8 | -0.31 | -0.31 | -0.38 | 3.10 | 3.10 | 5.23 | 1.322 | 1.442 | 201.73 | 29.1 |
| 13.9 | -0.35 | -0.35 | -0.60 | 2.77 | 2.77 | 4.44 | 1.209 | 1.376 | 193.83 | 28.4 |
| 14.0 | 0.16 | 0.16 | -0.17 | 2.62 | 2.62 | 4.23 | 1.266 | 1.247 | 176.91 | 23.9 |
| 14.1 | 0.32 | 0.32 | -0.23 | 2.87 | 2.87 | 4.58 | 1.338 | 1.286 | 183.77 | 24.4 |
| 14.2 | 0.54 | 0.54 | -0.52 | 2.86 | 2.86 | 4.07 | 1.314 | 1.240 | 178.53 | 23.5 |
| 14.3 | 0.44 | 0.44 | -0.64 | 3.12 | 3.12 | 3.52 | 1.291 | 1.260 | 182.67 | 24.6 |
| 14.4 | 0.10 | 0.10 | -0.39 | 3.37 | 3.37 | 3.18 | 1.273 | 1.298 | 189.48 | 25.8 |
| 14.5 | 0.15 | 0.15 | 0.18 | 3.11 | 3.11 | 3.25 | 1.290 | 1.225 | 180.02 | 23.5 |
| 14.6 | -0.21 | -0.21 | -0.06 | 2.95 | 2.95 | 3.51 | 1.220 | 1.284 | 189.97 | 25.8 |
| 14.7 | -0.12 | -0.12 | 0.14 | 2.57 | 2.57 | 3.36 | 1.184 | 1.197 | 178.30 | 23.8 |
| 14.8 | 0.14 | 0.14 | -0.21 | 2.67 | 2.67 | 3.47 | 1.216 | 1.206 | 180.94 | 23.4 |
| 14.9 | -0.01 | -0.01 | -0.40 | 2.60 | 2.60 | 3.41 | 1.170 | 1.227 | 185.33 | 24.5 |
| 15.0 | 0.19 | 0.19 | -0.14 | 2.38 | 2.38 | 3.14 | 1.164 | 1.130 | 171.81 | 21.7 |
| 15.1 | 0.23 | 0.23 | -0.37 | 2.59 | 2.59 | 3.12 | 1.183 | 1.170 | 179.13 | 22.8 |
| 15.2 | 0.05 | 0.05 | -0.71 | 2.63 | 2.63 | 3.07 | 1.136 | 1.222 | 188.26 | 24.9 |
| 15.3 | 0.30 | 0.30 | -0.88 | 2.46 | 2.46 | 2.46 | 1.088 | 1.130 | 175.23 | 23.5 |
| 15.4 | 0.10 | 0.10 | -0.61 | 2.60 | 2.60 | 2.66 | 1.115 | 1.174 | 183.31 | 24.0 |
| 15.5 | 0.17 | 0.17 | -0.37 | 2.58 | 2.58 | 2.68 | 1.140 | 1.146 | 180.10 | 22.7 |
| 16.0 | -0.28 | -0.28 | -0.07 | 2.41 | 2.41 | 2.01 | 1.018 | 1.117 | 181.10 | 23.4 |
| 16.5 | 0.11 | 0.11 | 0.01 | 1.90 | 1.90 | 1.83 | 0.988 | 0.949 | 158.72 | 18.6 |
| 17.0 | 0.09 | 0.09 | 0.65 | 2.22 | 2.22 | 1.93 | 1.100 | 0.965 | 166.22 | 17.7 |
| 17.5 | 0.33 | 0.33 | 0.55 | 1.93 | 1.93 | 1.73 | 1.074 | 0.866 | 153.55 | 15.0 |
| 18.0 | 0.50 | 0.50 | 0.63 | 1.96 | 1.96 | 2.02 | 1.139 | 0.869 | 158.57 | 14.6 |
| 18.5 | 0.05 | 0.05 | 0.38 | 1.99 | 1.99 | 2.65 | 1.089 | 1.015 | 190.30 | 19.5 |
| 19.0 | -0.03 | -0.03 | 0.33 | 1.71 | 1.71 | 2.04 | 0.978 | 0.931 | 179.35 | 18.5 |
| 19.5 | 0.03 | 0.03 | -0.27 | 1.57 | 1.57 | 1.91 | 0.898 | 0.936 | 185.09 | 19.7 |
| 20.0 | -0.06 | -0.06 | -0.06 | 1.59 | 1.59 | 1.57 | 0.872 | 0.907 | 183.89 | 19.4 |
| 20.5 | -0.13 | -0.13 | -0.04 | 1.31 | 1.31 | 1.58 | 0.808 | 0.867 | 180.19 | 19.7 |
| 21.0 | 0.00 | 0.00 | -0.08 | 1.32 | 1.32 | 1.30 | 0.801 | 0.819 | 174.42 | 18.2 |
| 21.5 | 0.10 | 0.10 | 0.39 | 1.36 | 1.36 | 1.64 | 0.912 | 0.795 | 173.22 | 15.2 |
| 22.0 | -0.02 | -0.02 | -0.54 | 1.20 | 1.20 | 1.54 | 0.753 | 0.873 | 194.60 | 21.2 |
| 22.5 | 0.03 | 0.03 | -0.38 | 1.13 | 1.13 | 1.27 | 0.735 | 0.803 | 183.11 | 19.6 |
| 23.0 | -0.09 | -0.09 | -0.32 | 1.21 | 1.21 | 1.04 | 0.708 | 0.815 | 190.05 | 21.3 |
| 23.5 | 0.00 | 0.00 | -0.06 | 1.04 | 1.04 | 1.01 | 0.710 | 0.726 | 172.82 | 17.7 |
| 24.0 | -0.16 | -0.16 | -0.20 | 0.94 | 0.94 | 0.87 | 0.616 | 0.745 | 181.18 | 22.2 |
| 24.5 | -0.09 | -0.09 | -0.12 | 0.97 | 0.97 | 0.79 | 0.638 | 0.713 | 176.94 | 20.1 |
| 25.0 | -0.09 | -0.09 | -0.13 | 0.86 | 0.86 | 0.57 | 0.578 | 0.659 | 167.07 | 21.5 |

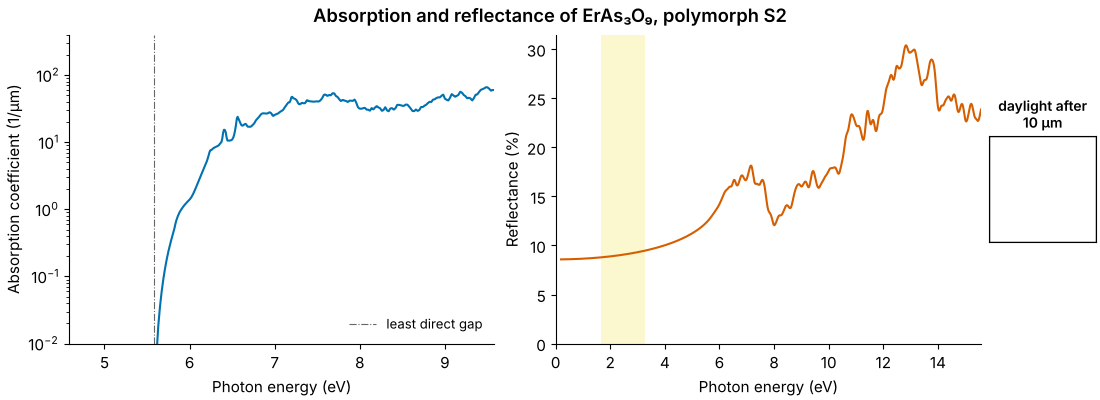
The absorption coefficient of the mean permittivity (left), and the reflectance face on as a mean over polarisations, smoothed by 0.05 eV (middle), moved up by 1.32 eV to HSE06's gap. Yellow marks the visible range. The square is the colour of daylight after 10 µm of the crystal, with no loss to reflection.

Daylight that has passed 10 µm of the crystal has the CIELAB coordinates L* 100, a* 0, b* 0, which is colourless. With no shift it has L* 100, a* 0, b* 0, which is colourless. Daylight and the eye are the CIE's standards, D65 and the observer of 1931.

These are the most prominent peaks of the mean ε₂ between bands below 16 eV, after smoothing by 0.1 eV. The shares are those of the transitions within 0.25 eV of each, by the shells on which they start and end.

| Energy (eV) | ε₂ | Largest shares |
| --- | --- | --- |
| 7.60 | 2.57 | O p → O p 37%, O p → As s 27% and O p → Er d 11% |
| 12.26 | 5.58 | O p → As p 23%, O p → O p 18% and O p → Er d 16% |

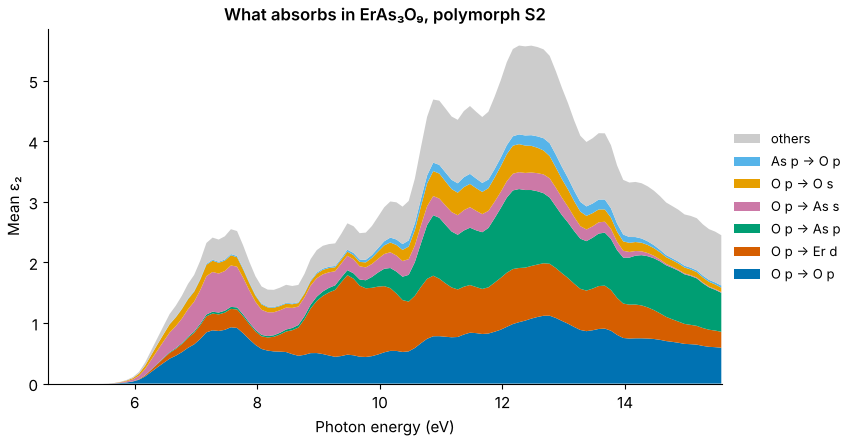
The mean ε₂, moved up by 1.32 eV to HSE06's gap, smoothed by 0.1 eV and split by the shells on which its transitions start and end. The shares are those at the coarser mesh's points, by the states' weights in the atoms' spheres.

#### Energy loss and films

A fast electron loses energy in proportion to −Im(1/ε), which peaks at a plasmon, where ε₁ passes through zero. A peak at which ε₁ stays far from zero comes from transitions between bands, and the main plasmon can lie above the range shown. Local fields, which are left out, move such peaks, and transitions above 30 eV count here only by their static part. The curve is highest near the end of its range, and isn't reliable there, since local fields can damp such a rise strongly and the calculated bands are running out.

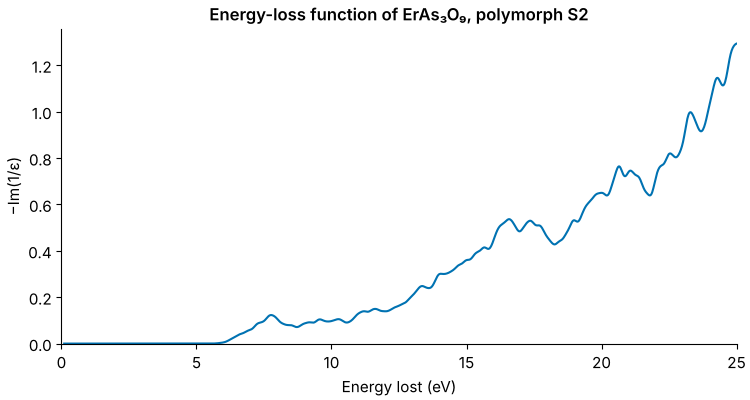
The loss function of the mean permittivity, as fast electrons would see it at small angles, moved up by 1.32 eV to HSE06's gap, smoothed by 0.1 eV.

A free-standing film of thickness d passes the share |(1 − r²) e^(iδ) / (1 − r² e^(2iδ))|² of the light, with r = (√ε − 1)/(√ε + 1) and δ = 2π √ε d/λ. The table gives it in %, for the mean permittivity.

| Wavelength (nm) | 50 nm | 200 nm | 1000 nm |
| --- | --- | --- | --- |
| 193 | 36.5 | 4.2 | 0.0 |
| 248 | 84.7 | 79.0 | 84.0 |
| 355 | 68.2 | 92.2 | 76.3 |
| 405 | 69.0 | 92.1 | 78.1 |
| 486 | 72.3 | 69.7 | 75.3 |
| 589 | 76.9 | 81.6 | 79.0 |
| 656 | 79.7 | 94.0 | 73.6 |
| 1064 | 90.0 | 77.8 | 71.1 |
| 1550 | 94.8 | 70.9 | 74.5 |
| 2500 | 97.9 | 79.3 | 71.1 |

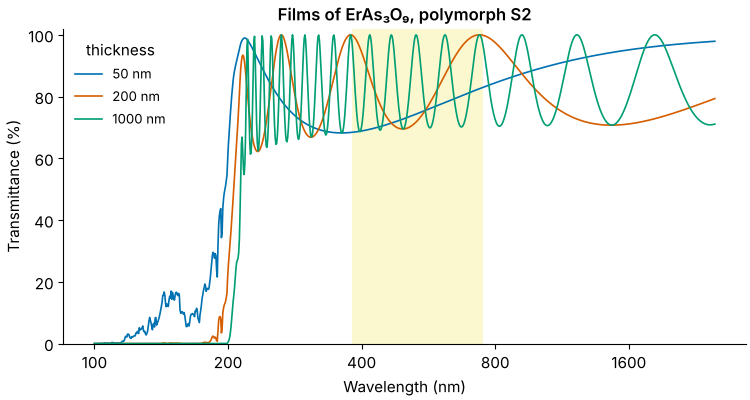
The transmittance of free-standing films of fine grains, with their interference fringes, moved up by 1.32 eV to HSE06's gap. Yellow marks the visible range.

#### Refractive index

Under the gap the principal indices are the roots of the tensor's eigenvalues, and the birefringence is the greatest less the least. The lattice's part, which lowers the index in the infrared, is left out.

| Wavelength (nm) | Least | Middle | Greatest | Mean | Birefringence |
| --- | --- | --- | --- | --- | --- |
| 248 | 1.955 | 2.034 | 2.034 | 2.008 | 0.079 |
| 355 | 1.857 | 1.920 | 1.920 | 1.899 | 0.063 |
| 405 | 1.840 | 1.900 | 1.900 | 1.880 | 0.060 |
| 486 | 1.825 | 1.882 | 1.882 | 1.863 | 0.058 |
| 589 | 1.814 | 1.870 | 1.870 | 1.852 | 0.056 |
| 656 | 1.810 | 1.865 | 1.865 | 1.847 | 0.055 |
| 1064 | 1.799 | 1.853 | 1.853 | 1.835 | 0.054 |
| 1550 | 1.796 | 1.849 | 1.849 | 1.831 | 0.053 |
| 2500 | 1.794 | 1.847 | 1.847 | 1.829 | 0.053 |
| 5000 | 1.793 | 1.846 | 1.846 | 1.829 | 0.053 |

The Abbe number is (n₅₈₉ − 1)/(n₄₈₆ − n₆₅₆) = 0.8515/0.01645 = 52. Infrared phonons and excitons, which are missing, would both lower it.

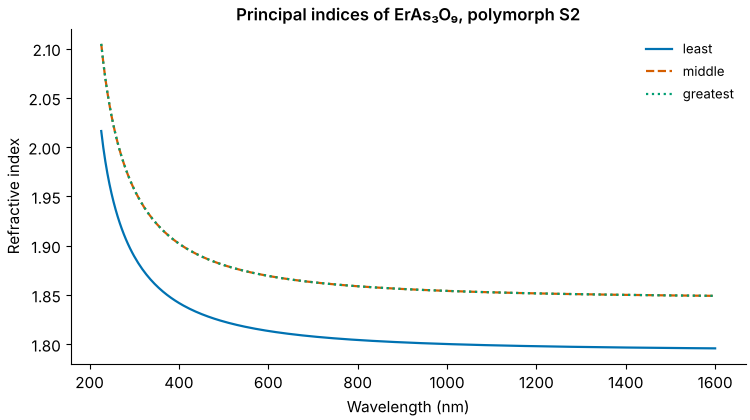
The three principal refractive indices where the crystal doesn't absorb by direct transitions, moved up by 1.32 eV to HSE06's gap. The lattice's part is left out.

Up to 4.19 eV the mean permittivity fits Sellmeier's form n² = 1.9569 + 1.3863 λ²/(λ² − 0.02012), with λ in µm, and misses by 1.9e-04 as a root mean square. From it come the group index, n − λ dn/dλ, and the dispersion of the group velocity, λ³/(2πc²) d²n/dλ². The lattice's part, which turns the dispersion negative in the infrared, is left out.

| Wavelength (nm) | Index | Group index | Dispersion (fs²/mm) |
| --- | --- | --- | --- |
| 355 | 1.899 | 2.064 | 381 |
| 405 | 1.881 | 1.998 | 295 |
| 486 | 1.863 | 1.939 | 217 |
| 589 | 1.852 | 1.901 | 164 |
| 656 | 1.847 | 1.886 | 142 |
| 1064 | 1.835 | 1.849 | 80 |
| 1550 | 1.832 | 1.838 | 54 |
| 2500 | 1.830 | 1.832 | 33 |

#### Excitons

The gap is indirect, so this is the exciton between the two band edges, and not the one that light makes directly. The band structure's run gave the edges' curvatures along x, y and z, as inverse masses in units of the free electron's: 0.184, 0.178, 0.189 for holes and 2.394, 2.394, 1.732 for electrons. Their means are 0.184 and 2.173, so the reduced mass is μ = 1/(0.184 + 2.173) = 0.424. With the electronic permittivity ε = 3.34, the hydrogen model binds an exciton by 13.606 eV × μ/ε² = 517 meV, at a radius of 0.529 Å × ε/μ = 4.2 Å. That radius is under 8 Å, the least at which the model is trusted here, so the number only says that the exciton is tightly bound.

#### Error bars

Each value was found again from the coarser mesh's spectrum, and with the gap raised by its own error bar. Its error bar is the root of the sum of the two changes' squares. That covers the sampling of the Brillouin zone alone. The last column has each value with r²SCAN+rVV10's own gap, and so shows how much it hangs on the functional. Neither covers excitons, local fields or the lattice's motion.

|  | Finer mesh | Coarser mesh | Gap raised by its error bar | ± | With no shift |
| --- | --- | --- | --- | --- | --- |
| Mean electronic permittivity after the shift | 3.343 | 3.338 | 3.342 | 0.005 | 3.636 |
| Least principal permittivity | 3.215 | 3.211 | 3.213 | 0.004 | 3.482 |
| Greatest principal permittivity | 3.407 | 3.401 | 3.406 | 0.006 | 3.712 |
| Mean index at 589 nm | 1.8515 | 1.8500 | 1.8511 | 0.0016 | 1.9428 |
| Birefringence at 589 nm without local fields | 0.0560 | 0.0552 | 0.0560 | 0.0008 | 0.0660 |
| Abbe number | 51.8 | 52.0 | 51.9 | 0.3 | 35.3 |
| Energy at which absorption first reaches 1 per µm (eV) | 5.903 | 6.022 | 5.911 | 0.119 | 4.656 |
| Absorption 0.5 eV above the least direct gap (1/µm) | 2.22 | 2.40 | 2.23 | 0.18 | 1.72 |
| Absorption 1 eV above the least direct gap (1/µm) | 21.17 | 14.88 | 21.26 | 6.29 | 16.74 |
| Reflectance at 589 nm (%) | 8.92 | 8.90 | 8.91 | 0.02 | 10.26 |

The error bar of HSE06's gaps is the 0.0079 eV between its two meshes, and covers the mesh alone.

#### Limits

The least gap is 0.19 eV under the least direct one, and absorption between the two, which needs a phonon, is left out.

The shift rests on HSE06. Another hybrid can give another gap, which the error bars don't cover.

The exciton's radius is too small for the hydrogen model, so its binding is only a rough size.

Local fields differ between the axes, so they can change the birefringence by far more than its error bar here. A self-consistent response to a field includes them, and this spectrum doesn't.



Further known sources of error: the limited number of empty bands.

## The gap against temperature of ErAs3O9 in polymorph S2

Structure: S2 (P-3m1), 26 atoms

Atoms move even at 0 K, and that moves the band edges. The shift is found here by freezing the motion. In a supercell every phonon is given its root mean square amplitude at a temperature, with a random sign, and DFT gives the levels of that one arrangement. Each pattern of signs is calculated forward and reversed, which cancels every term that is odd in the displacements, and several patterns show how much is left of the cross terms between modes. The same signs serve at every temperature. Freezing the atoms is sound between levels that lie far more than a phonon's energy apart, and is rough for closer ones.

The levels are from VASP with r²SCAN+rVV10 at a cutoff of 500 eV. The density is summed at the one wave vector (¼, ¼, ¼) of the supercell, which can split degenerate levels a little, and the wave vectors of the band edges are added with no weight. The weighted point alone sets the Fermi level, so the occupations that VASP prints at the others mean nothing, and the edges are found by counting bands. Only differences from the same supercell at rest are used. A single edge's shift is measured from the cell's mean electrostatic potential, and only the gap's is free of that reference.

### The supercells and their phonons

A displaced supercell samples only the phonons whose waves fit it, so it should be wide in every direction. Among the multiples of the cell of its size, the roundest was taken, and a smaller one to show how much the size matters.

| Supercell | Atoms | Rows, in the cell's vectors | Lengths (Å) | Volume (Å³) |
| --- | --- | --- | --- | --- |
| Main | 156 | 2 1 0; 2 0 1; 2 −1 −1 | 12.83, 12.83, 12.83 | 1766 |
| Small | 78 | 1 1 0; 1 0 1; 1 −1 −1 | 9.67, 9.67, 9.67 | 883 |

The phonons come from PET-MAD, a potential learned from r²SCAN, which is the one meant here unless another is named, by displacements of 0.02 Å at DFT's lattice. Its atoms were first relaxed, and moved by at most 0.011 Å. The modes are then laid on DFT's own positions. The main supercell has 465 modes besides the translations, all real. Their frequencies in THz are:

```
1.70 1.70 1.96 1.96 1.96 1.98 2.01 2.01 2.01 2.01 2.02 2.02 2.03 2.03 2.20 2.24
2.52 2.52 2.60 2.61 2.65 2.65 2.65 2.65 2.67 2.69 2.81 2.81 2.87 2.87 2.88 2.88
3.21 3.21 3.26 3.29 3.31 3.31 3.43 3.43 3.44 3.44 3.62 3.62 3.63 3.63 3.72 3.91
4.01 4.09 4.09 4.33 4.33 4.33 4.33 4.34 4.34 4.34 4.37 4.38 4.38 4.39 4.46 4.46
4.47 4.47 4.65 4.68 4.72 4.73 4.80 4.88 4.88 5.08 5.10 5.21 5.21 5.22 5.22 5.29
5.29 5.30 5.30 5.61 5.61 5.62 5.62 5.63 5.78 5.80 5.80 5.91 5.91 6.31 6.31 6.32
6.32 6.43 6.43 6.43 6.43 6.63 6.63 6.76 6.76 6.87 6.88 6.92 7.01 7.04 7.26 7.47
7.49 7.59 7.60 7.65 7.66 7.69 7.76 7.76 7.77 7.77 7.92 7.92 7.92 7.92 7.98 8.02
8.02 8.17 8.17 8.18 8.18 8.27 8.27 8.28 8.29 8.29 8.29 8.31 8.31 8.64 8.65 8.79
8.79 8.85 8.86 8.87 8.87 9.15 9.15 9.16 9.16 9.16 9.16 9.17 9.17 9.17 9.18 9.27
9.29 9.49 9.49 9.51 9.51 9.56 9.56 9.56 9.59 9.59 9.60 9.60 9.65 9.65 9.77 9.77
9.88 9.92 9.92 9.96 9.99 10.19 10.20 10.26 10.26 10.27 10.27 10.32 10.32 10.36 10.36 10.40
10.40 10.41 10.41 10.50 10.51 10.72 10.73 10.74 10.82 10.83 10.86 10.86 10.87 10.87 10.88 10.88
10.89 10.89 11.03 11.05 11.27 11.27 11.29 11.69 11.70 12.04 12.04 12.06 12.07 12.19 12.19 12.20
12.20 12.31 12.31 12.32 12.32 12.67 12.67 12.75 12.75 12.76 12.76 12.76 12.76 12.93 12.93 12.96
12.96 12.96 12.96 12.97 12.97 13.06 13.25 13.47 13.58 13.60 13.83 13.96 14.04 14.42 14.42 14.44
14.44 14.45 14.45 14.48 14.48 14.65 14.66 14.86 14.86 14.87 14.87 14.91 14.91 14.92 14.92 15.02
15.03 15.11 15.11 15.23 15.23 15.24 15.24 15.67 15.69 15.81 15.81 15.85 15.85 16.04 16.05 16.20
16.20 16.38 16.38 16.56 16.56 16.60 16.60 16.71 16.71 16.73 16.75 16.75 16.75 16.76 16.77 16.78
16.84 16.90 16.90 16.91 16.91 17.02 17.02 17.04 17.04 17.06 17.08 17.10 17.10 17.11 17.11 17.18
17.19 17.21 17.80 17.80 17.81 17.81 17.85 17.85 17.87 17.87 17.87 17.87 17.89 17.90 17.90 17.90
18.01 18.01 18.08 18.38 18.38 18.47 18.48 18.67 18.67 18.88 18.88 18.89 18.89 18.93 18.95 19.02
19.02 19.03 19.03 19.03 19.03 19.13 19.19 19.19 19.26 19.26 19.28 19.28 19.35 19.35 19.42 19.42
19.60 19.77 19.77 19.79 19.79 19.85 19.88 20.00 20.03 20.03 20.36 20.36 20.38 20.39 20.64 20.64
20.66 20.66 20.83 20.84 20.86 20.89 20.89 20.90 20.90 20.91 20.91 20.95 20.98 20.98 21.02 21.02
21.03 21.03 21.07 21.07 21.21 21.21 21.21 21.21 21.22 21.22 21.32 21.40 21.40 21.40 21.41 21.42
21.43 21.43 21.43 21.45 21.45 21.51 21.52 21.52 21.54 21.54 21.56 21.56 21.59 21.60 21.60 21.64
21.64 21.64 21.66 21.66 21.67 21.68 21.84 21.84 21.84 21.84 21.90 21.90 21.91 21.91 21.92 22.08
22.09 22.11 22.11 22.12 22.12 22.15 22.15 22.16 22.16 22.18 22.18 22.33 22.33 22.34 22.34 22.46
22.53
```

A mode of angular frequency ω has the mean square amplitude σ² = (ħ/2ω) coth(ħω/2kT), in coordinates weighted by the square root of the mass. Summed over the modes, that gives each element's root mean square displacement along one axis, in pm:

| T (K) | O | As | Er |
| --- | --- | --- | --- |
| 0 | 5.2 | 3.2 | 3.1 |
| 75 | 5.4 | 3.5 | 3.8 |
| 150 | 6.0 | 4.3 | 5.0 |
| 300 | 7.4 | 5.6 | 6.9 |
| 600 | 9.9 | 7.8 | 9.6 |

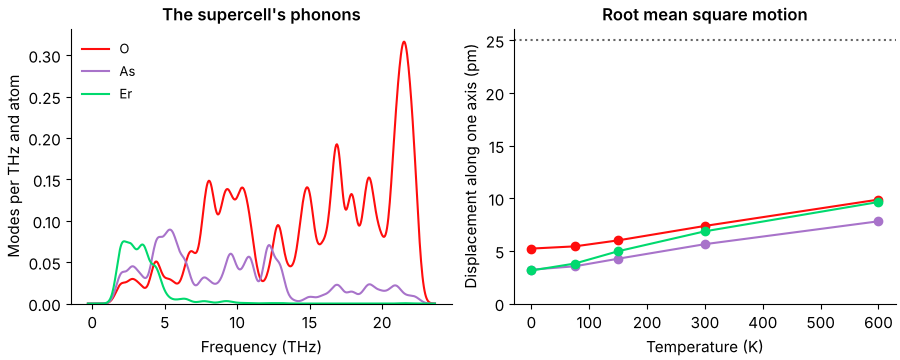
The phonons from which the supercell of 156 atoms is displaced, divided among the elements by their shares of each mode's kinetic energy (left), and each element's harmonic motion (right). Temperatures at which any element passes the dotted line aren't used.

Harmonic motion is taken as a guide only up to 25 pm, and the supercells are displaced as at 0, 300 and 600 K.

### The main supercell, of 156 atoms

At rest its 1296 electrons fill 648 bands. VASP's settings, its cycles and its levels round the gap were:

```
ENCUT = 500
EDIFF = 4.68e-05
NBANDS = 789
ISMEAR = 0
SIGMA = 0.02
METAGGA = R2SCAN
LUSE_VDW = True
BPARAM = 11.95
CPARAM = 0.0093
ISYM = -1
```

```
       N       E                     dE             d eps       ncg     rms          rms(c)
DAV:   1    -0.183702031741E+04   -0.18370E+04   -0.32375E+01  7755   0.180E+01    0.659E+00
DAV:   2    -0.183720386520E+04   -0.18355E+00   -0.33428E+00  7830   0.778E+00    0.385E+00
DAV:   3    -0.183716167803E+04    0.42187E-01   -0.55684E-01  7050   0.557E+00    0.124E+00
DAV:   4    -0.183717840263E+04   -0.16725E-01   -0.26595E-01  8400   0.188E+00    0.807E-01
DAV:   5    -0.183717482421E+04    0.35784E-02   -0.10544E-01  7680   0.182E+00    0.200E-01
DAV:   6    -0.183717440365E+04    0.42056E-03   -0.23534E-02  7425   0.139E+00    0.117E-01
DAV:   7    -0.183717577993E+04   -0.13763E-02   -0.15768E-02  8655   0.464E-01    0.552E-02
DAV:   8    -0.183717675737E+04   -0.97744E-03   -0.86451E-03  6705   0.232E-01    0.400E-02
DAV:   9    -0.183717681407E+04   -0.56698E-04   -0.32819E-04  4365   0.387E-01    0.124E-02
DAV:  10    -0.183717685594E+04   -0.41869E-04   -0.42717E-04  4470   0.827E-02    0.192E-02
DAV:  11    -0.183717690055E+04   -0.44615E-04   -0.31965E-04  5040   0.615E-02    0.107E-02
DAV:  12    -0.183717690271E+04   -0.21584E-05   -0.37424E-05  3735   0.302E-02
   1 F= -.18371769E+04 E0= -.18371769E+04  d E =-.124365E-15
```

```
 k-point     2 :       0.3333    0.3333    0.3334
  band No.  band energies     occupation
    643       1.9202      2.00000
    644       1.9203      2.00000
    645       1.9635      2.00000
    646       1.9886      2.00000
    647       2.0186      2.00000
    648       2.0419      2.00000
    649       6.3782      0.00000
    650       6.8758      0.00000
    651       6.9161      0.00000
    652       6.9162      0.00000
    653       6.9913      0.00000
    654       6.9970      0.00000
 k-point     3 :       0.0000    0.0000    0.0000
  band No.  band energies     occupation
    643       1.9302      2.00000
    644       1.9303      2.00000
    645       1.9885      2.00000
    646       1.9888      2.00000
    647       2.0185      2.00000
    648       2.0187      2.00000
    649       6.1081      0.00000
    650       6.8811      0.00000
    651       6.8812      0.00000
    652       7.0288      0.00000
    653       7.0289      0.00000
    654       7.0396      0.00000
```
The first 18 valence levels, from the gap outwards: 2.0419 2.0186 1.9886 1.9635 1.9203 1.9202 1.8813 1.8812 1.8559 1.8558 1.8524 1.8522 1.8310 1.8308 1.8251 1.8249 1.8059 1.8017

In the supercell's zone the valence edge lies at (0.333, 0.333, 0.333), and the conduction edge at Γ. The gap at rest is 6.1081 − 2.0419 = 4.0662 eV, the energy is −1837.1769 eV, and the root mean square force 0.003 eV/Å.

Vibrations mix levels that are closer than a phonon's energy, which here reaches 93 meV. So each edge is followed as the mean of a group of levels, cut off at the widest spacing that starts within 93 meV of the edge and ends beyond 35 meV. That is the mean of 4 levels within 0.078 eV for the valence edge, at 2.0032 eV, and one level for the conduction edge, at 6.1081 eV. Their separation at rest is 4.1050 eV, and its change is taken as the gap's shift.

#### Main supercell at 0 K

Pattern 1, forward: 12 cycles, energy −1830.7380 eV, root mean square force 0.865 eV/Å.

```
 k-point     2 :       0.3333    0.3333    0.3334
  band No.  band energies     occupation
    643       2.1193      2.00000
    644       2.1429      2.00000
    645       2.2678      2.00000
    646       2.2937      2.00000
    647       2.3213      2.00000
    648       2.3944      2.00000
    649       6.1516      0.00000
    650       6.4350      0.00000
    651       6.4659      0.00000
    652       6.5916      0.00000
    653       6.6296      0.00000
    654       6.7223      0.00000
 k-point     3 :       0.0000    0.0000    0.0000
  band No.  band energies     occupation
    643       2.1124      2.00000
    644       2.1414      2.00000
    645       2.2712      2.00000
    646       2.2947      2.00000
    647       2.3169      2.00000
    648       2.3917      2.00000
    649       5.9282      0.00000
    650       6.4417      0.00000
    651       6.5067      0.00000
    652       6.5946      0.00000
    653       6.6735      0.00000
    654       6.7210      0.00000
```
The first 18 valence levels, from the gap outwards: 2.3944 2.3213 2.2937 2.2678 2.1429 2.1193 2.0583 1.9929 1.9731 1.9190 1.8944 1.8754 1.8509 1.8290 1.8121 1.8004 1.7636 1.7398

Pattern 1, reversed: 12 cycles, energy −1830.5529 eV, root mean square force 0.928 eV/Å.

```
 k-point     2 :       0.3333    0.3333    0.3334
  band No.  band energies     occupation
    643       2.0743      2.00000
    644       2.1157      2.00000
    645       2.1655      2.00000
    646       2.2111      2.00000
    647       2.2560      2.00000
    648       2.3221      2.00000
    649       6.1921      0.00000
    650       6.4710      0.00000
    651       6.5830      0.00000
    652       6.6696      0.00000
    653       6.7246      0.00000
    654       6.7786      0.00000
 k-point     3 :       0.0000    0.0000    0.0000
  band No.  band energies     occupation
    643       2.0661      2.00000
    644       2.1113      2.00000
    645       2.1635      2.00000
    646       2.2082      2.00000
    647       2.2561      2.00000
    648       2.3215      2.00000
    649       5.9672      0.00000
    650       6.5128      0.00000
    651       6.5626      0.00000
    652       6.6833      0.00000
    653       6.7861      0.00000
    654       6.8061      0.00000
```
The first 18 valence levels, from the gap outwards: 2.3221 2.2560 2.2111 2.1655 2.1157 2.0743 2.0492 2.0125 1.9793 1.9136 1.8836 1.8606 1.8311 1.8092 1.7913 1.7651 1.7453 1.7120

Pattern 2, forward: 12 cycles, energy −1830.7400 eV, root mean square force 0.862 eV/Å.

```
 k-point     2 :       0.3333    0.3333    0.3334
  band No.  band energies     occupation
    643       2.0765      2.00000
    644       2.1275      2.00000
    645       2.1349      2.00000
    646       2.2032      2.00000
    647       2.2214      2.00000
    648       2.3182      2.00000
    649       6.1553      0.00000
    650       6.4237      0.00000
    651       6.5492      0.00000
    652       6.6173      0.00000
    653       6.7060      0.00000
    654       6.7713      0.00000
 k-point     3 :       0.0000    0.0000    0.0000
  band No.  band energies     occupation
    643       2.0710      2.00000
    644       2.1300      2.00000
    645       2.1318      2.00000
    646       2.2006      2.00000
    647       2.2248      2.00000
    648       2.3150      2.00000
    649       5.9298      0.00000
    650       6.4525      0.00000
    651       6.5651      0.00000
    652       6.6196      0.00000
    653       6.7199      0.00000
    654       6.8057      0.00000
```
The first 18 valence levels, from the gap outwards: 2.3182 2.2214 2.2032 2.1349 2.1275 2.0765 2.0494 2.0259 1.9713 1.9537 1.9382 1.9078 1.8490 1.8174 1.7919 1.7810 1.7508 1.7306

Pattern 2, reversed: 12 cycles, energy −1830.5767 eV, root mean square force 0.900 eV/Å.

```
 k-point     2 :       0.3333    0.3333    0.3334
  band No.  band energies     occupation
    643       2.0391      2.00000
    644       2.0901      2.00000
    645       2.1212      2.00000
    646       2.2064      2.00000
    647       2.2356      2.00000
    648       2.2833      2.00000
    649       6.2071      0.00000
    650       6.4931      0.00000
    651       6.6287      0.00000
    652       6.7091      0.00000
    653       6.7811      0.00000
    654       6.8509      0.00000
 k-point     3 :       0.0000    0.0000    0.0000
  band No.  band energies     occupation
    643       2.0362      2.00000
    644       2.0882      2.00000
    645       2.1269      2.00000
    646       2.2074      2.00000
    647       2.2335      2.00000
    648       2.2794      2.00000
    649       5.9913      0.00000
    650       6.5096      0.00000
    651       6.6558      0.00000
    652       6.7233      0.00000
    653       6.7956      0.00000
    654       6.8428      0.00000
```
The first 18 valence levels, from the gap outwards: 2.2833 2.2356 2.2064 2.1212 2.0901 2.0391 2.0206 1.9878 1.9566 1.9201 1.9065 1.8692 1.8338 1.8117 1.7857 1.7345 1.7195 1.7105

Pattern 3, forward: 12 cycles, energy −1830.6070 eV, root mean square force 0.896 eV/Å.

```
 k-point     2 :       0.3333    0.3333    0.3334
  band No.  band energies     occupation
    643       2.0784      2.00000
    644       2.1184      2.00000
    645       2.1605      2.00000
    646       2.2034      2.00000
    647       2.2307      2.00000
    648       2.2939      2.00000
    649       6.0970      0.00000
    650       6.4215      0.00000
    651       6.6505      0.00000
    652       6.7142      0.00000
    653       6.7976      0.00000
    654       6.8594      0.00000
 k-point     3 :       0.0000    0.0000    0.0000
  band No.  band energies     occupation
    643       2.0749      2.00000
    644       2.1142      2.00000
    645       2.1548      2.00000
    646       2.2006      2.00000
    647       2.2371      2.00000
    648       2.2880      2.00000
    649       5.9442      0.00000
    650       6.3486      0.00000
    651       6.6569      0.00000
    652       6.7229      0.00000
    653       6.8590      0.00000
    654       6.9147      0.00000
```
The first 18 valence levels, from the gap outwards: 2.2939 2.2307 2.2034 2.1605 2.1184 2.0784 2.0507 2.0404 1.9822 1.9708 1.9505 1.9415 1.9058 1.8774 1.8548 1.8503 1.8037 1.7181

Pattern 3, reversed: 12 cycles, energy −1830.6703 eV, root mean square force 0.882 eV/Å.

```
 k-point     2 :       0.3333    0.3333    0.3334
  band No.  band energies     occupation
    643       2.0240      2.00000
    644       2.0501      2.00000
    645       2.0592      2.00000
    646       2.0871      2.00000
    647       2.1463      2.00000
    648       2.5011      2.00000
    649       6.1794      0.00000
    650       6.5046      0.00000
    651       6.5869      0.00000
    652       6.6521      0.00000
    653       6.7191      0.00000
    654       6.7496      0.00000
 k-point     3 :       0.0000    0.0000    0.0000
  band No.  band energies     occupation
    643       2.0257      2.00000
    644       2.0445      2.00000
    645       2.0557      2.00000
    646       2.0862      2.00000
    647       2.1449      2.00000
    648       2.4999      2.00000
    649       5.9410      0.00000
    650       6.5161      0.00000
    651       6.5996      0.00000
    652       6.7076      0.00000
    653       6.7648      0.00000
    654       6.7897      0.00000
```
The first 18 valence levels, from the gap outwards: 2.5011 2.1463 2.0871 2.0592 2.0501 2.0240 1.9997 1.9877 1.9537 1.9265 1.8893 1.8803 1.8657 1.8454 1.8325 1.8195 1.7737 1.7380

| Pattern | Separation, forward (eV) | Reversed (eV) | Their mean (eV) | Less that at rest (meV) | Valence edge's shift (meV) | Conduction edge's shift (meV) |
| --- | --- | --- | --- | --- | --- | --- |
| 1 | 3.6089 | 3.7285 | 3.6687 | −436.2 | +275.8 | −160.4 |
| 2 | 3.7104 | 3.7797 | 3.7450 | −359.9 | +212.4 | −147.6 |
| 3 | 3.7221 | 3.7426 | 3.7323 | −372.6 | +207.1 | −165.5 |

The mean shift of the gap is −389.6 meV, with a standard error of 23.6 meV over the 3 patterns.

#### Main supercell at 300 K

Pattern 1, forward: 12 cycles, energy −1828.3627 eV, root mean square force 0.946 eV/Å.

```
 k-point     2 :       0.3333    0.3333    0.3334
  band No.  band energies     occupation
    643       2.1713      2.00000
    644       2.2049      2.00000
    645       2.3410      2.00000
    646       2.3830      2.00000
    647       2.4396      2.00000
    648       2.4827      2.00000
    649       6.0874      0.00000
    650       6.3441      0.00000
    651       6.4033      0.00000
    652       6.5469      0.00000
    653       6.5796      0.00000
    654       6.6603      0.00000
 k-point     3 :       0.0000    0.0000    0.0000
  band No.  band energies     occupation
    643       2.1679      2.00000
    644       2.2031      2.00000
    645       2.3425      2.00000
    646       2.3837      2.00000
    647       2.4370      2.00000
    648       2.4801      2.00000
    649       5.8718      0.00000
    650       6.3556      0.00000
    651       6.4517      0.00000
    652       6.5544      0.00000
    653       6.6073      0.00000
    654       6.6492      0.00000
```
The first 18 valence levels, from the gap outwards: 2.4827 2.4396 2.3830 2.3410 2.2049 2.1713 2.0561 2.0205 1.9874 1.9579 1.9293 1.9062 1.8784 1.8745 1.8481 1.8200 1.8091 1.7725

Pattern 1, reversed: 12 cycles, energy −1828.2124 eV, root mean square force 1.009 eV/Å.

```
 k-point     2 :       0.3333    0.3333    0.3334
  band No.  band energies     occupation
    643       2.1319      2.00000
    644       2.1502      2.00000
    645       2.1996      2.00000
    646       2.2757      2.00000
    647       2.2993      2.00000
    648       2.4094      2.00000
    649       6.1264      0.00000
    650       6.3871      0.00000
    651       6.5356      0.00000
    652       6.6375      0.00000
    653       6.6866      0.00000
    654       6.7354      0.00000
 k-point     3 :       0.0000    0.0000    0.0000
  band No.  band energies     occupation
    643       2.1225      2.00000
    644       2.1501      2.00000
    645       2.1965      2.00000
    646       2.2751      2.00000
    647       2.2964      2.00000
    648       2.4095      2.00000
    649       5.9106      0.00000
    650       6.4147      0.00000
    651       6.5206      0.00000
    652       6.6597      0.00000
    653       6.7511      0.00000
    654       6.7622      0.00000
```
The first 18 valence levels, from the gap outwards: 2.4094 2.2993 2.2757 2.1996 2.1502 2.1319 2.0785 2.0216 1.9978 1.9585 1.9227 1.9078 1.8811 1.8502 1.8143 1.7841 1.7629 1.7433

Pattern 2, forward: 12 cycles, energy −1828.4573 eV, root mean square force 0.937 eV/Å.

```
 k-point     2 :       0.3333    0.3333    0.3334
  band No.  band energies     occupation
    643       2.1143      2.00000
    644       2.1461      2.00000
    645       2.1647      2.00000
    646       2.2168      2.00000
    647       2.2297      2.00000
    648       2.3457      2.00000
    649       6.1044      0.00000
    650       6.3690      0.00000
    651       6.4828      0.00000
    652       6.5698      0.00000
    653       6.6831      0.00000
    654       6.7622      0.00000
 k-point     3 :       0.0000    0.0000    0.0000
  band No.  band energies     occupation
    643       2.1060      2.00000
    644       2.1504      2.00000
    645       2.1634      2.00000
    646       2.2167      2.00000
    647       2.2308      2.00000
    648       2.3437      2.00000
    649       5.8849      0.00000
    650       6.4029      0.00000
    651       6.4959      0.00000
    652       6.5687      0.00000
    653       6.7087      0.00000
    654       6.7609      0.00000
```
The first 18 valence levels, from the gap outwards: 2.3457 2.2297 2.2168 2.1647 2.1461 2.1143 2.1033 2.0715 2.0236 1.9779 1.9359 1.9170 1.9037 1.8551 1.8395 1.8049 1.7837 1.7749

Pattern 2, reversed: 12 cycles, energy −1828.1377 eV, root mean square force 0.991 eV/Å.

```
 k-point     2 :       0.3333    0.3333    0.3334
  band No.  band energies     occupation
    643       2.0654      2.00000
    644       2.0911      2.00000
    645       2.1753      2.00000
    646       2.2667      2.00000
    647       2.2921      2.00000
    648       2.3127      2.00000
    649       6.1474      0.00000
    650       6.4236      0.00000
    651       6.6133      0.00000
    652       6.6772      0.00000
    653       6.7640      0.00000
    654       6.8108      0.00000
 k-point     3 :       0.0000    0.0000    0.0000
  band No.  band energies     occupation
    643       2.0634      2.00000
    644       2.0918      2.00000
    645       2.1804      2.00000
    646       2.2649      2.00000
    647       2.2908      2.00000
    648       2.3099      2.00000
    649       5.9434      0.00000
    650       6.4361      0.00000
    651       6.6347      0.00000
    652       6.7053      0.00000
    653       6.7671      0.00000
    654       6.7969      0.00000
```
The first 18 valence levels, from the gap outwards: 2.3127 2.2921 2.2667 2.1753 2.0911 2.0654 2.0591 2.0307 2.0068 1.9345 1.9090 1.8729 1.8510 1.8293 1.8189 1.7876 1.7609 1.7533

Pattern 3, forward: 12 cycles, energy −1828.2870 eV, root mean square force 0.970 eV/Å.

```
 k-point     2 :       0.3333    0.3333    0.3334
  band No.  band energies     occupation
    643       2.1180      2.00000
    644       2.1337      2.00000
    645       2.2020      2.00000
    646       2.2475      2.00000
    647       2.2768      2.00000
    648       2.3430      2.00000
    649       6.0008      0.00000
    650       6.3650      0.00000
    651       6.5947      0.00000
    652       6.6525      0.00000
    653       6.7636      0.00000
    654       6.8228      0.00000
 k-point     3 :       0.0000    0.0000    0.0000
  band No.  band energies     occupation
    643       2.1004      2.00000
    644       2.1269      2.00000
    645       2.1972      2.00000
    646       2.2444      2.00000
    647       2.2809      2.00000
    648       2.3386      2.00000
    649       5.8693      0.00000
    650       6.2813      0.00000
    651       6.5933      0.00000
    652       6.6645      0.00000
    653       6.8271      0.00000
    654       6.8666      0.00000
```
The first 18 valence levels, from the gap outwards: 2.3430 2.2768 2.2475 2.2020 2.1337 2.1180 2.0840 2.0463 2.0119 1.9991 1.9564 1.9357 1.9133 1.8877 1.8757 1.8568 1.8067 1.7643

Pattern 3, reversed: 12 cycles, energy −1828.2610 eV, root mean square force 0.965 eV/Å.

```
 k-point     2 :       0.3333    0.3333    0.3334
  band No.  band energies     occupation
    643       2.0471      2.00000
    644       2.0701      2.00000
    645       2.1038      2.00000
    646       2.1309      2.00000
    647       2.2177      2.00000
    648       2.5736      2.00000
    649       6.1250      0.00000
    650       6.4618      0.00000
    651       6.5294      0.00000
    652       6.6063      0.00000
    653       6.6794      0.00000
    654       6.7208      0.00000
 k-point     3 :       0.0000    0.0000    0.0000
  band No.  band energies     occupation
    643       2.0579      2.00000
    644       2.0650      2.00000
    645       2.1015      2.00000
    646       2.1274      2.00000
    647       2.2168      2.00000
    648       2.5725      2.00000
    649       5.8910      0.00000
    650       6.4881      0.00000
    651       6.5485      0.00000
    652       6.6490      0.00000
    653       6.7262      0.00000
    654       6.7508      0.00000
```
The first 18 valence levels, from the gap outwards: 2.5736 2.2177 2.1309 2.1038 2.0701 2.0471 2.0360 2.0030 1.9905 1.9450 1.9178 1.8953 1.8902 1.8641 1.8515 1.8385 1.8135 1.7881

| Pattern | Separation, forward (eV) | Reversed (eV) | Their mean (eV) | Less that at rest (meV) | Valence edge's shift (meV) | Conduction edge's shift (meV) |
| --- | --- | --- | --- | --- | --- | --- |
| 1 | 3.4602 | 3.6146 | 3.5374 | −567.5 | +350.6 | −216.9 |
| 2 | 3.6457 | 3.6817 | 3.6637 | −441.3 | +247.3 | −194.0 |
| 3 | 3.6020 | 3.6345 | 3.6182 | −486.7 | +258.8 | −227.9 |

The mean shift of the gap is −498.5 meV, with a standard error of 36.9 meV over the 3 patterns.

#### Main supercell at 600 K

Pattern 1, forward: 12 cycles, energy −1823.0389 eV, root mean square force 1.167 eV/Å.

```
 k-point     2 :       0.3333    0.3333    0.3334
  band No.  band energies     occupation
    643       2.2567      2.00000
    644       2.2985      2.00000
    645       2.4610      2.00000
    646       2.5172      2.00000
    647       2.6133      2.00000
    648       2.6328      2.00000
    649       5.9459      0.00000
    650       6.1686      0.00000
    651       6.2518      0.00000
    652       6.3938      0.00000
    653       6.4538      0.00000
    654       6.4980      0.00000
 k-point     3 :       0.0000    0.0000    0.0000
  band No.  band energies     occupation
    643       2.2554      2.00000
    644       2.2961      2.00000
    645       2.4598      2.00000
    646       2.5195      2.00000
    647       2.6101      2.00000
    648       2.6322      2.00000
    649       5.7500      0.00000
    650       6.1791      0.00000
    651       6.3047      0.00000
    652       6.4243      0.00000
    653       6.4426      0.00000
    654       6.4803      0.00000
```
The first 18 valence levels, from the gap outwards: 2.6328 2.6133 2.5172 2.4610 2.2985 2.2567 2.1681 2.1266 2.0816 2.0379 2.0092 1.9884 1.9680 1.9251 1.9194 1.8909 1.8748 1.8523

Pattern 1, reversed: 12 cycles, energy −1822.8297 eV, root mean square force 1.252 eV/Å.

```
 k-point     2 :       0.3333    0.3333    0.3334
  band No.  band energies     occupation
    643       2.2243      2.00000
    644       2.2330      2.00000
    645       2.2725      2.00000
    646       2.3842      2.00000
    647       2.4042      2.00000
    648       2.5758      2.00000
    649       5.9694      0.00000
    650       6.2079      0.00000
    651       6.4109      0.00000
    652       6.5194      0.00000
    653       6.5862      0.00000
    654       6.6279      0.00000
 k-point     3 :       0.0000    0.0000    0.0000
  band No.  band energies     occupation
    643       2.2159      2.00000
    644       2.2361      2.00000
    645       2.2686      2.00000
    646       2.3825      2.00000
    647       2.4019      2.00000
    648       2.5761      2.00000
    649       5.7881      0.00000
    650       6.2036      0.00000
    651       6.3993      0.00000
    652       6.5447      0.00000
    653       6.6377      0.00000
    654       6.6546      0.00000
```
The first 18 valence levels, from the gap outwards: 2.5758 2.4042 2.3842 2.2725 2.2330 2.2243 2.1566 2.0898 2.0608 2.0458 2.0039 1.9815 1.9522 1.9200 1.8863 1.8611 1.8375 1.8198

Pattern 2, forward: 12 cycles, energy −1823.2924 eV, root mean square force 1.155 eV/Å.

```
 k-point     2 :       0.3333    0.3333    0.3334
  band No.  band energies     occupation
    643       2.1944      2.00000
    644       2.2125      2.00000
    645       2.2454      2.00000
    646       2.2853      2.00000
    647       2.3451      2.00000
    648       2.4300      2.00000
    649       5.9730      0.00000
    650       6.2028      0.00000
    651       6.3316      0.00000
    652       6.4437      0.00000
    653       6.5888      0.00000
    654       6.6684      0.00000
 k-point     3 :       0.0000    0.0000    0.0000
  band No.  band energies     occupation
    643       2.1845      2.00000
    644       2.2112      2.00000
    645       2.2538      2.00000
    646       2.2845      2.00000
    647       2.3445      2.00000
    648       2.4292      2.00000
    649       5.7761      0.00000
    650       6.2331      0.00000
    651       6.3418      0.00000
    652       6.4358      0.00000
    653       6.6209      0.00000
    654       6.6500      0.00000
```
The first 18 valence levels, from the gap outwards: 2.4300 2.3451 2.2853 2.2454 2.2125 2.1944 2.1799 2.1448 2.1138 2.0930 2.0281 2.0025 1.9898 1.9825 1.9349 1.8831 1.8621 1.8453

Pattern 2, reversed: 12 cycles, energy −1822.5890 eV, root mean square force 1.245 eV/Å.

```
 k-point     2 :       0.3333    0.3333    0.3334
  band No.  band energies     occupation
    643       2.1458      2.00000
    644       2.1513      2.00000
    645       2.2757      2.00000
    646       2.3286      2.00000
    647       2.4048      2.00000
    648       2.4269      2.00000
    649       6.0112      0.00000
    650       6.2847      0.00000
    651       6.5069      0.00000
    652       6.5765      0.00000
    653       6.6792      0.00000
    654       6.7072      0.00000
 k-point     3 :       0.0000    0.0000    0.0000
  band No.  band energies     occupation
    643       2.1469      2.00000
    644       2.1521      2.00000
    645       2.2809      2.00000
    646       2.3244      2.00000
    647       2.4047      2.00000
    648       2.4246      2.00000
    649       5.8379      0.00000
    650       6.2795      0.00000
    651       6.5154      0.00000
    652       6.6240      0.00000
    653       6.6655      0.00000
    654       6.6889      0.00000
```
The first 18 valence levels, from the gap outwards: 2.4269 2.4048 2.3286 2.2757 2.1513 2.1458 2.1352 2.1149 2.1033 2.0255 1.9568 1.9482 1.9372 1.8871 1.8704 1.8537 1.8465 1.8279

Pattern 3, forward: 12 cycles, energy −1822.9868 eV, root mean square force 1.192 eV/Å.

```
 k-point     2 :       0.3333    0.3333    0.3334
  band No.  band energies     occupation
    643       2.1907      2.00000
    644       2.2042      2.00000
    645       2.2910      2.00000
    646       2.3262      2.00000
    647       2.3896      2.00000
    648       2.4556      2.00000
    649       5.7910      0.00000
    650       6.2315      0.00000
    651       6.4511      0.00000
    652       6.5318      0.00000
    653       6.6740      0.00000
    654       6.7260      0.00000
 k-point     3 :       0.0000    0.0000    0.0000
  band No.  band energies     occupation
    643       2.1745      2.00000
    644       2.1959      2.00000
    645       2.2869      2.00000
    646       2.3239      2.00000
    647       2.3907      2.00000
    648       2.4528      2.00000
    649       5.7015      0.00000
    650       6.1295      0.00000
    651       6.4402      0.00000
    652       6.5378      0.00000
    653       6.7237      0.00000
    654       6.7759      0.00000
```
The first 18 valence levels, from the gap outwards: 2.4556 2.3896 2.3262 2.2910 2.2042 2.1907 2.1575 2.0874 2.0722 2.0553 2.0177 1.9846 1.9610 1.9384 1.9046 1.8941 1.8717 1.8377

Pattern 3, reversed: 12 cycles, energy −1822.8571 eV, root mean square force 1.195 eV/Å.

```
 k-point     2 :       0.3333    0.3333    0.3334
  band No.  band energies     occupation
    643       2.1504      2.00000
    644       2.1716      2.00000
    645       2.2075      2.00000
    646       2.2255      2.00000
    647       2.3490      2.00000
    648       2.7285      2.00000
    649       6.0034      0.00000
    650       6.3034      0.00000
    651       6.3838      0.00000
    652       6.4725      0.00000
    653       6.5644      0.00000
    654       6.6247      0.00000
 k-point     3 :       0.0000    0.0000    0.0000
  band No.  band energies     occupation
    643       2.1513      2.00000
    644       2.1703      2.00000
    645       2.2086      2.00000
    646       2.2204      2.00000
    647       2.3484      2.00000
    648       2.7277      2.00000
    649       5.7827      0.00000
    650       6.3376      0.00000
    651       6.4050      0.00000
    652       6.5134      0.00000
    653       6.5824      0.00000
    654       6.6463      0.00000
```
The first 18 valence levels, from the gap outwards: 2.7285 2.3490 2.2255 2.2075 2.1716 2.1504 2.1242 2.0681 2.0610 2.0542 2.0004 1.9849 1.9439 1.9338 1.9046 1.8902 1.8658 1.8403

| Pattern | Separation, forward (eV) | Reversed (eV) | Their mean (eV) | Less that at rest (meV) | Valence edge's shift (meV) | Conduction edge's shift (meV) |
| --- | --- | --- | --- | --- | --- | --- |
| 1 | 3.1939 | 3.3789 | 3.2864 | −818.5 | +479.5 | −339.1 |
| 2 | 3.4496 | 3.4789 | 3.4643 | −640.7 | +339.6 | −301.1 |
| 3 | 3.3359 | 3.4051 | 3.3705 | −734.5 | +368.5 | −366.0 |

The mean shift of the gap is −731.2 meV, with a standard error of 51.4 meV over the 3 patterns.

### The small supercell, of 78 atoms

At rest its 648 electrons fill 324 bands. VASP's settings, its cycles and its levels round the gap were:

```
ENCUT = 500
EDIFF = 2.34e-05
NBANDS = 395
ISMEAR = 0
SIGMA = 0.02
METAGGA = R2SCAN
LUSE_VDW = True
BPARAM = 11.95
CPARAM = 0.0093
ISYM = -1
```

```
       N       E                     dE             d eps       ncg     rms          rms(c)
DAV:   1    -0.918451031625E+03   -0.91845E+03   -0.16068E+01  3920   0.215E+01    0.460E+00
DAV:   2    -0.918570450033E+03   -0.11942E+00   -0.21084E+00  4010   0.851E+00    0.281E+00
DAV:   3    -0.918557457302E+03    0.12993E-01   -0.36053E-01  3850   0.563E+00    0.831E-01
DAV:   4    -0.918563556002E+03   -0.60987E-02   -0.13521E-01  3780   0.278E+00    0.526E-01
DAV:   5    -0.918565703436E+03   -0.21474E-02   -0.73265E-02  3860   0.288E+00    0.127E-01
DAV:   6    -0.918566634785E+03   -0.93135E-03   -0.23642E-02  3720   0.166E+00    0.992E-02
DAV:   7    -0.918570021206E+03   -0.33864E-02   -0.35574E-02  4220   0.652E-01    0.574E-02
DAV:   8    -0.918570561175E+03   -0.53997E-03   -0.51250E-03  3610   0.314E-01    0.467E-02
DAV:   9    -0.918570564526E+03   -0.33509E-05   -0.25489E-04  2320   0.377E-01    0.295E-02
DAV:  10    -0.918570630714E+03   -0.66189E-04   -0.15753E-04  2620   0.453E-01    0.125E-02
DAV:  11    -0.918570657933E+03   -0.27219E-04   -0.30052E-04  2780   0.115E-01    0.157E-02
DAV:  12    -0.918570675956E+03   -0.18023E-04   -0.17435E-04  2390   0.654E-02
   1 F= -.91857068E+03 E0= -.91857068E+03  d E =-.757126E-63
```

```
 k-point     2 :       0.3333    0.3333    0.3334
  band No.  band energies     occupation
    319       1.8549      2.00000
    320       1.8551      2.00000
    321       1.9192      2.00000
    322       1.9194      2.00000
    323       1.9879      2.00000
    324       2.0413      2.00000
    325       6.8753      0.00000
    326       6.9965      0.00000
    327       7.0284      0.00000
    328       7.0779      0.00000
    329       7.0780      0.00000
    330       7.1739      0.00000
 k-point     3 :       0.0000    0.0000    0.0000
  band No.  band energies     occupation
    319       1.8549      2.00000
    320       1.8550      2.00000
    321       1.8550      2.00000
    322       1.8551      2.00000
    323       1.9879      2.00000
    324       1.9879      2.00000
    325       6.1074      0.00000
    326       6.8807      0.00000
    327       6.8807      0.00000
    328       7.0283      0.00000
    329       7.0283      0.00000
    330       7.2523      0.00000
```
The first 9 valence levels, from the gap outwards: 2.0413 1.9879 1.9194 1.9192 1.8551 1.8549 1.8243 1.8241 1.8014

In the supercell's zone the valence edge lies at (0.333, 0.333, 0.333), and the conduction edge at Γ. The gap at rest is 6.1074 − 2.0413 = 4.0661 eV, the energy is −918.5707 eV, and the root mean square force 0.004 eV/Å.

Vibrations mix levels that are closer than a phonon's energy, which here reaches 93 meV. So each edge is followed as the mean of a group of levels, cut off at the widest spacing that starts within 93 meV of the edge and ends beyond 35 meV. That is the mean of 2 levels within 0.053 eV for the valence edge, at 2.0146 eV, and one level for the conduction edge, at 6.1074 eV. Their separation at rest is 4.0928 eV, and its change is taken as the gap's shift.

#### Small supercell at 300 K

Pattern 1, forward: 12 cycles, energy −914.2254 eV, root mean square force 0.950 eV/Å.

```
 k-point     2 :       0.3333    0.3333    0.3334
  band No.  band energies     occupation
    319       1.9920      2.00000
    320       2.0574      2.00000
    321       2.0919      2.00000
    322       2.1860      2.00000
    323       2.3441      2.00000
    324       2.4588      2.00000
    325       6.5342      0.00000
    326       6.7035      0.00000
    327       6.7788      0.00000
    328       6.8482      0.00000
    329       6.9405      0.00000
    330       6.9791      0.00000
 k-point     3 :       0.0000    0.0000    0.0000
  band No.  band energies     occupation
    319       1.9719      2.00000
    320       2.0357      2.00000
    321       2.0892      2.00000
    322       2.1758      2.00000
    323       2.3334      2.00000
    324       2.4495      2.00000
    325       5.9239      0.00000
    326       6.5932      0.00000
    327       6.7420      0.00000
    328       6.7893      0.00000
    329       6.9115      0.00000
    330       6.9329      0.00000
```
The first 9 valence levels, from the gap outwards: 2.4588 2.3441 2.1860 2.0919 2.0574 1.9920 1.9542 1.9139 1.8220

Pattern 1, reversed: 12 cycles, energy −914.1484 eV, root mean square force 1.005 eV/Å.

```
 k-point     2 :       0.3333    0.3333    0.3334
  band No.  band energies     occupation
    319       1.8501      2.00000
    320       1.9527      2.00000
    321       1.9799      2.00000
    322       2.0567      2.00000
    323       2.1216      2.00000
    324       2.4496      2.00000
    325       6.5113      0.00000
    326       6.7441      0.00000
    327       6.8910      0.00000
    328       6.9862      0.00000
    329       7.0587      0.00000
    330       7.1303      0.00000
 k-point     3 :       0.0000    0.0000    0.0000
  band No.  band energies     occupation
    319       1.8491      2.00000
    320       1.9447      2.00000
    321       1.9825      2.00000
    322       2.0317      2.00000
    323       2.1059      2.00000
    324       2.4399      2.00000
    325       5.9734      0.00000
    326       6.6501      0.00000
    327       6.7676      0.00000
    328       6.9234      0.00000
    329       6.9751      0.00000
    330       7.0718      0.00000
```
The first 9 valence levels, from the gap outwards: 2.4496 2.1216 2.0567 1.9799 1.9527 1.8501 1.8281 1.7734 1.7565

Pattern 2, forward: 12 cycles, energy −914.2835 eV, root mean square force 0.891 eV/Å.

```
 k-point     2 :       0.3333    0.3333    0.3334
  band No.  band energies     occupation
    319       1.9114      2.00000
    320       1.9359      2.00000
    321       2.0462      2.00000
    322       2.1007      2.00000
    323       2.2400      2.00000
    324       2.3907      2.00000
    325       6.4047      0.00000
    326       6.6420      0.00000
    327       6.6740      0.00000
    328       6.7715      0.00000
    329       6.8935      0.00000
    330       6.9703      0.00000
 k-point     3 :       0.0000    0.0000    0.0000
  band No.  band energies     occupation
    319       1.8532      2.00000
    320       1.9125      2.00000
    321       2.0464      2.00000
    322       2.1074      2.00000
    323       2.2175      2.00000
    324       2.3680      2.00000
    325       5.8736      0.00000
    326       6.5267      0.00000
    327       6.6459      0.00000
    328       6.7082      0.00000
    329       6.8434      0.00000
    330       6.9631      0.00000
```
The first 9 valence levels, from the gap outwards: 2.3907 2.2400 2.1007 2.0462 1.9359 1.9114 1.8324 1.7931 1.7702

Pattern 2, reversed: 12 cycles, energy −914.0211 eV, root mean square force 1.026 eV/Å.

```
 k-point     2 :       0.3333    0.3333    0.3334
  band No.  band energies     occupation
    319       2.0018      2.00000
    320       2.0700      2.00000
    321       2.0901      2.00000
    322       2.1793      2.00000
    323       2.2683      2.00000
    324       2.3916      2.00000
    325       6.5073      0.00000
    326       6.6239      0.00000
    327       6.7291      0.00000
    328       6.8822      0.00000
    329       6.9842      0.00000
    330       7.1194      0.00000
 k-point     3 :       0.0000    0.0000    0.0000
  band No.  band energies     occupation
    319       1.9981      2.00000
    320       2.0556      2.00000
    321       2.0692      2.00000
    322       2.1684      2.00000
    323       2.2401      2.00000
    324       2.3790      2.00000
    325       5.9707      0.00000
    326       6.5528      0.00000
    327       6.6024      0.00000
    328       6.8124      0.00000
    329       6.9047      0.00000
    330       7.0956      0.00000
```
The first 9 valence levels, from the gap outwards: 2.3916 2.2683 2.1793 2.0901 2.0700 2.0018 1.9384 1.8537 1.8232

| Pattern | Separation, forward (eV) | Reversed (eV) | Their mean (eV) | Less that at rest (meV) | Valence edge's shift (meV) | Conduction edge's shift (meV) |
| --- | --- | --- | --- | --- | --- | --- |
| 1 | 3.5224 | 3.6878 | 3.6051 | −487.7 | +328.9 | −158.8 |
| 2 | 3.5582 | 3.6407 | 3.5995 | −493.3 | +308.1 | −185.2 |

The mean shift of the gap is −490.5 meV, with a standard error of 2.8 meV over the 2 patterns.

### Wider groups of levels

Displacements also make the edge's levels repel those a little further out. That narrows the gap in the real crystal too, but a supercell holds only a few of those levels, and one that happens to lie close can push far too hard. In a flat band the outermost level is also just that of the site which the displacements favour most. The mean of a wider group, cut off at the widest spacing between 0.15 and 0.35 eV from the edge, has none of these effects among its own levels, real or not, though it keeps those with deeper ones, and may take in other bands that move differently. Its difference from the edge's own shift is counted as an error. In the main supercell the wide groups have 18 and 1 of the valence and conduction levels, whose means lie 4.2219 eV apart at rest. In the small supercell the wide groups have 9 and 1 of the valence and conduction levels, whose means lie 4.2154 eV apart at rest.

| Supercell | T (K) | Pattern | Separation, forward (eV) | Reversed (eV) | Their mean less that at rest (meV) |
| --- | --- | --- | --- | --- | --- |
| Main | 0 | 1 | 3.9255 | 3.9951 | −261.6 |
| Main | 0 | 2 | 3.9493 | 4.0340 | −230.3 |
| Main | 0 | 3 | 3.9425 | 3.9755 | −263.0 |
| Main | 300 | 1 | 3.8228 | 3.9001 | −360.5 |
| Main | 300 | 2 | 3.8733 | 3.9535 | −308.5 |
| Main | 300 | 3 | 3.8438 | 3.8923 | −353.9 |
| Main | 600 | 1 | 3.6043 | 3.6931 | −573.2 |
| Main | 600 | 2 | 3.6776 | 3.7690 | −498.6 |
| Main | 600 | 3 | 3.6104 | 3.6992 | −567.1 |
| Small | 300 | 1 | 3.8328 | 3.9991 | −299.5 |
| Small | 300 | 2 | 3.8713 | 3.9022 | −328.7 |

### The amplitudes against DFT's forces

The displaced supercells also test the amplitudes. DFT's forces F do the work W = −F·u against the displacements u, which for harmonic motion is twice the energy E above rest. So 2E − W/2 is the quadratic part of DFT's energy, which should equal the potential's harmonic energy, and W/2 − E is the quartic part.

| T (K) | Pattern | Potential's harmonic energy (eV) | E, mean of the pair (eV) | W, mean of the pair (eV) | Quadratic part (eV) | Quartic part (eV) |
| --- | --- | --- | --- | --- | --- | --- |
| 0 | 1 | 6.154 | 6.531 | 13.109 | 6.508 | 0.023 |
| 0 | 2 | 6.154 | 6.519 | 13.118 | 6.478 | 0.041 |
| 0 | 3 | 6.154 | 6.538 | 13.121 | 6.516 | 0.022 |
| 300 | 1 | 8.332 | 8.889 | 17.838 | 8.860 | 0.030 |
| 300 | 2 | 8.332 | 8.879 | 17.869 | 8.824 | 0.055 |
| 300 | 3 | 8.332 | 8.903 | 17.852 | 8.880 | 0.023 |
| 600 | 1 | 13.290 | 14.243 | 28.637 | 14.167 | 0.076 |
| 600 | 2 | 13.290 | 14.236 | 28.720 | 14.113 | 0.124 |
| 600 | 3 | 13.290 | 14.255 | 28.616 | 14.202 | 0.053 |

The mean work over twice the potential's mean harmonic energy is r = 1.066 at 0 K, r = 1.071 at 300 K and r = 1.078 at 600 K. A ratio above 1, from either part, means that DFT's own amplitudes would be smaller. Their squares, and with them the shift, go as 1/√r at 0 K and nearer to 1/r when warm.

### Polar waves longer than the supercell

A periodic supercell holds no wave longer than itself, and so misses the long-range field of those longitudinal optical phonons, which binds a free electron and a free hole. That part is added by Fröhlich's model, to lowest order, over a sphere of wave vectors with the volume of the supercell's zone. Its radius is q = (6π²/1766)^(1/3) = 0.3225 Å⁻¹. A phonon of energy ħω and strength s moves an edge of mass m into the gap by s (e²k/π) [(n + 1) arctan(q/k) + (n/2) ln|(q − k)/(q + k)|], where k = √(2mω/ħ), n is its Bose occupation and e² = 14.400 eV Å. The second term, for absorption, works against the first, so this part need not grow on warming. Its singularity at q = k is rounded off over a tenth of k.

The phonons and strengths are the poles of the inverse of the direction-averaged permittivity, from this structure's Born charges, modes at Γ and electronic permittivity, ε∞ = 3.555. Those three are taken from the calculation of the permittivity and Born charges, by perturbation theory and finite displacements. The strengths add up to 0.1944, which is 1/ε∞ less the inverse of the static permittivity. The bands' curvatures are second differences of VASP's r²SCAN levels in the relaxed structure, at each edge and 0.05 Å⁻¹ to either side of it:

| Inverse mass (1/mₑ) | Along x | Along y | Along z |
| --- | --- | --- | --- |
| Holes | 0.184 | 0.178 | 0.189 |
| Electrons | 2.394 | 2.394 | 1.732 |

The masses are the inverses of these. The formula is averaged over 400 directions d, along each of which the inverse mass is the sum of d²/m over x, y and z.

| Phonon (meV) | Strength s | Hole at 0 K (meV) | Electron at 0 K (meV) | Hole at 300 K (meV) | Electron at 300 K (meV) | Hole at 600 K (meV) | Electron at 600 K (meV) |
| --- | --- | --- | --- | --- | --- | --- | --- |
| 15.25 | 0.0077 | 5.9 | 2.2 | 10.1 | 4.6 | 15.7 | 7.9 |
| 20.86 | 0.0181 | 15.4 | 5.9 | 21.0 | 10.1 | 29.4 | 16.5 |
| 31.04 | 0.0001 | 0.1 | 0.0 | 0.1 | 0.1 | 0.1 | 0.1 |
| 33.11 | 0.0011 | 1.0 | 0.4 | 1.1 | 0.6 | 1.2 | 0.8 |
| 40.77 | 0.0023 | 2.4 | 1.0 | 2.4 | 1.2 | 2.4 | 1.7 |
| 41.60 | 0.0004 | 0.4 | 0.2 | 0.4 | 0.2 | 0.4 | 0.3 |
| 46.94 | 0.0018 | 1.9 | 0.8 | 1.8 | 1.0 | 1.6 | 1.3 |
| 49.16 | 0.0179 | 19.2 | 8.5 | 18.3 | 9.7 | 16.0 | 12.8 |
| 50.34 | 0.0018 | 2.0 | 0.9 | 1.9 | 1.0 | 1.6 | 1.3 |
| 57.49 | 0.0006 | 0.6 | 0.3 | 0.6 | 0.3 | 0.5 | 0.4 |
| 70.56 | 0.0034 | 3.9 | 1.9 | 3.7 | 2.0 | 2.7 | 2.4 |
| 70.96 | 0.0154 | 17.8 | 8.5 | 16.8 | 8.9 | 12.5 | 10.7 |
| 83.74 | 0.0043 | 5.2 | 2.5 | 5.0 | 2.6 | 4.1 | 3.0 |
| 88.82 | 0.0053 | 6.4 | 3.2 | 6.2 | 3.3 | 5.3 | 3.7 |
| 96.12 | 0.1033 | 125.6 | 63.8 | 123.5 | 65.0 | 109.4 | 72.3 |
| 96.94 | 0.0107 | 13.1 | 6.7 | 12.9 | 6.8 | 11.4 | 7.5 |
| Sum | 0.1944 | 221.1 | 106.8 | 225.8 | 117.3 | 214.5 | 142.8 |

Both edges move into the gap, so its shift is minus their sum. A band isn't parabolic over the whole sphere, so the sum is repeated with every mass halved and doubled, and the larger change is its error bar.

| T (K) | Shift of the gap (meV) | With the masses halved | Doubled | Error bar |
| --- | --- | --- | --- | --- |
| 0 | −327.9 | −270.9 | −383.4 | 57.0 |
| 300 | −343.1 | −291.2 | −391.4 | 52.0 |
| 600 | −357.3 | −327.4 | −401.3 | 44.1 |

Fröhlich's coupling constant, the sum of s e²k/2ħω averaged over directions, is 6.70 for holes and 1.95 for electrons with these masses. The carriers' calculation uses its own bands' thermally averaged masses and one effective phonon, so its constants differ.

### Thermal expansion

The supercells keep the static lattice. In the calculation of compression and biaxial strain, VASP's relaxations under pressure changed this polymorph's gap by dE/d ln V = −6.47 eV. The calculation of thermal expansion and heat capacity works to first order in the phonons' Grüneisen tensors, in the structure search's learned potential, which isn't PET-MAD. It gave the volume's expansion coefficient, in 10⁻⁶/K, as 2.9 at 100 K, 7.6 at 200 K, 11.1 at 300 K, 13.3 at 400 K and 15.4 at 600 K. That is joined by straight lines from zero at 0 K and integrated. This leaves out the expansion by zero-point motion, and takes the cell to swell in the shape in which it shrinks under pressure.

| T (K) | ΔV/V | Shift of the gap (meV) |
| --- | --- | --- |
| 300 | 0.00160 | −6.47 eV × 0.00160 = −10.4 |
| 600 | 0.00569 | −6.47 eV × 0.00569 = −36.9 |

### Error bars and the sum

The sampling error is the standard error over the patterns. The error from the choice of levels is the difference from the wide groups' mean shifts, of −251.6 meV at 0 K, −340.9 meV at 300 K and −546.3 meV at 600 K. The error from the size is the difference between the two supercells' wide groups at 300 K, |−340.9 − (−314.1)| = 26.8 meV, or that difference's standard error of 21.9 meV if it is more. It includes the smaller supercell's sampling noise and its coarser sum over the electrons' wave vectors, and tests no direction in which the two are equally long. At another temperature it is multiplied by the ratio of the wide groups' shifts, capped at 2. The error from the amplitudes is the shift times |1/√r − 1| at 0 K, and times |1/r − 1| above.

| T (K) | Sampling (meV) | Choice of levels (meV) | Supercell's size, by the wider groups (meV) | Amplitudes (meV) | In quadrature (meV) | DFT's restoring work over the harmonic one |
| --- | --- | --- | --- | --- | --- | --- |
| 0 | 23.6 | 138.0 | 19.8 | 12.2 | 141.9 | 1.07 |
| 300 | 36.9 | 157.6 | 26.8 | 33.2 | 167.4 | 1.07 |
| 600 | 51.4 | 184.9 | 43.0 | 53.0 | 203.7 | 1.08 |

The parts add up as follows, and their bars in quadrature.

| T (K) | In the supercell (meV) | By longer polar waves (meV) | By expansion (meV) | In all (meV) |
| --- | --- | --- | --- | --- |
| 0 | −390 ± 142 | −328 ± 57 | 0 | −718 ± 153 |
| 300 | −499 ± 167 | −343 ± 52 | −10 | −852 ± 175 |
| 600 | −731 ± 204 | −357 ± 44 | −37 | −1125 ± 208 |

Between 300 and 600 K the slope is (−1125 − (−852))/300 = −0.910 meV/K. The patterns' own slopes in the supercell are −0.837, −0.665 and −0.826 meV/K, with a standard error of 0.056. The errors from the levels, the size and the amplitudes change between those temperatures by 0.091, 0.054 and 0.066 meV/K, and all four in quadrature give ±0.137 meV/K.

If one phonon of energy E did it all, the supercell's shift would be A coth(E/2kT). A least-squares fit to the three temperatures gives A = −400.7 meV and E = 62.9 meV, and misses by at most 20.5 meV. Fitted one at a time, the patterns give 63.3, 66.9 and 58.9 meV, a standard error of 2.3. Fitted in the same way, the wider groups of levels give 52.0. The supercell's mean phonon has 52.9 meV.

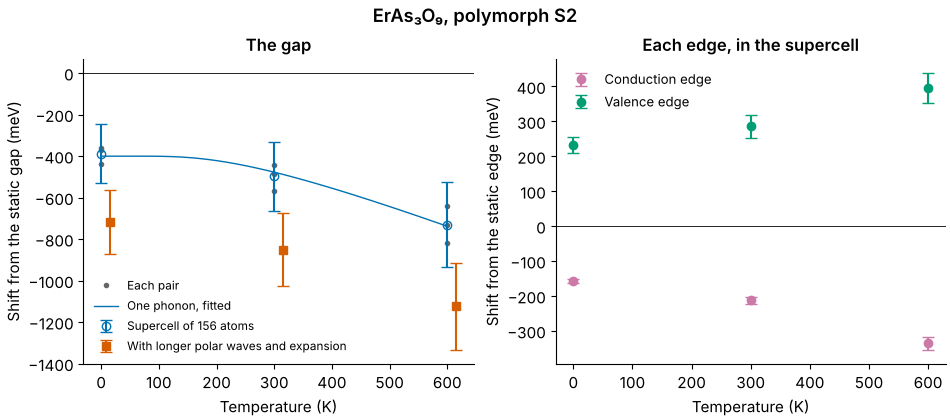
The gap's shift from its value with the atoms at rest, with its error bars (left), and each edge's shift in the main supercell, with its standard error (right). Points of one temperature are set a little apart.

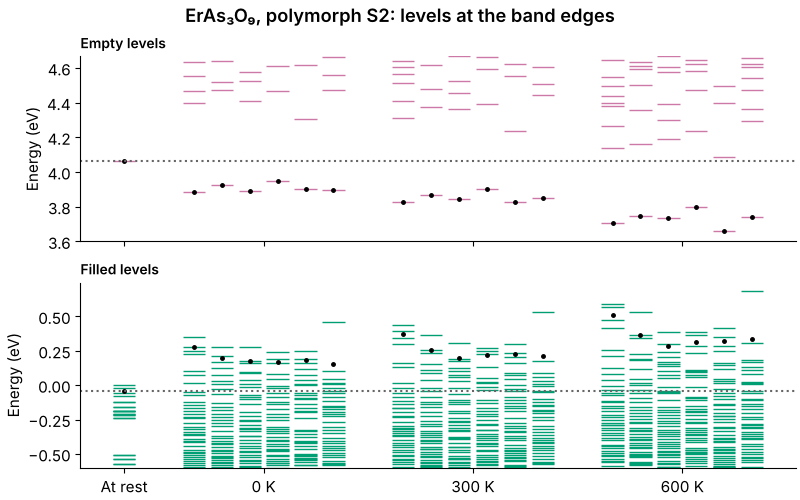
The levels at each band edge's wave vector in the main supercell, at rest and in each displaced arrangement that is used, measured from the highest filled level at rest. Black dots are the means that stand for the edges, and the dotted lines are those at rest.

### Limits

No bar covers the functional's error in the coupling, or the error of the expansion's part. Self-trapping and spin–orbit coupling are left out. Each edge is followed at one wave vector, and another may pass it.

Fröhlich's coupling constant is 6.7 for holes, from the masses at the very edges and summed over all polar phonons (thermally averaged masses and one effective phonon, as used for mobility, give other values). The longer polar waves are taken only to lowest order, which no bar covers.

The longer polar waves' part is for a free electron and a free hole, and would be smaller for a bound pair. Its bar is from halving and doubling the masses.

The expansion by zero-point motion is left out.

### Wall time and hardware

Phonons by finite displacements in PET-MAD, supercells of 156 and 78 atoms: 117 s of wall time on 16 virtual x86-64 CPUs (AMD EPYC), loading included

## Molecular dynamics of ErAs3O9, polymorph S2

Classical molecular dynamics in a learned interatomic potential, by velocity Verlet with stochastic rescaling of the velocities and of the cell, which sample the constant-temperature, constant-pressure ensemble. It asks whether the structure survives heat, where it melts, and how its atoms move. The nuclei are classical, which overstates the heat capacity and the expansion of light or stiffly bound atoms near room temperature, and understates their motion. The potential has no explicit electrons. The runs last tens of picoseconds in small boxes, so surviving them shows that nothing happens quickly, and says nothing of slow decomposition.

### The box

Relaxed again in the learned potential, the cell has 26 atoms, with a = 4.898, b = 8.313 and c = 8.313 Å, α = 120.0°, β = 90.0° and γ = 90.0°. Its volume is 11.274 Å³ per atom, 0.4% less than in r²SCAN+rVV10. This is the smallest cell with its shortest edges, and all directions below refer to it.

| Atom | Element | x | y | z |
| --- | --- | --- | --- | --- |
| 1 | O | 0.2933 | 0.0827 | 0.5413 |
| 2 | O | 0.2933 | 0.4587 | 0.9173 |
| 3 | O | 0.2933 | 0.4587 | 0.5413 |
| 4 | O | 0.7069 | 0.2564 | 0.1282 |
| 5 | O | 0.7069 | 0.8718 | 0.7436 |
| 6 | O | 0.7069 | 0.8718 | 0.1282 |
| 7 | O | 0.7112 | 0.5760 | 0.7880 |
| 8 | O | 0.7112 | 0.2120 | 0.4240 |
| 9 | O | 0.7112 | 0.2120 | 0.7880 |
| 10 | O | 0.2931 | 0.7436 | 0.8718 |
| 11 | O | 0.2931 | 0.1282 | 0.2564 |
| 12 | O | 0.2931 | 0.1282 | 0.8718 |
| 13 | O | 0.2888 | 0.7880 | 0.5760 |
| 14 | O | 0.2888 | 0.7880 | 0.2120 |
| 15 | O | 0.2888 | 0.4240 | 0.2120 |
| 16 | O | 0.7067 | 0.9173 | 0.4587 |
| 17 | O | 0.7067 | 0.5413 | 0.0827 |
| 18 | O | 0.7067 | 0.5413 | 0.4587 |
| 19 | As | 0.5000 | 0.0000 | 0.6716 |
| 20 | As | 0.5000 | 0.6716 | 0.0000 |
| 21 | As | 0.5000 | 0.3284 | 0.3284 |
| 22 | As | 0.5000 | 0.6716 | 0.6716 |
| 23 | As | 0.5000 | 0.0000 | 0.3284 |
| 24 | As | 0.5000 | 0.3284 | 0.0000 |
| 25 | Er | 0.0058 | 0.3333 | 0.6667 |
| 26 | Er | 0.9942 | 0.6667 | 0.3333 |

It was repeated 3×2×2 times, which gives 312 atoms and a box 14.4 Å wide at its narrowest. The time step was 2 fs, set by the lightest atom.

### Heating until it flows

Three independent runs began at 100 K and were heated at 20 K/ps at zero pressure, with the cell free to change size and shape. The first run's table has every element. Each row is a mean over 2 ps. An element's order is the projection of its 20 strongest Bragg amplitudes on those of the crystal at rest, Re Σ F(hkl) F₀(hkl)* / Σ |F₀(hkl)|². Vibration lowers it gently, and melting takes it to 0. Its move is the mean squared shift, in Å², of its atoms' mean positions since two rows before. The order counts as lost from where its mean over the atoms stays under 0.25, which sliding layers or turning groups can bring about too. The box flows from where every element's move stays over 1.5 Å².

| T (K) | Enthalpy (meV/atom) | V (Å³/atom) | O order | As order | Er order | Mean order | O move | As move | Er move |
| --- | --- | --- | --- | --- | --- | --- | --- | --- | --- |
| 120 | 0.0 | 11.318 | 0.99 | 0.99 | 1.00 | 0.99 | 0.00 | 0.00 | 0.00 |
| 160 | 9.0 | 11.301 | 0.98 | 0.99 | 0.99 | 0.99 | 0.00 | 0.00 | 0.00 |
| 200 | 19.9 | 11.311 | 0.98 | 0.99 | 0.99 | 0.98 | 0.00 | 0.00 | 0.00 |
| 240 | 31.1 | 11.309 | 0.98 | 0.99 | 0.99 | 0.98 | 0.00 | 0.00 | 0.00 |
| 280 | 41.7 | 11.338 | 0.97 | 0.99 | 0.99 | 0.98 | 0.00 | 0.00 | 0.00 |
| 320 | 53.5 | 11.328 | 0.97 | 0.99 | 0.99 | 0.97 | 0.00 | 0.00 | 0.00 |
| 360 | 64.5 | 11.337 | 0.96 | 0.98 | 0.99 | 0.97 | 0.00 | 0.00 | 0.00 |
| 400 | 70.6 | 11.372 | 0.96 | 0.98 | 0.98 | 0.97 | 0.00 | 0.00 | 0.00 |
| 440 | 81.3 | 11.374 | 0.96 | 0.98 | 0.98 | 0.97 | 0.00 | 0.00 | 0.00 |
| 480 | 94.7 | 11.390 | 0.95 | 0.98 | 0.98 | 0.96 | 0.00 | 0.00 | 0.00 |
| 520 | 107.9 | 11.423 | 0.95 | 0.98 | 0.98 | 0.96 | 0.00 | 0.00 | 0.00 |
| 560 | 117.5 | 11.398 | 0.94 | 0.97 | 0.97 | 0.95 | 0.00 | 0.00 | 0.00 |
| 600 | 127.1 | 11.422 | 0.95 | 0.97 | 0.97 | 0.95 | 0.00 | 0.00 | 0.00 |
| 640 | 135.8 | 11.426 | 0.94 | 0.97 | 0.98 | 0.95 | 0.00 | 0.00 | 0.00 |
| 680 | 147.3 | 11.445 | 0.93 | 0.97 | 0.97 | 0.94 | 0.00 | 0.00 | 0.00 |
| 720 | 152.3 | 11.412 | 0.93 | 0.97 | 0.97 | 0.94 | 0.00 | 0.00 | 0.00 |
| 760 | 170.7 | 11.472 | 0.92 | 0.96 | 0.97 | 0.93 | 0.00 | 0.00 | 0.00 |
| 800 | 172.9 | 11.443 | 0.92 | 0.96 | 0.97 | 0.93 | 0.00 | 0.00 | 0.00 |
| 840 | 191.6 | 11.445 | 0.92 | 0.96 | 0.96 | 0.93 | 0.00 | 0.00 | 0.00 |
| 880 | 200.1 | 11.470 | 0.91 | 0.96 | 0.96 | 0.92 | 0.00 | 0.00 | 0.00 |
| 920 | 206.8 | 11.442 | 0.91 | 0.96 | 0.96 | 0.92 | 0.00 | 0.00 | 0.00 |
| 960 | 220.3 | 11.443 | 0.90 | 0.95 | 0.95 | 0.91 | 0.00 | 0.00 | 0.00 |
| 1000 | 236.9 | 11.486 | 0.89 | 0.95 | 0.95 | 0.91 | 0.00 | 0.00 | 0.00 |
| 1040 | 247.5 | 11.518 | 0.89 | 0.95 | 0.95 | 0.91 | 0.00 | 0.00 | 0.00 |
| 1080 | 260.8 | 11.567 | 0.88 | 0.94 | 0.94 | 0.89 | 0.00 | 0.00 | 0.00 |
| 1120 | 259.5 | 11.556 | 0.90 | 0.95 | 0.95 | 0.91 | 0.00 | 0.00 | 0.00 |
| 1160 | 298.7 | 11.553 | 0.88 | 0.94 | 0.94 | 0.89 | 0.00 | 0.00 | 0.00 |
| 1200 | 295.9 | 11.587 | 0.87 | 0.94 | 0.94 | 0.89 | 0.00 | 0.00 | 0.00 |
| 1240 | 305.4 | 11.603 | 0.86 | 0.94 | 0.94 | 0.89 | 0.00 | 0.00 | 0.00 |
| 1280 | 314.2 | 11.588 | 0.88 | 0.95 | 0.94 | 0.90 | 0.00 | 0.00 | 0.00 |
| 1320 | 335.2 | 11.592 | 0.85 | 0.92 | 0.92 | 0.87 | 0.00 | 0.00 | 0.00 |
| 1360 | 343.8 | 11.617 | 0.86 | 0.93 | 0.94 | 0.88 | 0.00 | 0.00 | 0.00 |
| 1400 | 350.9 | 11.585 | 0.85 | 0.93 | 0.94 | 0.87 | 0.00 | 0.00 | 0.00 |
| 1440 | 359.9 | 11.677 | 0.85 | 0.92 | 0.93 | 0.87 | 0.00 | 0.00 | 0.00 |
| 1480 | 370.4 | 11.690 | 0.85 | 0.93 | 0.93 | 0.87 | 0.00 | 0.00 | 0.00 |
| 1520 | 384.3 | 11.712 | 0.83 | 0.92 | 0.93 | 0.86 | 0.00 | 0.00 | 0.00 |
| 1560 | 385.7 | 11.686 | 0.84 | 0.92 | 0.92 | 0.87 | 0.00 | 0.00 | 0.00 |
| 1600 | 407.0 | 11.746 | 0.83 | 0.92 | 0.92 | 0.86 | 0.00 | 0.00 | 0.00 |
| 1640 | 430.0 | 11.792 | 0.81 | 0.90 | 0.92 | 0.84 | 0.00 | 0.00 | 0.00 |
| 1680 | 442.1 | 11.746 | 0.82 | 0.91 | 0.92 | 0.85 | 0.00 | 0.00 | 0.00 |
| 1720 | 446.3 | 11.777 | 0.81 | 0.90 | 0.90 | 0.84 | 0.00 | 0.00 | 0.00 |
| 1760 | 454.2 | 11.811 | 0.80 | 0.91 | 0.92 | 0.84 | 0.00 | 0.00 | 0.00 |
| 1800 | 457.4 | 11.756 | 0.81 | 0.90 | 0.91 | 0.84 | 0.00 | 0.00 | 0.00 |
| 1840 | 471.7 | 11.848 | 0.80 | 0.88 | 0.89 | 0.82 | 0.00 | 0.00 | 0.00 |
| 1880 | 492.7 | 11.925 | 0.78 | 0.88 | 0.90 | 0.81 | 0.00 | 0.00 | 0.00 |
| 1920 | 499.2 | 11.918 | 0.78 | 0.87 | 0.89 | 0.81 | 0.01 | 0.01 | 0.01 |
| 1960 | 504.3 | 11.920 | 0.78 | 0.88 | 0.90 | 0.81 | 0.00 | 0.00 | 0.00 |
| 2000 | 517.9 | 11.932 | 0.76 | 0.87 | 0.90 | 0.80 | 0.01 | 0.01 | 0.00 |
| 2040 | 539.1 | 12.008 | 0.77 | 0.87 | 0.89 | 0.81 | 0.00 | 0.00 | 0.00 |
| 2080 | 543.9 | 11.924 | 0.75 | 0.86 | 0.89 | 0.79 | 0.01 | 0.00 | 0.00 |
| 2120 | 560.4 | 11.961 | 0.74 | 0.86 | 0.88 | 0.78 | 0.01 | 0.01 | 0.01 |
| 2160 | 575.8 | 12.038 | 0.75 | 0.86 | 0.87 | 0.78 | 0.01 | 0.01 | 0.01 |
| 2200 | 602.1 | 12.007 | 0.73 | 0.83 | 0.86 | 0.76 | 0.01 | 0.01 | 0.01 |
| 2240 | 608.4 | 12.086 | 0.72 | 0.83 | 0.87 | 0.75 | 0.01 | 0.01 | 0.01 |
| 2280 | 632.3 | 12.056 | 0.72 | 0.83 | 0.86 | 0.75 | 0.01 | 0.01 | 0.01 |
| 2320 | 639.0 | 12.122 | 0.72 | 0.84 | 0.86 | 0.76 | 0.01 | 0.01 | 0.01 |
| 2360 | 640.5 | 12.222 | 0.67 | 0.81 | 0.85 | 0.72 | 0.01 | 0.01 | 0.01 |
| 2400 | 672.4 | 12.317 | 0.66 | 0.79 | 0.84 | 0.70 | 0.02 | 0.03 | 0.02 |
| 2440 | 701.5 | 14.018 | 0.35 | 0.45 | 0.71 | 0.40 | 0.30 | 0.39 | 0.13 |
| 2480 | 783.3 | 16.954 | 0.02 | 0.05 | 0.33 | 0.05 | 3.27 | 2.85 | 2.01 |
| 2520 | 821.8 | 17.086 | 0.01 | 0.03 | 0.15 | 0.03 | 5.23 | 3.65 | 3.86 |
| 2560 | 826.6 | 17.069 | 0.00 | 0.03 | 0.07 | 0.02 | 5.74 | 4.22 | 3.73 |
| 2600 | 873.9 | 17.813 | 0.00 | -0.01 | 0.04 | 0.00 | 6.21 | 4.41 | 4.71 |
| 2640 | 876.8 | 17.863 | 0.00 | 0.01 | 0.01 | 0.00 | 7.37 | 6.23 | 6.69 |
| 2680 | 910.8 | 18.026 | -0.01 | 0.01 | 0.02 | -0.01 | 9.24 | 6.61 | 5.79 |

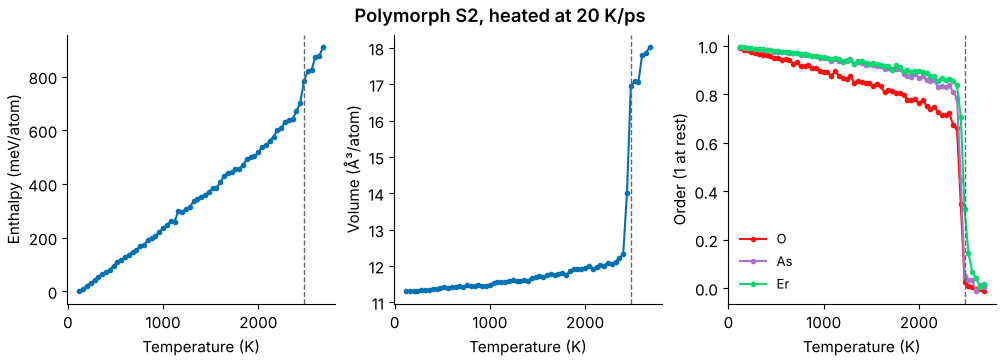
The enthalpy (from the first point), volume and each element's order as polymorph S2 is heated at 20 K/ps in the learned potential. The dashed line, at 2480 K, is where the order's mean over the atoms falls under 0.25 for good.

Heated at 20 K/ps, the crystal lost its order at about 2480 K and flowed from there. A perfect crystal with no surface superheats at this rate, so it would melt below where it flowed.

Another run, with the order's mean over the atoms, and the least move among the elements:

| T (K) | Enthalpy (meV/atom) | V (Å³/atom) | Mean order | Move |
| --- | --- | --- | --- | --- |
| 120 | 0.0 | 11.297 | 0.99 | 0.00 |
| 160 | 9.4 | 11.300 | 0.99 | 0.00 |
| 200 | 20.4 | 11.315 | 0.98 | 0.00 |
| 240 | 31.4 | 11.328 | 0.98 | 0.00 |
| 280 | 42.0 | 11.331 | 0.98 | 0.00 |
| 320 | 50.6 | 11.339 | 0.98 | 0.00 |
| 360 | 64.8 | 11.342 | 0.97 | 0.00 |
| 400 | 75.1 | 11.357 | 0.96 | 0.00 |
| 440 | 82.6 | 11.388 | 0.96 | 0.00 |
| 480 | 92.0 | 11.369 | 0.96 | 0.00 |
| 520 | 100.1 | 11.382 | 0.96 | 0.00 |
| 560 | 116.0 | 11.353 | 0.95 | 0.00 |
| 600 | 134.8 | 11.401 | 0.94 | 0.00 |
| 640 | 141.4 | 11.415 | 0.94 | 0.00 |
| 680 | 148.3 | 11.431 | 0.94 | 0.00 |
| 720 | 151.6 | 11.445 | 0.94 | 0.00 |
| 760 | 170.8 | 11.457 | 0.93 | 0.00 |
| 800 | 181.1 | 11.456 | 0.93 | 0.00 |
| 840 | 187.9 | 11.456 | 0.92 | 0.00 |
| 880 | 202.1 | 11.492 | 0.93 | 0.00 |
| 920 | 218.3 | 11.508 | 0.92 | 0.00 |
| 960 | 225.9 | 11.461 | 0.92 | 0.00 |
| 1000 | 225.3 | 11.487 | 0.91 | 0.00 |
| 1040 | 249.5 | 11.557 | 0.90 | 0.00 |
| 1080 | 255.2 | 11.546 | 0.90 | 0.00 |
| 1120 | 264.3 | 11.591 | 0.91 | 0.00 |
| 1160 | 284.4 | 11.556 | 0.91 | 0.00 |
| 1200 | 286.0 | 11.615 | 0.90 | 0.00 |
| 1240 | 308.0 | 11.536 | 0.89 | 0.00 |
| 1280 | 316.2 | 11.644 | 0.88 | 0.00 |
| 1320 | 326.9 | 11.654 | 0.87 | 0.00 |
| 1360 | 330.5 | 11.603 | 0.88 | 0.00 |
| 1400 | 357.8 | 11.653 | 0.87 | 0.00 |
| 1440 | 379.3 | 11.720 | 0.86 | 0.00 |
| 1480 | 388.0 | 11.689 | 0.85 | 0.00 |
| 1520 | 386.2 | 11.671 | 0.86 | 0.00 |
| 1560 | 398.1 | 11.663 | 0.86 | 0.00 |
| 1600 | 398.9 | 11.680 | 0.87 | 0.00 |
| 1640 | 417.7 | 11.728 | 0.85 | 0.00 |
| 1680 | 438.1 | 11.789 | 0.84 | 0.00 |
| 1720 | 452.6 | 11.899 | 0.81 | 0.00 |
| 1760 | 445.9 | 11.788 | 0.85 | 0.00 |
| 1800 | 465.9 | 11.785 | 0.83 | 0.00 |
| 1840 | 471.1 | 11.800 | 0.84 | 0.00 |
| 1880 | 480.4 | 11.777 | 0.83 | 0.00 |
| 1920 | 500.8 | 11.809 | 0.81 | 0.00 |
| 1960 | 518.6 | 11.811 | 0.80 | 0.00 |
| 2000 | 517.0 | 11.857 | 0.80 | 0.00 |
| 2040 | 531.9 | 11.874 | 0.80 | 0.00 |
| 2080 | 559.0 | 11.996 | 0.79 | 0.00 |
| 2120 | 560.1 | 12.035 | 0.78 | 0.01 |
| 2160 | 617.6 | 12.151 | 0.73 | 0.01 |
| 2200 | 598.8 | 12.174 | 0.76 | 0.01 |
| 2240 | 621.4 | 12.026 | 0.75 | 0.01 |
| 2280 | 589.2 | 12.101 | 0.76 | 0.01 |
| 2320 | 640.6 | 12.330 | 0.71 | 0.02 |
| 2360 | 665.5 | 12.295 | 0.69 | 0.01 |
| 2400 | 684.0 | 12.361 | 0.67 | 0.03 |
| 2440 | 712.3 | 13.182 | 0.48 | 0.14 |
| 2480 | 793.1 | 16.286 | 0.05 | 1.45 |
| 2520 | 821.4 | 17.436 | 0.02 | 2.98 |
| 2560 | 843.7 | 16.887 | 0.01 | 2.41 |
| 2600 | 873.6 | 17.171 | 0.02 | 4.06 |
| 2640 | 888.4 | 17.719 | 0.00 | 6.19 |
| 2680 | 907.2 | 17.869 | 0.01 | 4.03 |

Another run, with the order's mean over the atoms, and the least move among the elements:

| T (K) | Enthalpy (meV/atom) | V (Å³/atom) | Mean order | Move |
| --- | --- | --- | --- | --- |
| 120 | 0.0 | 11.295 | 0.99 | 0.00 |
| 160 | 9.2 | 11.313 | 0.99 | 0.00 |
| 200 | 20.3 | 11.318 | 0.98 | 0.00 |
| 240 | 32.2 | 11.326 | 0.98 | 0.00 |
| 280 | 40.4 | 11.351 | 0.98 | 0.00 |
| 320 | 51.8 | 11.338 | 0.97 | 0.00 |
| 360 | 63.4 | 11.341 | 0.97 | 0.00 |
| 400 | 72.4 | 11.343 | 0.96 | 0.00 |
| 440 | 84.6 | 11.377 | 0.96 | 0.00 |
| 480 | 92.2 | 11.393 | 0.96 | 0.00 |
| 520 | 106.9 | 11.412 | 0.96 | 0.00 |
| 560 | 115.7 | 11.381 | 0.95 | 0.00 |
| 600 | 126.6 | 11.393 | 0.95 | 0.00 |
| 640 | 139.7 | 11.442 | 0.94 | 0.00 |
| 680 | 145.7 | 11.454 | 0.95 | 0.00 |
| 720 | 160.8 | 11.450 | 0.94 | 0.00 |
| 760 | 174.3 | 11.466 | 0.93 | 0.00 |
| 800 | 186.4 | 11.481 | 0.93 | 0.00 |
| 840 | 189.2 | 11.463 | 0.92 | 0.00 |
| 880 | 199.0 | 11.467 | 0.92 | 0.00 |
| 920 | 214.4 | 11.517 | 0.92 | 0.00 |
| 960 | 217.5 | 11.459 | 0.92 | 0.00 |
| 1000 | 235.8 | 11.556 | 0.92 | 0.00 |
| 1040 | 239.9 | 11.476 | 0.92 | 0.00 |
| 1080 | 260.5 | 11.544 | 0.91 | 0.00 |
| 1120 | 271.0 | 11.561 | 0.90 | 0.00 |
| 1160 | 283.0 | 11.558 | 0.90 | 0.00 |
| 1200 | 294.3 | 11.570 | 0.89 | 0.00 |
| 1240 | 290.1 | 11.533 | 0.90 | 0.00 |
| 1280 | 310.7 | 11.577 | 0.88 | 0.00 |
| 1320 | 316.8 | 11.606 | 0.88 | 0.00 |
| 1360 | 327.0 | 11.667 | 0.89 | 0.00 |
| 1400 | 341.2 | 11.660 | 0.88 | 0.00 |
| 1440 | 368.0 | 11.640 | 0.87 | 0.00 |
| 1480 | 360.3 | 11.638 | 0.88 | 0.00 |
| 1520 | 378.7 | 11.656 | 0.85 | 0.00 |
| 1560 | 386.5 | 11.702 | 0.86 | 0.00 |
| 1600 | 407.6 | 11.713 | 0.85 | 0.00 |
| 1640 | 425.5 | 11.749 | 0.86 | 0.00 |
| 1680 | 442.4 | 11.770 | 0.84 | 0.00 |
| 1720 | 457.6 | 11.770 | 0.84 | 0.00 |
| 1760 | 445.1 | 11.761 | 0.84 | 0.00 |
| 1800 | 452.5 | 11.824 | 0.82 | 0.00 |
| 1840 | 473.4 | 11.899 | 0.81 | 0.00 |
| 1880 | 485.6 | 11.925 | 0.82 | 0.00 |
| 1920 | 476.3 | 11.794 | 0.82 | 0.00 |
| 1960 | 509.4 | 11.948 | 0.80 | 0.00 |
| 2000 | 532.3 | 11.857 | 0.81 | 0.00 |
| 2040 | 553.0 | 11.962 | 0.79 | 0.00 |
| 2080 | 555.8 | 12.126 | 0.76 | 0.01 |
| 2120 | 567.9 | 12.031 | 0.77 | 0.01 |
| 2160 | 594.7 | 12.017 | 0.76 | 0.01 |
| 2200 | 581.3 | 12.007 | 0.76 | 0.01 |
| 2240 | 612.2 | 12.053 | 0.74 | 0.01 |
| 2280 | 610.4 | 11.982 | 0.76 | 0.01 |
| 2320 | 644.6 | 12.170 | 0.71 | 0.01 |
| 2360 | 634.4 | 12.178 | 0.75 | 0.01 |
| 2400 | 651.2 | 12.256 | 0.70 | 0.01 |
| 2440 | 697.3 | 13.186 | 0.49 | 0.08 |
| 2480 | 737.9 | 16.193 | 0.10 | 0.22 |
| 2520 | 755.6 | 16.887 | 0.09 | 0.61 |
| 2560 | 790.4 | 16.641 | 0.06 | 0.76 |
| 2600 | 806.5 | 16.630 | 0.05 | 1.28 |
| 2640 | 814.9 | 16.895 | 0.02 | 2.47 |
| 2680 | 888.4 | 17.434 | 0.02 | 3.11 |
| 2720 | 914.9 | 17.236 | 0.00 | 3.74 |
| 2760 | 939.5 | 17.340 | 0.01 | 3.40 |
| 2800 | 977.4 | 18.533 | 0.01 | 5.33 |

Read in the same way, the runs give:

| Run | Order lost (K) | Flows (K) |
| --- | --- | --- |
| 1 | 2480 | 2480 |
| 2 | 2480 | 2520 |
| 3 | 2480 | 2640 |

Over 3 independent heating runs the order was lost at 2480 ± 20 K. That error is the runs' scatter, and leaves out the potential's own. It is the standard error of the mean, or half the step between rows if that is larger.

### The crystal beside its own melt

A second copy of the box was melted, and cooled to 1760 K. That melt and the crystal were each followed there for 8 ps at zero pressure. The enthalpy is from the crystal at rest. Errors are from five blocks, and are doubled, since blocks so short are correlated.

|  | Enthalpy (meV/atom) | V (Å³/atom) |
| --- | --- | --- |
| Crystal | 480.0 ± 9.7 | 11.782 ± 0.028 |
| Melt | 631.1 ± 4.0 | 16.528 ± 0.048 |

So the heat of melting at that temperature is 631.1 − 480.0 = 151 ± 11 meV per atom, and the volume changes by 16.528/11.782 − 1 = 40%. A melt that is thick at that temperature may not have had time to settle, which those errors leave out.

A surface takes away the barrier to melting, so such a melt was stacked on a slab of the crystal 29.3 Å thick, cut across the c axis where that leaves the least dipole. That gave 936 atoms, 50.9 Å long, with two interfaces of 252 Å². Copies settled for 4 ps at each temperature and then ran for 40 ps at zero pressure. Melting takes up heat and freezing gives it out, so the enthalpy shows which side grows. The table has it in meV per atom, from the mean of each run's first three values.

| Time (ps) | 1410 K | 1590 K | 1760 K | 1940 K | 2120 K | 2290 K |
| --- | --- | --- | --- | --- | --- | --- |
| 1 | -3.5 | 5.8 | -0.4 | 3.5 | -8.9 | -2.7 |
| 3 | 2.7 | 4.1 | -3.4 | 1.5 | 6.6 | 6.3 |
| 5 | 0.8 | -9.9 | 3.8 | -5.0 | 2.3 | -3.6 |
| 7 | -6.1 | 2.9 | 6.8 | -8.8 | -7.3 | -1.3 |
| 9 | -5.0 | 0.5 | -0.2 | -14.1 | -2.7 | 8.2 |
| 11 | 5.1 | -3.1 | 4.0 | -11.7 | -1.8 | -0.8 |
| 13 | 0.5 | 2.8 | 1.0 | -8.1 | -9.9 | -5.9 |
| 15 | -7.0 | 0.0 | 3.4 | -17.1 | 1.5 | -10.2 |
| 17 | -7.8 | 1.9 | 7.0 | -3.7 | 0.8 | 2.8 |
| 19 | -1.2 | 6.0 | 5.1 | -9.1 | 4.1 | 16.7 |
| 21 | -4.6 | 11.3 | 4.0 | -13.7 | 4.2 | 10.8 |
| 23 | 0.5 | 13.6 | 9.7 | -9.9 | 11.3 | 13.6 |
| 25 | -9.4 | 15.5 | 6.3 | -12.3 | 15.4 | 19.2 |
| 27 | 3.5 | 16.6 | 16.1 | -17.4 | 3.0 | 28.8 |
| 29 | 3.1 | 24.5 | 11.9 | -10.5 | -4.2 | 20.3 |
| 31 | -1.7 | 26.0 | 6.0 | -13.8 | -9.8 | 20.9 |
| 33 | 1.0 | 16.5 | 14.9 | -17.1 | -8.5 | 9.3 |
| 35 | 7.3 | 8.6 | 17.0 | -8.9 | -9.5 | 1.3 |
| 37 | -8.6 | 10.9 | 14.4 | -10.3 | -6.9 | 14.1 |
| 39 | 0.0 | 14.3 | 20.8 | -13.7 | -9.5 | 15.7 |

The mean of the last three values, over the heat of melting of 151 meV per atom, is the run's rise, which is about the share of the box that melted between those times. It misses what melted sooner, so it can be small in a hot run whose slab has gone. Its error is from the scatter between successive values, taken 1.6 times since they are correlated. The table also gives the share of each element's atoms in the slab that ended within 1.5 Å of where they began, and the share of the melt's atoms within 0.7 Å of the crystal's lattice, carried on beyond its faces, at the start and at the end. A run melts if its rise is over 6% and over twice its error. If instead no element kept 30% of its places, its slab counts as gone, by melting while it settled, provided that a colder run melted. Otherwise it has only left its places, as sliding would do too. It grows if half the melt ends on the lattice, or if the enthalpy fell by 6% and the share on the lattice rose by 10 points, since a cold melt also gives out heat by relaxing.

| T (K) | Rise (%) | O kept (%) | As kept (%) | Er kept (%) | Melt on the lattice (%) | Verdict |
| --- | --- | --- | --- | --- | --- | --- |
| 1410 | 0 ± 4 | 84 | 84 | 85 | 7 to 4 | steady |
| 1590 | 7 ± 4 | 21 | 28 | 31 | 8 to 3 | steady |
| 1760 | 12 ± 3 | 16 | 24 | 17 | 5 to 5 | melts |
| 1940 | -7 ± 3 | 10 | 12 | 17 | 9 to 4 | slab gone |
| 2120 | -6 ± 4 | 3 | 5 | 4 | 4 to 6 | slab gone |
| 2290 | 7 ± 5 | 1 | 1 | 4 | 4 to 5 | slab gone |

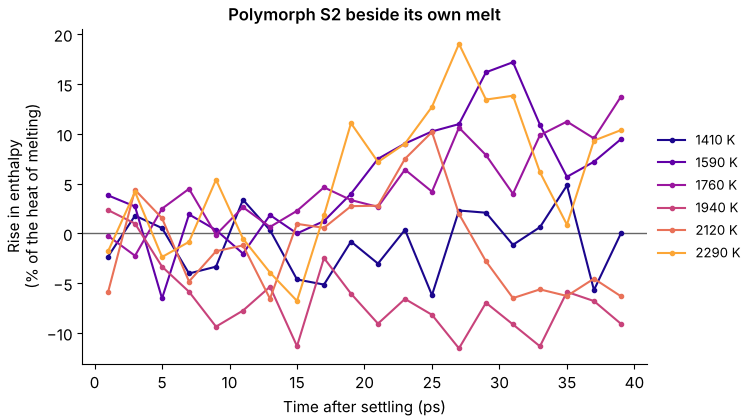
The enthalpy of a box of polymorph S2 and its melt against time, at 6 temperatures, from each run's start and as a share of the heat of melting. A rising line is melting, and a falling one is growth or a relaxing melt. A level line is a slab that neither melts nor grows, or one that has already gone. At 1940, 2120 and 2290 K the slab had gone, but any rise from the run's start to its end is too small or too uncertain to show by itself that it melted.

Beside its own melt it melted from 1760 K, and at 1590 K did not clearly melt in 40 ps. It was never seen to grow, so the melting point may be well below 1760 K, and below runs in which the slab stood. A complex crystal grows far more slowly than it melts, and a slab this thin can melt a little below the bulk. This is melting to a liquid of the same composition, and a real sample may first split into other compounds, which takes longer than any of these runs.

### Runs at fixed temperatures

Independent runs began from the crystal at rest. Each settled for 10 ps and was measured for 20 ps at zero pressure, and then ran for 20 ps in its mean cell with a weak thermostat, so that the vibrations are undisturbed. The temperatures were chosen from the runs above. The enthalpy is measured from the crystal at rest, and errors are from five blocks.

| T set (K) | T found (K) | Enthalpy (meV/atom) | V (Å³/atom) | a (Å) | b (Å) | c (Å) | α (°) | β (°) | γ (°) |
| --- | --- | --- | --- | --- | --- | --- | --- | --- | --- |
| 300 | 300 | 78.4 ± 0.4 | 11.336 ± 0.001 | 4.906 ± 0.001 | 8.331 ± 0.002 | 8.330 ± 0.003 | 120.03 ± 0.03 | 89.98 ± 0.07 | 90.03 ± 0.08 |
| 600 | 602 | 158.6 ± 1.2 | 11.405 ± 0.006 | 4.917 ± 0.003 | 8.347 ± 0.002 | 8.336 ± 0.002 | 119.90 ± 0.04 | 90.01 ± 0.10 | 89.80 ± 0.11 |
| 900 | 911 | 242.5 ± 0.6 | 11.502 ± 0.005 | 4.929 ± 0.001 | 8.364 ± 0.004 | 8.366 ± 0.006 | 119.88 ± 0.08 | 90.22 ± 0.11 | 89.79 ± 0.12 |
| 1175 | 1176 | 316.3 ± 4.1 | 11.581 ± 0.010 | 4.933 ± 0.002 | 8.397 ± 0.008 | 8.404 ± 0.009 | 120.10 ± 0.10 | 89.73 ± 0.26 | 90.34 ± 0.19 |
| 1475 | 1496 | 406.9 ± 1.8 | 11.696 ± 0.012 | 4.958 ± 0.004 | 8.428 ± 0.007 | 8.408 ± 0.006 | 120.03 ± 0.09 | 89.88 ± 0.31 | 89.75 ± 0.15 |

A run that is still changing shows a drift. These are successive tenths of each measured stretch, as the enthalpy in meV per atom and V in Å³ per atom.

| Tenth | 300 K | 600 K | 900 K | 1175 K | 1475 K |
| --- | --- | --- | --- | --- | --- |
| 1 | 76.7, 11.319 | 159.3, 11.411 | 244.1, 11.512 | 322.3, 11.578 | 405.4, 11.690 |
| 2 | 80.0, 11.346 | 156.7, 11.376 | 238.1, 11.523 | 313.4, 11.588 | 398.7, 11.651 |
| 3 | 80.6, 11.337 | 156.5, 11.395 | 238.8, 11.473 | 309.9, 11.578 | 402.6, 11.639 |
| 4 | 78.9, 11.340 | 159.4, 11.406 | 247.1, 11.503 | 311.6, 11.568 | 403.5, 11.716 |
| 5 | 80.2, 11.345 | 156.5, 11.392 | 242.6, 11.530 | 317.8, 11.588 | 411.3, 11.731 |
| 6 | 76.3, 11.324 | 156.1, 11.416 | 239.4, 11.489 | 324.4, 11.645 | 407.8, 11.677 |
| 7 | 77.9, 11.325 | 158.8, 11.411 | 244.4, 11.490 | 329.0, 11.559 | 403.3, 11.631 |
| 8 | 77.0, 11.351 | 156.4, 11.382 | 241.9, 11.498 | 326.3, 11.585 | 416.3, 11.745 |
| 9 | 78.3, 11.336 | 165.3, 11.406 | 238.1, 11.528 | 311.7, 11.539 | 404.8, 11.697 |
| 10 | 78.6, 11.342 | 161.0, 11.451 | 250.3, 11.469 | 296.6, 11.581 | 415.3, 11.781 |

Straight lines were put through the runs at 300, 600, 900, 1175 and 1475 K. They take the two coldest runs, and further ones for as long as the framework stands, no element diffuses and the relaxed frame stays within 3 meV per atom of the coldest's (below). A line's slope is Σ (T − T̄) y / Σ (T − T̄)², where T is the temperature found and Σ (T − T̄)² = 880272 K². With y = ln V, the volume's expansion is 23.082/880272 = 26 ± 1 × 10⁻⁶/K. The same for a, b and c gives 8 ± 1, 10 ± 1 and 9 ± 1 × 10⁻⁶/K. With y the enthalpy in meV, the heat capacity is 241757/880272 = 0.2746 meV/K per atom, or 3.19 ± 0.02 k. The errors are from the blocks' errors, or from the points' scatter about the line where that is larger. These are means over that range with classical nuclei, and a classical harmonic crystal has exactly 3 k.

### Whether it survives

The last frame of each run was relaxed at 0 K, cell and all. A crystal that only vibrated returns to its starting energy, one that gathered defects ends above it, and an end below it is a lower structure or distortion that this box can hold. The framework counts as standing if the order's mean over the atoms is over 0.2 and some element's is over 0.3.

| T (K) | O order | As order | Er order | Mean order | Relaxed energy (meV/atom) | Relaxed V (Å³/atom) | Atoms off their sites |
| --- | --- | --- | --- | --- | --- | --- | --- |
| 300 | 0.97 | 0.99 | 0.99 | 0.98 | 0.0 | 11.274 | 0 |
| 600 | 0.94 | 0.97 | 0.98 | 0.95 | 0.0 | 11.274 | 0 |
| 900 | 0.91 | 0.96 | 0.96 | 0.92 | 0.0 | 11.274 | 0 |
| 1175 | 0.88 | 0.94 | 0.94 | 0.90 | 0.0 | 11.274 | 0 |
| 1475 | 0.85 | 0.92 | 0.92 | 0.87 | 0.0 | 11.274 | 0 |

The framework stood for 50 ps at 300, 600, 900, 1175 and 1475 K. Relaxed at 0 K, the last frame from 300, 600, 900, 1175 and 1475 K returned to the starting structure. No element's own diffusion was resolved while the framework stood.

### Thermal motion

The atoms' paths were followed over the last 40 ps of each run.

The mean squared displacement of O, in Å²:

| Time (ps) | 300 K | 600 K | 900 K | 1175 K | 1475 K |
| --- | --- | --- | --- | --- | --- |
| 0.05 | 0.023 | 0.048 | 0.075 | 0.098 | 0.131 |
| 0.10 | 0.026 | 0.054 | 0.084 | 0.111 | 0.149 |
| 0.15 | 0.034 | 0.069 | 0.106 | 0.137 | 0.182 |
| 0.25 | 0.030 | 0.061 | 0.097 | 0.127 | 0.176 |
| 0.45 | 0.023 | 0.050 | 0.077 | 0.105 | 0.150 |
| 0.75 | 0.029 | 0.058 | 0.090 | 0.116 | 0.157 |
| 1.35 | 0.026 | 0.058 | 0.090 | 0.117 | 0.155 |
| 2.30 | 0.025 | 0.050 | 0.082 | 0.113 | 0.160 |
| 4.00 | 0.026 | 0.053 | 0.086 | 0.116 | 0.156 |
| 6.00 | 0.025 | 0.057 | 0.084 | 0.109 | 0.155 |
| 8.00 | 0.029 | 0.055 | 0.085 | 0.111 | 0.160 |
| 10.00 | 0.024 | 0.055 | 0.084 | 0.114 | 0.151 |
| 12.00 | 0.026 | 0.056 | 0.086 | 0.107 | 0.154 |
| 14.00 | 0.026 | 0.053 | 0.083 | 0.113 | 0.159 |
| 16.00 | 0.027 | 0.056 | 0.087 | 0.111 | 0.156 |

The mean squared displacement of As, in Å²:

| Time (ps) | 300 K | 600 K | 900 K | 1175 K | 1475 K |
| --- | --- | --- | --- | --- | --- |
| 0.05 | 0.012 | 0.025 | 0.039 | 0.050 | 0.065 |
| 0.10 | 0.021 | 0.044 | 0.070 | 0.092 | 0.123 |
| 0.15 | 0.023 | 0.048 | 0.078 | 0.104 | 0.145 |
| 0.25 | 0.022 | 0.045 | 0.071 | 0.093 | 0.131 |
| 0.45 | 0.016 | 0.035 | 0.053 | 0.073 | 0.104 |
| 0.75 | 0.020 | 0.041 | 0.067 | 0.088 | 0.119 |
| 1.35 | 0.018 | 0.040 | 0.064 | 0.084 | 0.111 |
| 2.30 | 0.016 | 0.032 | 0.055 | 0.080 | 0.118 |
| 4.00 | 0.018 | 0.034 | 0.060 | 0.081 | 0.113 |
| 6.00 | 0.016 | 0.040 | 0.059 | 0.076 | 0.111 |
| 8.00 | 0.020 | 0.038 | 0.058 | 0.077 | 0.114 |
| 10.00 | 0.016 | 0.038 | 0.058 | 0.079 | 0.111 |
| 12.00 | 0.017 | 0.037 | 0.061 | 0.075 | 0.110 |
| 14.00 | 0.018 | 0.036 | 0.060 | 0.076 | 0.115 |
| 16.00 | 0.018 | 0.040 | 0.058 | 0.076 | 0.112 |

The mean squared displacement of Er, in Å²:

| Time (ps) | 300 K | 600 K | 900 K | 1175 K | 1475 K |
| --- | --- | --- | --- | --- | --- |
| 0.05 | 0.010 | 0.020 | 0.031 | 0.039 | 0.050 |
| 0.10 | 0.029 | 0.058 | 0.091 | 0.114 | 0.150 |
| 0.15 | 0.041 | 0.083 | 0.133 | 0.168 | 0.226 |
| 0.25 | 0.037 | 0.074 | 0.128 | 0.166 | 0.236 |
| 0.45 | 0.015 | 0.037 | 0.059 | 0.085 | 0.133 |
| 0.75 | 0.032 | 0.063 | 0.109 | 0.142 | 0.197 |
| 1.35 | 0.026 | 0.061 | 0.095 | 0.123 | 0.169 |
| 2.30 | 0.025 | 0.046 | 0.082 | 0.117 | 0.171 |
| 4.00 | 0.023 | 0.055 | 0.097 | 0.125 | 0.162 |
| 6.00 | 0.021 | 0.057 | 0.088 | 0.112 | 0.165 |
| 8.00 | 0.029 | 0.057 | 0.088 | 0.118 | 0.175 |
| 10.00 | 0.022 | 0.056 | 0.090 | 0.122 | 0.161 |
| 12.00 | 0.026 | 0.053 | 0.092 | 0.112 | 0.171 |
| 14.00 | 0.027 | 0.053 | 0.090 | 0.117 | 0.177 |
| 16.00 | 0.026 | 0.054 | 0.095 | 0.119 | 0.173 |

U is the variance of an atom's position along one direction, for the atoms that kept to one site, with their mean position over each picosecond within 1 Å of it, and B = 8π²U is the thermal factor that diffraction would measure. Their errors are from the scatter among copies of one site, and from how far the run was off its temperature, and are doubled, since the copies don't move independently. The counts and the furthest move compare an atom's mean position in the last picosecond with that in the first, so they leave out vibration and fast turning. D is a sixth of the slope of the mean squared displacement, between a tenth and four tenths of the run. It is resolved if it's over three times its error, from resampling the atoms, and ten atoms went beyond 2 Å, or if it's over twice its error and five went beyond 6 Å. The element then diffuses if two went beyond 6 Å, and otherwise D is an upper limit. Short of that, it changes place if any atom went beyond 2 Å, and strays if over a quarter of its atoms didn't keep to one site. Otherwise it vibrates, off its site if half its atoms ended over 0.5 Å from any.

| T (K) | Element | Atoms | Kept one site | Median from a site (Å) | U (Å²) | B (Å²) | Over 2 Å | Over 6 Å | Furthest (Å) | D (cm²/s) | Verdict |
| --- | --- | --- | --- | --- | --- | --- | --- | --- | --- | --- | --- |
| 300 | O | 216 | 216 | 0.01 | 0.0044 ± 0.0001 | 0.35 ± 0.01 | 0 | 0 | 0.0 | not resolved | vibrates |
| 300 | As | 72 | 72 | 0.01 | 0.0029 ± 0.0001 | 0.23 ± 0.01 | 0 | 0 | 0.0 | not resolved | vibrates |
| 300 | Er | 24 | 24 | 0.01 | 0.0045 ± 0.0001 | 0.35 ± 0.01 | 0 | 0 | 0.0 | not resolved | vibrates |
| 600 | O | 216 | 216 | 0.02 | 0.0091 ± 0.0001 | 0.71 ± 0.01 | 0 | 0 | 0.1 | not resolved | vibrates |
| 600 | As | 72 | 72 | 0.01 | 0.0061 ± 0.0001 | 0.48 ± 0.01 | 0 | 0 | 0.0 | not resolved | vibrates |
| 600 | Er | 24 | 24 | 0.02 | 0.0091 ± 0.0003 | 0.72 ± 0.02 | 0 | 0 | 0.1 | not resolved | vibrates |
| 900 | O | 216 | 216 | 0.03 | 0.0142 ± 0.0004 | 1.12 ± 0.03 | 0 | 0 | 0.1 | not resolved | vibrates |
| 900 | As | 72 | 72 | 0.02 | 0.0099 ± 0.0003 | 0.78 ± 0.02 | 0 | 0 | 0.1 | not resolved | vibrates |
| 900 | Er | 24 | 24 | 0.02 | 0.0150 ± 0.0006 | 1.18 ± 0.05 | 0 | 0 | 0.1 | not resolved | vibrates |
| 1175 | O | 216 | 216 | 0.03 | 0.0188 ± 0.0001 | 1.49 ± 0.01 | 0 | 0 | 0.1 | not resolved | vibrates |
| 1175 | As | 72 | 72 | 0.02 | 0.0133 ± 0.0001 | 1.05 ± 0.01 | 0 | 0 | 0.1 | not resolved | vibrates |
| 1175 | Er | 24 | 24 | 0.03 | 0.0195 ± 0.0006 | 1.54 ± 0.05 | 0 | 0 | 0.1 | not resolved | vibrates |
| 1475 | O | 216 | 216 | 0.05 | 0.0260 ± 0.0007 | 2.05 ± 0.06 | 0 | 0 | 0.2 | not resolved | vibrates |
| 1475 | As | 72 | 72 | 0.04 | 0.0188 ± 0.0006 | 1.48 ± 0.04 | 0 | 0 | 0.1 | not resolved | vibrates |
| 1475 | Er | 24 | 24 | 0.05 | 0.0276 ± 0.0010 | 2.18 ± 0.08 | 0 | 0 | 0.1 | not resolved | vibrates |

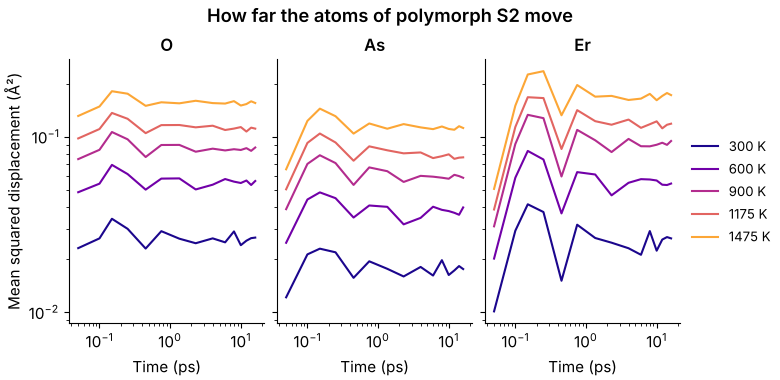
Each element's mean squared displacement against time in polymorph S2, with no defects put in. A level line is bounded motion, such as vibration or a group's turning, and one that keeps rising is hopping, diffusion or the sliding of layers or chains.

### Radial distributions

g(r) is the density of one element's atoms at a distance r from another's, over their mean density. It was gathered in the mean cell in steps of 0.05 Å, and is printed in steps of 0.1 Å from the first that isn't empty.

At 300 K:

| r (Å) | O–O | O–As | O–Er | As–As | As–Er | Er–Er |
| --- | --- | --- | --- | --- | --- | --- |
| 1.65 | 0 | 0.07 | 0 | 0 | 0 | 0 |
| 1.75 | 0 | 7.72 | 0 | 0 | 0 | 0 |
| 1.85 | 0 | 13.57 | 0 | 0 | 0 | 0 |
| 1.95 | 0 | 2.03 | 0 | 0 | 0 | 0 |
| 2.05 | 0 | 0.03 | 0 | 0 | 0 | 0 |
| 2.15 | 0 | 0 | 1.30 | 0 | 0 | 0 |
| 2.25 | 0.10 | 0 | 8.10 | 0 | 0 | 0 |
| 2.35 | 1.62 | 0 | 5.06 | 0 | 0 | 0 |
| 2.45 | 0.94 | 0 | 0.53 | 0 | 0 | 0 |
| 2.55 | 2.84 | 0 | 0.01 | 0 | 0 | 0 |
| 2.65 | 4.64 | 0 | 0 | 1.70 | 0 | 0 |
| 2.75 | 2.69 | 0 | 0 | 8.58 | 0 | 0 |
| 2.85 | 0.64 | 0 | 0 | 4.23 | 0 | 0 |
| 2.95 | 0.59 | 0 | 0.06 | 0.72 | 0 | 0 |
| 3.05 | 1.24 | 0 | 0.31 | 0 | 0 | 0 |
| 3.15 | 1.32 | 0 | 1.03 | 0 | 0 | 0 |
| 3.25 | 1.01 | 0.06 | 2.07 | 0 | 0 | 0 |
| 3.35 | 1.13 | 1.07 | 2.15 | 0 | 0 | 0 |
| 3.45 | 0.77 | 3.38 | 1.23 | 0 | 0.05 | 0 |
| 3.55 | 0.82 | 1.84 | 0.29 | 0 | 1.76 | 0 |
| 3.65 | 0.99 | 0.16 | 0.09 | 0 | 11.71 | 0 |
| 3.75 | 0.33 | 0 | 0.61 | 0 | 15.71 | 0 |
| 3.85 | 0.05 | 0.01 | 1.76 | 0 | 4.38 | 0 |
| 3.95 | 0.18 | 0.16 | 1.84 | 0 | 0.29 | 0 |
| 4.05 | 0.57 | 1.02 | 0.75 | 0 | 0.01 | 0 |
| 4.15 | 0.81 | 3.47 | 0.10 | 0 | 0 | 0 |
| 4.25 | 0.51 | 3.52 | 0.42 | 0 | 0 | 0 |
| 4.35 | 0.16 | 0.89 | 2.11 | 0 | 0 | 0 |
| 4.45 | 0.20 | 0.99 | 3.88 | 0 | 0 | 0.03 |
| 4.55 | 0.79 | 1.59 | 3.66 | 0.05 | 0 | 0.41 |
| 4.65 | 1.55 | 0.83 | 1.43 | 0.96 | 0 | 2.15 |
| 4.75 | 2.53 | 0.18 | 0.14 | 3.74 | 0 | 5.62 |
| 4.85 | 2.42 | 0.04 | 0 | 5.86 | 0 | 8.73 |
| 4.95 | 1.36 | 0.30 | 0 | 2.30 | 0 | 6.39 |
| 5.05 | 1.14 | 1.15 | 0 | 0.44 | 0 | 1.54 |
| 5.15 | 1.28 | 1.17 | 0.01 | 0.04 | 0 | 0.10 |
| 5.25 | 0.95 | 0.34 | 0.16 | 0.01 | 0 | 0 |
| 5.35 | 0.45 | 0.04 | 1.16 | 0.23 | 0 | 0 |
| 5.45 | 0.79 | 0.21 | 2.25 | 1.28 | 0 | 0 |
| 5.55 | 1.48 | 1.02 | 1.38 | 3.68 | 0 | 0 |
| 5.65 | 1.55 | 2.07 | 0.28 | 4.17 | 0 | 0 |
| 5.75 | 1.48 | 1.69 | 0.02 | 1.57 | 0.01 | 0 |
| 5.85 | 1.17 | 1.94 | 0.05 | 0.24 | 0.44 | 0 |
| 5.95 | 0.58 | 2.05 | 0.46 | 0.02 | 3.05 | 0 |

At 600 K:

| r (Å) | O–O | O–As | O–Er | As–As | As–Er | Er–Er |
| --- | --- | --- | --- | --- | --- | --- |
| 1.65 | 0 | 0.43 | 0 | 0 | 0 | 0 |
| 1.75 | 0 | 7.98 | 0 | 0 | 0 | 0 |
| 1.85 | 0 | 11.34 | 0 | 0 | 0 | 0 |
| 1.95 | 0 | 3.37 | 0 | 0 | 0 | 0 |
| 2.05 | 0 | 0.32 | 0.17 | 0 | 0 | 0 |
| 2.15 | 0 | 0.01 | 2.45 | 0 | 0 | 0 |
| 2.25 | 0.25 | 0 | 6.04 | 0 | 0 | 0 |
| 2.35 | 1.30 | 0 | 4.76 | 0 | 0 | 0 |
| 2.45 | 1.57 | 0 | 1.38 | 0 | 0 | 0 |
| 2.55 | 2.71 | 0 | 0.22 | 0.05 | 0 | 0 |
| 2.65 | 3.80 | 0 | 0.03 | 2.31 | 0 | 0 |
| 2.75 | 2.71 | 0 | 0.01 | 7.22 | 0 | 0 |
| 2.85 | 1.17 | 0 | 0.08 | 4.34 | 0 | 0 |
| 2.95 | 0.81 | 0 | 0.24 | 1.28 | 0 | 0 |
| 3.05 | 1.06 | 0 | 0.56 | 0.05 | 0 | 0 |
| 3.15 | 1.15 | 0.02 | 1.08 | 0 | 0 | 0 |
| 3.25 | 1.05 | 0.27 | 1.55 | 0 | 0 | 0 |
| 3.35 | 1.00 | 1.27 | 1.62 | 0 | 0.03 | 0 |
| 3.45 | 0.84 | 2.45 | 1.20 | 0 | 0.54 | 0 |
| 3.55 | 0.91 | 1.86 | 0.67 | 0 | 3.52 | 0 |
| 3.65 | 0.90 | 0.56 | 0.44 | 0 | 9.84 | 0 |
| 3.75 | 0.45 | 0.08 | 0.76 | 0 | 11.87 | 0 |
| 3.85 | 0.18 | 0.09 | 1.34 | 0 | 6.38 | 0 |
| 3.95 | 0.27 | 0.36 | 1.48 | 0 | 1.63 | 0 |
| 4.05 | 0.47 | 1.23 | 0.91 | 0 | 0.15 | 0 |
| 4.15 | 0.59 | 2.72 | 0.49 | 0 | 0.02 | 0 |
| 4.25 | 0.47 | 2.99 | 0.85 | 0 | 0 | 0 |
| 4.35 | 0.31 | 1.66 | 1.94 | 0 | 0 | 0.02 |
| 4.45 | 0.39 | 1.12 | 3.15 | 0.02 | 0 | 0.19 |
| 4.55 | 0.86 | 1.19 | 3.20 | 0.17 | 0 | 0.84 |
| 4.65 | 1.52 | 0.85 | 1.82 | 1.20 | 0 | 2.55 |
| 4.75 | 2.15 | 0.39 | 0.54 | 3.50 | 0 | 4.88 |
| 4.85 | 2.20 | 0.19 | 0.09 | 4.66 | 0 | 7.07 |
| 4.95 | 1.62 | 0.43 | 0.01 | 2.83 | 0 | 5.68 |
| 5.05 | 1.22 | 0.86 | 0.01 | 0.83 | 0 | 3.00 |
| 5.15 | 1.14 | 0.94 | 0.08 | 0.18 | 0 | 0.71 |
| 5.25 | 0.95 | 0.52 | 0.36 | 0.10 | 0 | 0.09 |
| 5.35 | 0.76 | 0.26 | 1.08 | 0.42 | 0 | 0 |
| 5.45 | 0.87 | 0.41 | 1.63 | 1.49 | 0 | 0 |
| 5.55 | 1.24 | 0.96 | 1.35 | 3.00 | 0 | 0 |
| 5.65 | 1.45 | 1.56 | 0.60 | 3.40 | 0.02 | 0 |
| 5.75 | 1.40 | 1.79 | 0.18 | 2.02 | 0.15 | 0 |
| 5.85 | 1.13 | 1.93 | 0.18 | 0.67 | 0.91 | 0 |
| 5.95 | 0.75 | 1.88 | 0.55 | 0.13 | 2.81 | 0 |

At 900 K:

| r (Å) | O–O | O–As | O–Er | As–As | As–Er | Er–Er |
| --- | --- | --- | --- | --- | --- | --- |
| 1.65 | 0 | 0.84 | 0 | 0 | 0 | 0 |
| 1.75 | 0 | 7.86 | 0 | 0 | 0 | 0 |
| 1.85 | 0 | 10.05 | 0 | 0 | 0 | 0 |
| 1.95 | 0 | 3.86 | 0 | 0 | 0 | 0 |
| 2.05 | 0 | 0.77 | 0.42 | 0 | 0 | 0 |
| 2.15 | 0.01 | 0.12 | 2.61 | 0 | 0 | 0 |
| 2.25 | 0.31 | 0.02 | 5.30 | 0 | 0 | 0 |
| 2.35 | 1.22 | 0 | 4.20 | 0 | 0 | 0 |
| 2.45 | 1.78 | 0 | 1.85 | 0 | 0 | 0 |
| 2.55 | 2.68 | 0 | 0.54 | 0.12 | 0 | 0 |
| 2.65 | 3.29 | 0 | 0.14 | 2.28 | 0 | 0 |
| 2.75 | 2.62 | 0 | 0.10 | 6.39 | 0 | 0 |
| 2.85 | 1.52 | 0 | 0.16 | 4.53 | 0 | 0 |
| 2.95 | 0.99 | 0 | 0.33 | 1.67 | 0 | 0 |
| 3.05 | 0.99 | 0.01 | 0.63 | 0.26 | 0 | 0 |
| 3.15 | 1.03 | 0.08 | 0.98 | 0.01 | 0 | 0 |
| 3.25 | 1.04 | 0.41 | 1.30 | 0 | 0.01 | 0 |
| 3.35 | 0.96 | 1.20 | 1.36 | 0 | 0.18 | 0 |
| 3.45 | 0.87 | 1.99 | 1.19 | 0 | 1.03 | 0 |
| 3.55 | 0.95 | 1.73 | 0.79 | 0 | 4.04 | 0 |
| 3.65 | 0.89 | 0.86 | 0.67 | 0 | 8.30 | 0 |
| 3.75 | 0.53 | 0.27 | 0.88 | 0 | 10.09 | 0 |
| 3.85 | 0.29 | 0.16 | 1.15 | 0 | 6.71 | 0 |
| 3.95 | 0.31 | 0.47 | 1.22 | 0 | 2.82 | 0 |
| 4.05 | 0.41 | 1.24 | 0.98 | 0 | 0.75 | 0 |
| 4.15 | 0.49 | 2.38 | 0.82 | 0 | 0.12 | 0.01 |
| 4.25 | 0.44 | 2.65 | 1.01 | 0 | 0.02 | 0.05 |
| 4.35 | 0.40 | 1.90 | 1.83 | 0 | 0 | 0.15 |
| 4.45 | 0.51 | 1.30 | 2.66 | 0.04 | 0 | 0.53 |
| 4.55 | 0.87 | 1.04 | 2.87 | 0.32 | 0 | 1.20 |
| 4.65 | 1.44 | 0.83 | 1.97 | 1.26 | 0 | 2.36 |
| 4.75 | 1.93 | 0.52 | 0.87 | 3.03 | 0 | 4.01 |
| 4.85 | 2.03 | 0.36 | 0.28 | 4.08 | 0 | 5.86 |
| 4.95 | 1.70 | 0.47 | 0.06 | 2.96 | 0 | 5.52 |
| 5.05 | 1.32 | 0.71 | 0.04 | 1.25 | 0 | 3.33 |
| 5.15 | 1.12 | 0.81 | 0.15 | 0.42 | 0 | 1.38 |
| 5.25 | 0.99 | 0.61 | 0.45 | 0.22 | 0 | 0.56 |
| 5.35 | 0.87 | 0.42 | 0.91 | 0.60 | 0 | 0.14 |
| 5.45 | 0.96 | 0.52 | 1.32 | 1.48 | 0 | 0.01 |
| 5.55 | 1.15 | 0.88 | 1.23 | 2.52 | 0.01 | 0 |
| 5.65 | 1.34 | 1.36 | 0.80 | 2.92 | 0.07 | 0 |
| 5.75 | 1.32 | 1.65 | 0.39 | 2.16 | 0.35 | 0 |
| 5.85 | 1.13 | 1.86 | 0.32 | 1.00 | 1.09 | 0 |
| 5.95 | 0.85 | 1.84 | 0.54 | 0.35 | 2.32 | 0 |

At 1175 K:

| r (Å) | O–O | O–As | O–Er | As–As | As–Er | Er–Er |
| --- | --- | --- | --- | --- | --- | --- |
| 1.55 | 0 | 0.01 | 0 | 0 | 0 | 0 |
| 1.65 | 0 | 1.21 | 0 | 0 | 0 | 0 |
| 1.75 | 0 | 7.57 | 0 | 0 | 0 | 0 |
| 1.85 | 0 | 9.28 | 0 | 0 | 0 | 0 |
| 1.95 | 0 | 4.05 | 0.03 | 0 | 0 | 0 |
| 2.05 | 0 | 1.12 | 0.61 | 0 | 0 | 0 |
| 2.15 | 0.02 | 0.24 | 2.81 | 0 | 0 | 0 |
| 2.25 | 0.38 | 0.06 | 4.53 | 0 | 0 | 0 |
| 2.35 | 1.22 | 0.01 | 3.96 | 0 | 0 | 0 |
| 2.45 | 1.86 | 0 | 2.02 | 0.01 | 0 | 0 |
| 2.55 | 2.50 | 0 | 0.76 | 0.15 | 0 | 0 |
| 2.65 | 3.04 | 0 | 0.32 | 2.22 | 0 | 0 |
| 2.75 | 2.60 | 0 | 0.19 | 5.67 | 0 | 0 |
| 2.85 | 1.70 | 0 | 0.25 | 4.79 | 0 | 0 |
| 2.95 | 1.12 | 0 | 0.45 | 1.91 | 0 | 0 |
| 3.05 | 0.97 | 0.02 | 0.65 | 0.47 | 0 | 0 |
| 3.15 | 0.99 | 0.12 | 0.94 | 0.04 | 0 | 0 |
| 3.25 | 1.02 | 0.47 | 1.04 | 0 | 0.06 | 0 |
| 3.35 | 0.95 | 1.11 | 1.24 | 0 | 0.30 | 0 |
| 3.45 | 0.86 | 1.68 | 1.08 | 0 | 1.58 | 0 |
| 3.55 | 0.94 | 1.64 | 0.88 | 0 | 4.15 | 0 |
| 3.65 | 0.88 | 1.03 | 0.84 | 0 | 7.61 | 0 |
| 3.75 | 0.60 | 0.45 | 0.86 | 0 | 8.58 | 0 |
| 3.85 | 0.36 | 0.30 | 1.11 | 0 | 6.58 | 0 |
| 3.95 | 0.32 | 0.58 | 1.15 | 0 | 3.62 | 0 |
| 4.05 | 0.40 | 1.24 | 1.02 | 0 | 1.25 | 0 |
| 4.15 | 0.43 | 2.09 | 0.97 | 0 | 0.33 | 0.06 |
| 4.25 | 0.42 | 2.38 | 1.20 | 0 | 0.08 | 0.07 |
| 4.35 | 0.44 | 1.97 | 1.72 | 0.01 | 0.03 | 0.17 |
| 4.45 | 0.57 | 1.38 | 2.38 | 0.08 | 0 | 0.70 |
| 4.55 | 0.89 | 1.06 | 2.51 | 0.42 | 0 | 1.44 |
| 4.65 | 1.35 | 0.81 | 2.01 | 1.27 | 0 | 2.40 |
| 4.75 | 1.79 | 0.62 | 1.09 | 2.77 | 0 | 3.48 |
| 4.85 | 1.92 | 0.48 | 0.45 | 3.58 | 0 | 5.07 |
| 4.95 | 1.73 | 0.52 | 0.16 | 2.99 | 0 | 5.18 |
| 5.05 | 1.40 | 0.65 | 0.10 | 1.54 | 0 | 3.50 |
| 5.15 | 1.16 | 0.71 | 0.20 | 0.67 | 0 | 1.91 |
| 5.25 | 1.03 | 0.62 | 0.46 | 0.39 | 0 | 0.86 |
| 5.35 | 0.96 | 0.53 | 0.87 | 0.66 | 0 | 0.25 |
| 5.45 | 1.00 | 0.59 | 1.14 | 1.44 | 0 | 0.09 |
| 5.55 | 1.11 | 0.86 | 1.09 | 2.31 | 0.02 | 0.02 |
| 5.65 | 1.22 | 1.22 | 0.83 | 2.56 | 0.15 | 0 |
| 5.75 | 1.25 | 1.57 | 0.56 | 2.10 | 0.48 | 0 |
| 5.85 | 1.12 | 1.79 | 0.43 | 1.17 | 1.12 | 0 |
| 5.95 | 0.90 | 1.78 | 0.54 | 0.57 | 2.09 | 0 |

At 1475 K:

| r (Å) | O–O | O–As | O–Er | As–As | As–Er | Er–Er |
| --- | --- | --- | --- | --- | --- | --- |
| 1.55 | 0 | 0.05 | 0 | 0 | 0 | 0 |
| 1.65 | 0 | 1.74 | 0 | 0 | 0 | 0 |
| 1.75 | 0 | 7.28 | 0 | 0 | 0 | 0 |
| 1.85 | 0 | 8.21 | 0 | 0 | 0 | 0 |
| 1.95 | 0 | 4.18 | 0.11 | 0 | 0 | 0 |
| 2.05 | 0 | 1.46 | 0.96 | 0 | 0 | 0 |
| 2.15 | 0.05 | 0.47 | 2.77 | 0 | 0 | 0 |
| 2.25 | 0.42 | 0.15 | 4.09 | 0 | 0 | 0 |
| 2.35 | 1.20 | 0.06 | 3.40 | 0 | 0 | 0 |
| 2.45 | 1.89 | 0.02 | 2.05 | 0.01 | 0 | 0 |
| 2.55 | 2.53 | 0 | 1.08 | 0.34 | 0 | 0 |
| 2.65 | 2.80 | 0 | 0.57 | 2.21 | 0 | 0 |
| 2.75 | 2.44 | 0 | 0.36 | 5.14 | 0 | 0 |
| 2.85 | 1.81 | 0 | 0.34 | 4.45 | 0 | 0 |
| 2.95 | 1.28 | 0.01 | 0.45 | 2.30 | 0 | 0 |
| 3.05 | 1.02 | 0.05 | 0.63 | 0.67 | 0 | 0 |
| 3.15 | 1.00 | 0.19 | 0.84 | 0.16 | 0.01 | 0 |
| 3.25 | 0.95 | 0.53 | 0.97 | 0.02 | 0.14 | 0 |
| 3.35 | 0.89 | 1.03 | 1.04 | 0.01 | 0.67 | 0 |
| 3.45 | 0.89 | 1.47 | 1.07 | 0 | 1.96 | 0 |
| 3.55 | 0.94 | 1.47 | 0.90 | 0 | 4.22 | 0 |
| 3.65 | 0.88 | 1.09 | 0.94 | 0 | 6.32 | 0 |
| 3.75 | 0.66 | 0.64 | 0.95 | 0 | 7.48 | 0 |
| 3.85 | 0.46 | 0.46 | 1.03 | 0 | 6.16 | 0 |
| 3.95 | 0.36 | 0.67 | 1.07 | 0 | 4.04 | 0.01 |
| 4.05 | 0.38 | 1.19 | 1.00 | 0 | 2.07 | 0.04 |
| 4.15 | 0.40 | 1.82 | 1.09 | 0 | 0.83 | 0.07 |
| 4.25 | 0.42 | 2.15 | 1.39 | 0 | 0.25 | 0.19 |
| 4.35 | 0.49 | 1.92 | 1.70 | 0.04 | 0.07 | 0.45 |
| 4.45 | 0.63 | 1.54 | 2.11 | 0.16 | 0.02 | 0.77 |
| 4.55 | 0.92 | 1.13 | 2.22 | 0.51 | 0 | 1.24 |
| 4.65 | 1.29 | 0.87 | 1.86 | 1.35 | 0 | 2.34 |
| 4.75 | 1.64 | 0.68 | 1.26 | 2.40 | 0 | 3.40 |
| 4.85 | 1.78 | 0.55 | 0.70 | 3.13 | 0 | 4.27 |
| 4.95 | 1.69 | 0.55 | 0.31 | 2.78 | 0 | 4.39 |
| 5.05 | 1.45 | 0.60 | 0.23 | 1.78 | 0 | 3.64 |
| 5.15 | 1.21 | 0.65 | 0.27 | 0.98 | 0 | 2.35 |
| 5.25 | 1.06 | 0.63 | 0.48 | 0.66 | 0 | 1.27 |
| 5.35 | 1.02 | 0.60 | 0.76 | 0.85 | 0 | 0.49 |
| 5.45 | 1.02 | 0.67 | 0.95 | 1.37 | 0.02 | 0.21 |
| 5.55 | 1.09 | 0.87 | 0.99 | 1.93 | 0.08 | 0.09 |
| 5.65 | 1.17 | 1.16 | 0.89 | 2.21 | 0.20 | 0.03 |
| 5.75 | 1.18 | 1.46 | 0.68 | 1.94 | 0.62 | 0.01 |
| 5.85 | 1.11 | 1.66 | 0.56 | 1.35 | 1.16 | 0.01 |
| 5.95 | 0.96 | 1.67 | 0.56 | 0.80 | 1.87 | 0.01 |

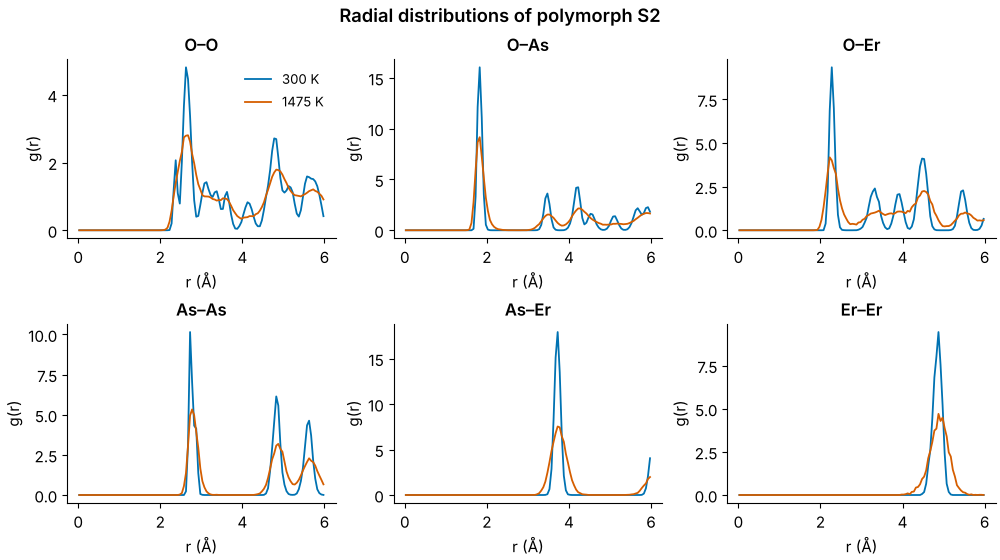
The radial distribution of each pair of elements in polymorph S2, at 300 and 1475 K.

The number of neighbours is the integral of 4πr²ρ g(r) out to the minimum after the first peak, on the finer steps. A peak under 0.8 doesn't count, and a pair is left out unless g(r), smoothed, then falls to under 1 and under 0.6 of the peak within the range gathered.

| T (K) | Pair | Peak (Å) | Height | Minimum (Å) | Of the second round the first | Of the first round the second |
| --- | --- | --- | --- | --- | --- | --- |
| 300 | O–O | 2.62 | 4.8 | 2.95 | 7.18 | 7.18 |
| 600 | O–O | 2.62 | 3.9 | 3.90 | 14.13 | 14.13 |
| 900 | O–O | 2.68 | 3.3 | 3.95 | 14.34 | 14.34 |
| 1175 | O–O | 2.62 | 3.0 | 3.95 | 14.37 | 14.37 |
| 1475 | O–O | 2.68 | 2.8 | 4.00 | 14.56 | 14.56 |
| 300 | O–As | 1.83 | 16.0 | 2.25 | 2.00 | 6.00 |
| 600 | O–As | 1.83 | 12.9 | 2.45 | 2.00 | 6.00 |
| 900 | O–As | 1.83 | 11.2 | 2.55 | 2.00 | 6.00 |
| 1175 | O–As | 1.83 | 10.3 | 2.75 | 2.00 | 6.00 |
| 1475 | O–As | 1.83 | 9.2 | 2.80 | 2.00 | 6.00 |
| 300 | O–Er | 2.27 | 9.3 | 2.75 | 0.67 | 6.00 |
| 600 | O–Er | 2.27 | 6.5 | 2.75 | 0.67 | 6.01 |
| 900 | O–Er | 2.27 | 5.5 | 2.75 | 0.67 | 6.04 |
| 1175 | O–Er | 2.27 | 4.7 | 2.80 | 0.68 | 6.10 |
| 1475 | O–Er | 2.23 | 4.2 | 2.85 | 0.70 | 6.27 |
| 300 | As–As | 2.73 | 10.1 | 3.20 | 3.00 | 3.00 |
| 600 | As–As | 2.73 | 7.2 | 3.25 | 3.00 | 3.00 |
| 900 | As–As | 2.78 | 6.6 | 3.30 | 3.00 | 3.00 |
| 1175 | As–As | 2.78 | 5.9 | 3.35 | 3.00 | 3.00 |
| 1475 | As–As | 2.78 | 5.3 | 3.65 | 3.00 | 3.00 |
| 300 | As–Er | 3.73 | 17.9 | 4.20 | 4.00 | 12.00 |
| 600 | As–Er | 3.73 | 12.4 | 4.45 | 4.00 | 12.00 |
| 900 | As–Er | 3.73 | 10.4 | 4.50 | 4.00 | 12.00 |
| 1175 | As–Er | 3.73 | 8.8 | 4.55 | 4.00 | 12.00 |
| 1475 | As–Er | 3.73 | 7.5 | 4.75 | 4.00 | 12.00 |
| 300 | Er–Er | 4.88 | 9.4 | 5.35 | 5.00 | 5.00 |
| 600 | Er–Er | 4.88 | 7.7 | 5.45 | 5.00 | 5.00 |
| 900 | Er–Er | 4.88 | 6.2 | 5.60 | 5.00 | 5.00 |
| 1175 | Er–Er | 4.93 | 5.6 | 5.75 | 5.00 | 5.00 |
| 1475 | Er–Er | 4.88 | 4.7 | 5.85 | 5.00 | 5.00 |

### Vibrational spectra

Each element's spectrum is the power of the Fourier transform of its velocities, in overlapping windows of 4 ps, with the frequencies corrected for the time step. For comparison the 936 harmonic modes of the same box were found at 0 K by finite displacements, up to 24.2 THz, and none is imaginary beyond 0.3i THz. The difference between the two is from expansion and anharmonic motion.

The spectrum of O in 1/THz, smoothed by a Gaussian of σ = 0.30 THz, up to 27.8 THz and without the empty rows:

| THz | Harmonic | 300 K | 600 K | 900 K | 1175 K | 1475 K |
| --- | --- | --- | --- | --- | --- | --- |
| 0.25 | 0.001 | 0.000 | 0.000 | 0.000 | 0.000 | 0.000 |
| 0.75 | 0.000 | 0.000 | 0.000 | 0.000 | 0.000 | 0.001 |
| 1.25 | 0.001 | 0.001 | 0.002 | 0.002 | 0.002 | 0.003 |
| 1.75 | 0.007 | 0.007 | 0.007 | 0.007 | 0.008 | 0.009 |
| 2.25 | 0.011 | 0.012 | 0.011 | 0.012 | 0.012 | 0.011 |
| 2.75 | 0.011 | 0.013 | 0.011 | 0.013 | 0.013 | 0.014 |
| 3.25 | 0.012 | 0.015 | 0.014 | 0.015 | 0.016 | 0.017 |
| 3.75 | 0.019 | 0.018 | 0.017 | 0.016 | 0.015 | 0.016 |
| 4.25 | 0.011 | 0.015 | 0.014 | 0.016 | 0.018 | 0.020 |
| 4.75 | 0.018 | 0.022 | 0.019 | 0.021 | 0.022 | 0.022 |
| 5.25 | 0.023 | 0.020 | 0.019 | 0.018 | 0.018 | 0.018 |
| 5.75 | 0.012 | 0.011 | 0.012 | 0.013 | 0.015 | 0.018 |
| 6.25 | 0.011 | 0.012 | 0.012 | 0.015 | 0.018 | 0.021 |
| 6.75 | 0.015 | 0.018 | 0.020 | 0.023 | 0.025 | 0.027 |
| 7.25 | 0.026 | 0.024 | 0.026 | 0.028 | 0.030 | 0.035 |
| 7.75 | 0.027 | 0.030 | 0.038 | 0.042 | 0.046 | 0.050 |
| 8.25 | 0.052 | 0.055 | 0.056 | 0.062 | 0.063 | 0.059 |
| 8.75 | 0.064 | 0.061 | 0.057 | 0.059 | 0.059 | 0.054 |
| 9.25 | 0.045 | 0.049 | 0.055 | 0.056 | 0.057 | 0.057 |
| 9.75 | 0.069 | 0.061 | 0.063 | 0.058 | 0.055 | 0.058 |
| 10.25 | 0.056 | 0.054 | 0.051 | 0.052 | 0.053 | 0.058 |
| 10.75 | 0.049 | 0.055 | 0.058 | 0.054 | 0.051 | 0.053 |
| 11.25 | 0.059 | 0.055 | 0.049 | 0.046 | 0.043 | 0.046 |
| 11.75 | 0.033 | 0.039 | 0.039 | 0.043 | 0.039 | 0.041 |
| 12.25 | 0.041 | 0.035 | 0.033 | 0.034 | 0.033 | 0.038 |
| 12.75 | 0.019 | 0.018 | 0.025 | 0.031 | 0.037 | 0.043 |
| 13.25 | 0.019 | 0.027 | 0.038 | 0.043 | 0.045 | 0.046 |
| 13.75 | 0.039 | 0.041 | 0.044 | 0.046 | 0.045 | 0.044 |
| 14.25 | 0.033 | 0.038 | 0.041 | 0.042 | 0.040 | 0.041 |
| 14.75 | 0.032 | 0.040 | 0.041 | 0.040 | 0.038 | 0.040 |
| 15.25 | 0.048 | 0.042 | 0.041 | 0.039 | 0.041 | 0.041 |
| 15.75 | 0.042 | 0.039 | 0.042 | 0.044 | 0.044 | 0.043 |
| 16.25 | 0.041 | 0.047 | 0.050 | 0.048 | 0.047 | 0.046 |
| 16.75 | 0.059 | 0.053 | 0.050 | 0.052 | 0.052 | 0.049 |
| 17.25 | 0.049 | 0.052 | 0.056 | 0.055 | 0.055 | 0.051 |
| 17.75 | 0.062 | 0.064 | 0.063 | 0.055 | 0.054 | 0.051 |
| 18.25 | 0.063 | 0.071 | 0.061 | 0.053 | 0.052 | 0.052 |
| 18.75 | 0.080 | 0.062 | 0.048 | 0.050 | 0.053 | 0.053 |
| 19.25 | 0.039 | 0.044 | 0.048 | 0.053 | 0.054 | 0.055 |
| 19.75 | 0.044 | 0.052 | 0.054 | 0.056 | 0.056 | 0.056 |
| 20.25 | 0.061 | 0.056 | 0.053 | 0.053 | 0.054 | 0.056 |
| 20.75 | 0.054 | 0.049 | 0.046 | 0.052 | 0.057 | 0.060 |
| 21.25 | 0.031 | 0.039 | 0.052 | 0.063 | 0.068 | 0.068 |
| 21.75 | 0.038 | 0.056 | 0.071 | 0.079 | 0.080 | 0.076 |
| 22.25 | 0.075 | 0.087 | 0.094 | 0.097 | 0.090 | 0.074 |
| 22.75 | 0.128 | 0.134 | 0.119 | 0.092 | 0.076 | 0.058 |
| 23.25 | 0.168 | 0.115 | 0.083 | 0.057 | 0.047 | 0.038 |
| 23.75 | 0.075 | 0.053 | 0.041 | 0.029 | 0.025 | 0.024 |
| 24.25 | 0.026 | 0.019 | 0.017 | 0.015 | 0.015 | 0.016 |
| 24.75 | 0.002 | 0.005 | 0.008 | 0.009 | 0.010 | 0.011 |
| 25.25 | 0.000 | 0.003 | 0.006 | 0.007 | 0.008 | 0.009 |
| 25.75 | 0.000 | 0.002 | 0.004 | 0.005 | 0.006 | 0.007 |
| 26.25 | 0.000 | 0.002 | 0.003 | 0.004 | 0.004 | 0.005 |
| 26.75 | 0.000 | 0.001 | 0.002 | 0.003 | 0.004 | 0.004 |
| 27.25 | 0.000 | 0.001 | 0.002 | 0.002 | 0.003 | 0.004 |
| 27.75 | 0.000 | 0.001 | 0.002 | 0.002 | 0.002 | 0.003 |

The spectrum of As in 1/THz, smoothed by a Gaussian of σ = 0.30 THz, up to 27.8 THz and without the empty rows:

| THz | Harmonic | 300 K | 600 K | 900 K | 1175 K | 1475 K |
| --- | --- | --- | --- | --- | --- | --- |
| 0.25 | 0.006 | 0.000 | 0.000 | 0.000 | 0.000 | 0.000 |
| 0.75 | 0.000 | 0.000 | 0.000 | 0.001 | 0.001 | 0.002 |
| 1.25 | 0.003 | 0.005 | 0.007 | 0.009 | 0.011 | 0.016 |
| 1.75 | 0.033 | 0.031 | 0.034 | 0.035 | 0.039 | 0.042 |
| 2.25 | 0.053 | 0.059 | 0.051 | 0.057 | 0.059 | 0.058 |
| 2.75 | 0.052 | 0.063 | 0.055 | 0.061 | 0.066 | 0.074 |
| 3.25 | 0.058 | 0.071 | 0.071 | 0.077 | 0.082 | 0.089 |
| 3.75 | 0.087 | 0.085 | 0.080 | 0.075 | 0.077 | 0.086 |
| 4.25 | 0.044 | 0.066 | 0.062 | 0.081 | 0.104 | 0.121 |
| 4.75 | 0.094 | 0.127 | 0.115 | 0.139 | 0.147 | 0.141 |
| 5.25 | 0.146 | 0.137 | 0.133 | 0.127 | 0.121 | 0.098 |
| 5.75 | 0.109 | 0.098 | 0.095 | 0.083 | 0.079 | 0.066 |
| 6.25 | 0.090 | 0.074 | 0.060 | 0.050 | 0.048 | 0.046 |
| 6.75 | 0.030 | 0.034 | 0.030 | 0.032 | 0.035 | 0.040 |
| 7.25 | 0.022 | 0.024 | 0.030 | 0.038 | 0.045 | 0.052 |
| 7.75 | 0.038 | 0.043 | 0.061 | 0.065 | 0.064 | 0.063 |
| 8.25 | 0.078 | 0.064 | 0.070 | 0.067 | 0.065 | 0.062 |
| 8.75 | 0.051 | 0.052 | 0.058 | 0.063 | 0.062 | 0.059 |
| 9.25 | 0.057 | 0.062 | 0.070 | 0.064 | 0.058 | 0.054 |
| 9.75 | 0.074 | 0.063 | 0.061 | 0.051 | 0.048 | 0.047 |
| 10.25 | 0.047 | 0.047 | 0.043 | 0.041 | 0.041 | 0.045 |
| 10.75 | 0.037 | 0.041 | 0.041 | 0.039 | 0.042 | 0.051 |
| 11.25 | 0.033 | 0.036 | 0.045 | 0.055 | 0.059 | 0.070 |
| 11.75 | 0.042 | 0.062 | 0.083 | 0.098 | 0.085 | 0.077 |
| 12.25 | 0.131 | 0.116 | 0.109 | 0.092 | 0.069 | 0.061 |
| 12.75 | 0.106 | 0.072 | 0.061 | 0.051 | 0.048 | 0.047 |
| 13.25 | 0.036 | 0.041 | 0.051 | 0.044 | 0.042 | 0.038 |
| 13.75 | 0.054 | 0.043 | 0.043 | 0.032 | 0.029 | 0.028 |
| 14.25 | 0.030 | 0.023 | 0.021 | 0.019 | 0.019 | 0.020 |
| 14.75 | 0.008 | 0.011 | 0.012 | 0.014 | 0.015 | 0.017 |
| 15.25 | 0.004 | 0.007 | 0.010 | 0.012 | 0.015 | 0.016 |
| 15.75 | 0.006 | 0.009 | 0.012 | 0.014 | 0.015 | 0.016 |
| 16.25 | 0.011 | 0.014 | 0.015 | 0.017 | 0.017 | 0.018 |
| 16.75 | 0.016 | 0.016 | 0.017 | 0.019 | 0.020 | 0.019 |
| 17.25 | 0.015 | 0.018 | 0.022 | 0.021 | 0.021 | 0.020 |
| 17.75 | 0.024 | 0.026 | 0.026 | 0.021 | 0.020 | 0.019 |
| 18.25 | 0.028 | 0.028 | 0.023 | 0.019 | 0.020 | 0.019 |
| 18.75 | 0.029 | 0.023 | 0.019 | 0.019 | 0.021 | 0.020 |
| 19.25 | 0.015 | 0.017 | 0.019 | 0.021 | 0.022 | 0.021 |
| 19.75 | 0.018 | 0.022 | 0.023 | 0.022 | 0.023 | 0.021 |
| 20.25 | 0.027 | 0.025 | 0.023 | 0.021 | 0.021 | 0.020 |
| 20.75 | 0.025 | 0.022 | 0.019 | 0.020 | 0.020 | 0.019 |
| 21.25 | 0.014 | 0.017 | 0.020 | 0.021 | 0.020 | 0.018 |
| 21.75 | 0.018 | 0.021 | 0.022 | 0.020 | 0.018 | 0.016 |
| 22.25 | 0.025 | 0.022 | 0.020 | 0.017 | 0.016 | 0.014 |
| 22.75 | 0.024 | 0.020 | 0.018 | 0.015 | 0.013 | 0.011 |
| 23.25 | 0.021 | 0.019 | 0.015 | 0.011 | 0.009 | 0.009 |
| 23.75 | 0.017 | 0.013 | 0.009 | 0.007 | 0.006 | 0.006 |
| 24.25 | 0.008 | 0.005 | 0.004 | 0.004 | 0.004 | 0.004 |
| 24.75 | 0.001 | 0.002 | 0.002 | 0.003 | 0.003 | 0.003 |
| 25.25 | 0.000 | 0.001 | 0.002 | 0.002 | 0.002 | 0.002 |
| 25.75 | 0.000 | 0.001 | 0.001 | 0.001 | 0.002 | 0.002 |
| 26.25 | 0.000 | 0.000 | 0.001 | 0.001 | 0.001 | 0.002 |
| 26.75 | 0.000 | 0.000 | 0.001 | 0.001 | 0.001 | 0.001 |
| 27.25 | 0.000 | 0.000 | 0.001 | 0.001 | 0.001 | 0.001 |
| 27.75 | 0.000 | 0.000 | 0.000 | 0.001 | 0.001 | 0.001 |

The spectrum of Er in 1/THz, smoothed by a Gaussian of σ = 0.30 THz, up to 27.8 THz and without the empty rows:

| THz | Harmonic | 300 K | 600 K | 900 K | 1175 K | 1475 K |
| --- | --- | --- | --- | --- | --- | --- |
| 0.25 | 0.013 | 0.000 | 0.000 | 0.001 | 0.001 | 0.001 |
| 0.75 | 0.001 | 0.001 | 0.002 | 0.003 | 0.005 | 0.008 |
| 1.25 | 0.013 | 0.018 | 0.025 | 0.033 | 0.044 | 0.065 |
| 1.75 | 0.167 | 0.162 | 0.165 | 0.197 | 0.230 | 0.243 |
| 2.25 | 0.361 | 0.363 | 0.334 | 0.377 | 0.388 | 0.333 |
| 2.75 | 0.262 | 0.248 | 0.274 | 0.269 | 0.272 | 0.270 |
| 3.25 | 0.212 | 0.219 | 0.238 | 0.234 | 0.258 | 0.296 |
| 3.75 | 0.307 | 0.334 | 0.326 | 0.295 | 0.257 | 0.252 |
| 4.25 | 0.250 | 0.269 | 0.244 | 0.214 | 0.174 | 0.158 |
| 4.75 | 0.118 | 0.121 | 0.117 | 0.110 | 0.102 | 0.100 |
| 5.25 | 0.082 | 0.072 | 0.077 | 0.074 | 0.075 | 0.072 |
| 5.75 | 0.059 | 0.051 | 0.051 | 0.046 | 0.047 | 0.048 |
| 6.25 | 0.034 | 0.036 | 0.031 | 0.029 | 0.029 | 0.029 |
| 6.75 | 0.018 | 0.020 | 0.016 | 0.017 | 0.016 | 0.017 |
| 7.25 | 0.009 | 0.009 | 0.009 | 0.011 | 0.012 | 0.013 |
| 7.75 | 0.006 | 0.007 | 0.010 | 0.011 | 0.012 | 0.012 |
| 8.25 | 0.010 | 0.008 | 0.010 | 0.010 | 0.010 | 0.010 |
| 8.75 | 0.007 | 0.006 | 0.008 | 0.009 | 0.009 | 0.010 |
| 9.25 | 0.007 | 0.008 | 0.010 | 0.009 | 0.009 | 0.009 |
| 9.75 | 0.012 | 0.010 | 0.010 | 0.008 | 0.007 | 0.007 |
| 10.25 | 0.008 | 0.006 | 0.006 | 0.005 | 0.005 | 0.006 |
| 10.75 | 0.005 | 0.005 | 0.005 | 0.004 | 0.004 | 0.005 |
| 11.25 | 0.004 | 0.004 | 0.003 | 0.003 | 0.004 | 0.004 |
| 11.75 | 0.002 | 0.003 | 0.003 | 0.004 | 0.003 | 0.004 |
| 12.25 | 0.004 | 0.003 | 0.003 | 0.003 | 0.003 | 0.003 |
| 12.75 | 0.003 | 0.002 | 0.002 | 0.002 | 0.002 | 0.003 |
| 13.25 | 0.001 | 0.001 | 0.002 | 0.002 | 0.002 | 0.002 |
| 13.75 | 0.002 | 0.002 | 0.002 | 0.002 | 0.002 | 0.002 |
| 14.25 | 0.002 | 0.002 | 0.002 | 0.002 | 0.002 | 0.002 |
| 14.75 | 0.001 | 0.001 | 0.001 | 0.001 | 0.001 | 0.001 |
| 15.25 | 0.000 | 0.000 | 0.001 | 0.001 | 0.001 | 0.001 |
| 15.75 | 0.000 | 0.000 | 0.000 | 0.001 | 0.001 | 0.001 |
| 16.25 | 0.000 | 0.000 | 0.001 | 0.001 | 0.001 | 0.001 |
| 16.75 | 0.000 | 0.000 | 0.001 | 0.001 | 0.001 | 0.001 |
| 17.25 | 0.000 | 0.000 | 0.000 | 0.000 | 0.001 | 0.001 |
| 17.75 | 0.000 | 0.000 | 0.000 | 0.000 | 0.000 | 0.001 |
| 18.25 | 0.000 | 0.000 | 0.000 | 0.000 | 0.000 | 0.001 |
| 18.75 | 0.000 | 0.000 | 0.000 | 0.000 | 0.000 | 0.001 |
| 20.25 | 0.000 | 0.000 | 0.000 | 0.000 | 0.000 | 0.001 |
| 20.75 | 0.000 | 0.000 | 0.000 | 0.000 | 0.000 | 0.001 |
| 21.25 | 0.000 | 0.000 | 0.000 | 0.000 | 0.001 | 0.001 |
| 21.75 | 0.000 | 0.000 | 0.000 | 0.001 | 0.001 | 0.001 |
| 22.25 | 0.000 | 0.001 | 0.001 | 0.001 | 0.001 | 0.001 |
| 22.75 | 0.001 | 0.002 | 0.002 | 0.002 | 0.001 | 0.001 |
| 23.25 | 0.003 | 0.002 | 0.001 | 0.001 | 0.001 | 0.001 |
| 23.75 | 0.001 | 0.001 | 0.001 | 0.000 | 0.000 | 0.000 |

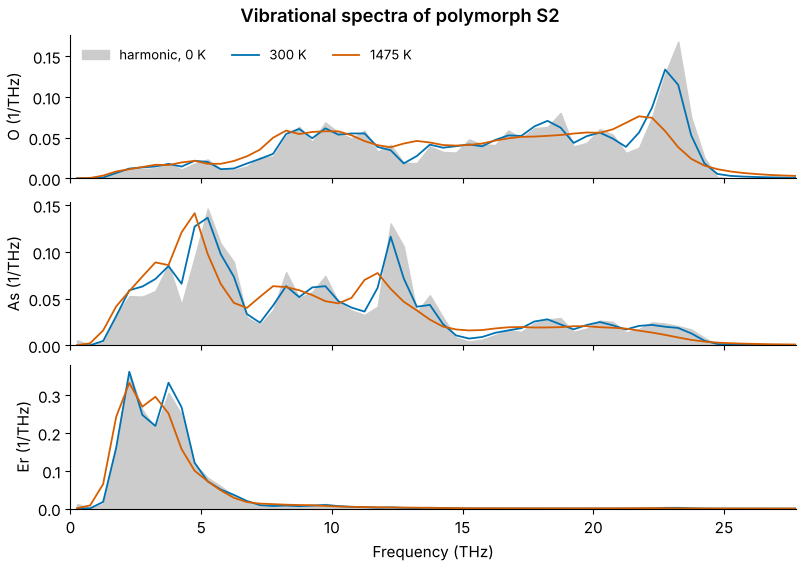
Each element's vibrational spectrum in polymorph S2, from its velocities at 300 and 1475 K, over the harmonic spectrum of the same box at 0 K (grey). Each curve has an area of 1.

Each element's mean frequency is the first moment of its spectrum before smoothing, from 0.2 THz to a quarter above the highest harmonic mode. Broad tails count in it, so it can rise while the peaks fall. The table has it in THz, with the error from the scatter between parts of the run, and its change from the harmonic one.

| Element | Harmonic | 300 K | 600 K | 900 K | 1175 K | 1475 K |
| --- | --- | --- | --- | --- | --- | --- |
| O | 15.90 | 15.72 ± 0.09 (−1.1%) | 15.61 ± 0.03 (−1.8%) | 15.35 ± 0.01 (−3.4%) | 15.20 ± 0.05 (−4.4%) | 14.96 ± 0.03 (−5.9%) |
| As | 9.91 | 9.71 ± 0.08 (−2.0%) | 9.80 ± 0.04 (−1.1%) | 9.52 ± 0.02 (−3.9%) | 9.32 ± 0.09 (−5.9%) | 9.17 ± 0.05 (−7.4%) |
| Er | 3.71 | 3.74 ± 0.02 (+0.9%) | 3.75 ± 0.02 (+1.2%) | 3.67 ± 0.05 (−1.1%) | 3.59 ± 0.05 (−3.2%) | 3.59 ± 0.02 (−3.2%) |

In the runs beside the melt the potential warned, for 8% of the configurations, that its answers are less reliable.

## Core-level photoemission of ErAs3O9, polymorph S2

A core electron's binding energy is the cost of taking it out, and has two parts. The first is the depth of its level in the ground state, which follows the electrostatic potential at the atom. The second is the energy that the other electrons gain as they screen the hole. The second's change between crystals can outweigh the first's, so both are calculated. What the hole adds to the depth is E(hole) − E(ground) + the level in that supercell + the images' correction, or in a metal less the Fermi level in place of that correction. Softer PAW files move the zero of all levels, so a supercell's level differs from that in the crystal's own cell.

The depths come from the crystal's own cell, in r²SCAN at a cutoff of 500 eV, on the structure that r²SCAN+rVV10 relaxed. They are repeated in LAK, a meta-GGA of another design, for an error bar. A level includes exchange and correlation, and feels the potential over its own shell, so its shifts differ from shell to shell, and from those of the electrostatic potential at the core. The holes are made one at a time in supercells, in the same functional at 450 eV with the atoms held, and with softer PAW files for the atoms that only screen. They are made on sites that are picked to differ in depth and in neighbours, and each other site takes the screening of the one that is most like it in both.

Every energy with a hole holds a constant of that atom's PAW file, so the sums below aren't binding energies, and only their differences between crystals or sites have meaning. Each crystal's energies are counted from its own valence top, or from its Fermi level if it has no gap. A spectrometer counts from the Fermi level, whose place in a gap depends on the sample, so a measurement would shift all of one insulator's lines together, and their spacings are the safer test. Spin–orbit partners, multiplets and satellites aren't calculated.

Polymorph S2 has the space group P-3m1 and 26 atoms in its cell. The 4f shell of Er is frozen in the core, without spin.

For reference, As2O5 and ErAsO4 are relaxed in the same way and put through the same calculation. They made up the lowest mixture of competing phases at 0 K in the learned potential of the structure search. DFT may favour another mixture, so a sample that split could hold other phases, with other spectra.

### ErAs3O9, polymorph S2

Within 0.02 Å its space group is P-3m1, and its cell of 26 atoms has these vectors in Å, which fix x, y and z: a₁ = (0.0000, 0.0000, 4.8709); a₂ = (8.3535, 0.0000, 0.0000); a₃ = (-4.1768, 7.2344, 0.0000). Each atom's number in VASP's tables for this cell (a supercell has its own), its site and its fractional coordinates are:

```
  1 O1    0.29047 0.54198 0.45802
  2 O1    0.29047 0.91604 0.45802
  3 O1    0.29047 0.54198 0.08396
  4 O2    0.70974 0.12768 0.87232
  5 O2    0.70974 0.74464 0.87232
  6 O2    0.70974 0.12768 0.25536
  7 O3    0.71508 0.78770 0.21230
  8 O3    0.71508 0.42459 0.21230
  9 O3    0.71508 0.78770 0.57540
 10 O2    0.29026 0.87232 0.12768
 11 O2    0.29026 0.25536 0.12768
 12 O2    0.29026 0.87232 0.74464
 13 O3    0.28492 0.57540 0.78770
 14 O3    0.28492 0.21230 0.42459
 15 O3    0.28492 0.21230 0.78770
 16 O1    0.70953 0.45802 0.54198
 17 O1    0.70953 0.08396 0.54198
 18 O1    0.70953 0.45802 0.91604
 19 As1   0.50000 0.67171 0.67171
 20 As1   0.50000 0.00000 0.32829
 21 As1   0.50000 0.32829 0.00000
 22 As1   0.50000 0.67171 0.00000
 23 As1   0.50000 0.32829 0.32829
 24 As1   0.50000 0.00000 0.67171
 25 Er1   0.00517 0.66667 0.33333
 26 Er1   0.99483 0.33333 0.66667
```

| Site | Atoms in the cell | Neighbours (within 1.2 times either atom's nearest, as they are or scaled by covalent radii, with no atom but hydrogen between; a cation among anions lists only those) |
| --- | --- | --- |
| O1 | 6 | 2 As at 1.86 Å; 1 Er at 2.28 Å |
| O2 | 6 | 2 As at 1.79 Å |
| O3 | 6 | 2 As at 1.86 Å; 1 Er at 2.25 Å |
| As1 | 6 | 6 O at 1.79–1.86 Å |
| Er1 | 2 | 6 O at 2.25–2.28 Å |

The ground state in r²SCAN, on a 5×3×3 mesh, where the highest filled level is at 2.7997 and the lowest empty one at 6.9017 eV. Its core levels, by atom, are:

```
       N       E                     dE             d eps       ncg     rms          rms(c)
DAV:   7    -0.312420442744E+03   -0.44023E-05   -0.94925E-06  2192   0.239E-02
   1 F= -.31242044E+03 E0= -.31242044E+03  d E =-.126600E-14

the core state eigenenergies are
   1-  1s   -514.6455
   2-  1s   -514.6456
   3-  1s   -514.6455
   4-  1s   -514.1287
   5-  1s   -514.1285
   6-  1s   -514.1288
   7-  1s   -514.5129
   8-  1s   -514.5129
   9-  1s   -514.5129
  10-  1s   -514.1287
  11-  1s   -514.1288
  12-  1s   -514.1285
  13-  1s   -514.5129
  14-  1s   -514.5129
  15-  1s   -514.5129
  16-  1s   -514.6455
  17-  1s   -514.6455
  18-  1s   -514.6456
  19-  1s -11782.5874  2s  -1502.8935  2p  -1321.2167  3s   -192.9954  3p   -135.5791
       3d    -40.4955
  20-  1s -11782.5875  2s  -1502.8936  2p  -1321.2168  3s   -192.9954  3p   -135.5792
       3d    -40.4955
  21-  1s -11782.5875  2s  -1502.8936  2p  -1321.2168  3s   -192.9954  3p   -135.5792
       3d    -40.4955
  22-  1s -11782.5875  2s  -1502.8936  2p  -1321.2168  3s   -192.9954  3p   -135.5791
       3d    -40.4955
  23-  1s -11782.5875  2s  -1502.8936  2p  -1321.2168  3s   -192.9954  3p   -135.5792
       3d    -40.4956
  24-  1s -11782.5875  2s  -1502.8936  2p  -1321.2168  3s   -192.9954  3p   -135.5791
       3d    -40.4955
  25-  1s -57525.3674  2s  -9698.0705  2p  -8584.9009  3s  -2187.4568  3p  -1847.5859
       3d  -1423.2035  4s   -438.7085  4p   -326.0069  4d   -174.5224  4f     -7.5601
       5s    -49.8973
  26-  1s -57525.3674  2s  -9698.0705  2p  -8584.9009  3s  -2187.4568  3p  -1847.5859
       3d  -1423.2035  4s   -438.7085  4p   -326.0069  4d   -174.5224  4f     -7.5601
       5s    -49.8973
```

The ground state in LAK, on a 5×3×3 mesh, where the highest filled level is at 2.9141 and the lowest empty one at 7.2863 eV. Its core levels, by atom, are:

```
       N       E                     dE             d eps       ncg     rms          rms(c)
DAV:   9     0.517917252616E+02   -0.47667E-06   -0.42174E-06  1848   0.314E-02
   1 F= 0.51791725E+02 E0= 0.51791725E+02  d E =-.541600E-25

the core state eigenenergies are
   1-  1s   -515.1823
   2-  1s   -515.1824
   3-  1s   -515.1823
   4-  1s   -514.6713
   5-  1s   -514.6712
   6-  1s   -514.6715
   7-  1s   -515.0508
   8-  1s   -515.0508
   9-  1s   -515.0509
  10-  1s   -514.6713
  11-  1s   -514.6715
  12-  1s   -514.6713
  13-  1s   -515.0509
  14-  1s   -515.0508
  15-  1s   -515.0508
  16-  1s   -515.1823
  17-  1s   -515.1822
  18-  1s   -515.1824
  19-  1s -11796.3992  2s  -1509.9234  2p  -1329.0450  3s   -196.4192  3p   -138.6784
       3d    -42.7402
  20-  1s -11796.3993  2s  -1509.9235  2p  -1329.0451  3s   -196.4193  3p   -138.6784
       3d    -42.7403
  21-  1s -11796.3993  2s  -1509.9235  2p  -1329.0451  3s   -196.4193  3p   -138.6784
       3d    -42.7403
  22-  1s -11796.3992  2s  -1509.9235  2p  -1329.0451  3s   -196.4192  3p   -138.6784
       3d    -42.7402
  23-  1s -11796.3993  2s  -1509.9235  2p  -1329.0451  3s   -196.4193  3p   -138.6785
       3d    -42.7403
  24-  1s -11796.3992  2s  -1509.9235  2p  -1329.0451  3s   -196.4192  3p   -138.6784
       3d    -42.7402
  25-  1s -57556.3513  2s  -9716.3326  2p  -8604.8012  3s  -2194.9983  3p  -1855.5377
       3d  -1432.4120  4s   -442.4175  4p   -329.6850  4d   -178.0310  4f     -9.7927
       5s    -50.4780
  26-  1s -57556.3513  2s  -9716.3326  2p  -8604.8012  3s  -2194.9983  3p  -1855.5377
       3d  -1432.4120  4s   -442.4175  4p   -329.6850  4d   -178.0310  4f     -9.7927
       5s    -50.4780
```

A level's depth is the highest filled level less its own energy:

| Site | Shell | Depth in r²SCAN (eV) | Depth in LAK (eV) |
| --- | --- | --- | --- |
| O1 | 1s | 517.445 | 518.096 |
| O2 | 1s | 516.928 | 517.585 |
| O3 | 1s | 517.313 | 517.965 |
| As1 | 3d | 43.295 | 45.654 |
| Er1 | 3d | 1426.003 | 1435.326 |

Its holes are made in a supercell of 52 atoms, in which a hole's images lie at least 8.4 Å away. The electron leaves the cell, whose charge a uniform background cancels.

The charge's images are screened by the electrons' permittivity, which r²SCAN gives, for independent particles and at zero frequency, as:

```
  frequency dependent      REAL DIELECTRIC FUNCTION (independent particle, no local field effects) density-density
     E(ev)        X           Y           Z          XY          YZ          ZX
  --------------------------------------------------------------------------------------------------------------
    0.000000    3.767128    3.767128    3.542523   -0.000000    0.000000    0.000000
```

With it, Ewald's sum for a point charge in this supercell gives 0.669 eV, which the images have taken off the hole's energy and is added back.

A hole in O1's 1s shell, on a 3×2×2 mesh. The settings with the hole are below, and then the last cycles without it and with it.

```
ENCUT = 450
LREAL = Auto
NBANDS = 164
ISMEAR = 0
SIGMA = 0.03
METAGGA = R2SCAN
ICORELEVEL = 2
CLNT = 1
CLN = 1
CLL = 0
CLZ = 1
NELECT = 312.0

       N       E                     dE             d eps       ncg     rms          rms(c)
DAV:   6    -0.623871270999E+03   -0.14193E-03   -0.16566E-03  4480   0.178E-01    0.708E-02
DAV:   7    -0.623871281909E+03   -0.10910E-04   -0.25547E-04  2056   0.748E-02
   1 F= -.62387128E+03 E0= -.62387128E+03  d E =-.254099E-20
the core state eigenenergies are
   1-  1s   -515.4700

       N       E                     dE             d eps       ncg     rms          rms(c)
DAV:  13    -0.753835772416E+03    0.54754E-04   -0.19842E-04  2048   0.112E-01    0.383E-02
DAV:  14    -0.753835765743E+03    0.66722E-05   -0.82708E-05  1608   0.109E-01
   1 F= -.75383577E+03 E0= -.75383577E+03  d E =-.117761E-14
```

VASP's list of core levels for the supercell without the hole has it at -515.4700 eV. So the hole adds (-753.836) − (-623.871) + (-515.470) + 0.669 = -644.766 eV to the level's depth.

A hole in O2's 1s shell, on a 3×2×2 mesh. The settings with the hole are below, and then the last cycles without it and with it.

```
ENCUT = 450
LREAL = Auto
NBANDS = 164
ISMEAR = 0
SIGMA = 0.03
METAGGA = R2SCAN
ICORELEVEL = 2
CLNT = 1
CLN = 1
CLL = 0
CLZ = 1
NELECT = 312.0

       N       E                     dE             d eps       ncg     rms          rms(c)
DAV:   6    -0.623897339960E+03   -0.12887E-03   -0.14515E-03  4384   0.157E-01    0.707E-02
DAV:   7    -0.623897339964E+03   -0.41109E-08   -0.18119E-04  1944   0.749E-02
   1 F= -.62389734E+03 E0= -.62389734E+03  d E =-.120784E-16
the core state eigenenergies are
   1-  1s   -514.9472

       N       E                     dE             d eps       ncg     rms          rms(c)
DAV:  15    -0.754285340720E+03   -0.86606E-04   -0.20585E-04  2128   0.865E-02    0.267E-02
DAV:  16    -0.754285365095E+03   -0.24375E-04   -0.48496E-05  1600   0.955E-02
   1 F= -.75428537E+03 E0= -.75428537E+03  d E =-.186717E-20
```

VASP's list of core levels for the supercell without the hole has it at -514.9472 eV. So the hole adds (-754.285) − (-623.897) + (-514.947) + 0.669 = -644.666 eV to the level's depth.

A hole in O3's 1s shell, on a 3×2×2 mesh. The settings with the hole are below, and then the last cycles without it and with it.

```
ENCUT = 450
LREAL = Auto
NBANDS = 164
ISMEAR = 0
SIGMA = 0.03
METAGGA = R2SCAN
ICORELEVEL = 2
CLNT = 1
CLN = 1
CLL = 0
CLZ = 1
NELECT = 312.0

       N       E                     dE             d eps       ncg     rms          rms(c)
DAV:   6    -0.623870023690E+03   -0.10649E-03   -0.12496E-03  4272   0.156E-01    0.680E-02
DAV:   7    -0.623870038730E+03   -0.15039E-04   -0.26890E-04  2184   0.810E-02
   1 F= -.62387004E+03 E0= -.62387004E+03  d E =-.795135E-23
the core state eigenenergies are
   1-  1s   -515.3385

       N       E                     dE             d eps       ncg     rms          rms(c)
DAV:  12    -0.753925559871E+03    0.10661E-03   -0.85217E-04  4032   0.157E-01    0.740E-02
DAV:  13    -0.753925557617E+03    0.22543E-05   -0.49869E-04  2936   0.108E-01
   1 F= -.75392556E+03 E0= -.75392556E+03  d E =-.209528E-14
```

VASP's list of core levels for the supercell without the hole has it at -515.3385 eV. So the hole adds (-753.926) − (-623.870) + (-515.338) + 0.669 = -644.725 eV to the level's depth.

A hole in As1's 3d shell, on a 3×2×2 mesh. The settings with the hole are below, and then the last cycles without it and with it.

```
ENCUT = 450
LREAL = Auto
NBANDS = 164
ISMEAR = 0
SIGMA = 0.03
METAGGA = R2SCAN
ICORELEVEL = 2
CLNT = 2
CLN = 3
CLL = 2
CLZ = 1
NELECT = 312.0

       N       E                     dE             d eps       ncg     rms          rms(c)
DAV:   6    -0.623893995502E+03   -0.47368E-04   -0.77226E-04  3760   0.119E-01    0.651E-02
DAV:   7    -0.623894009776E+03   -0.14274E-04   -0.11418E-04  1832   0.696E-02
   1 F= -.62389401E+03 E0= -.62389401E+03  d E =-.363476E-20
the core state eigenenergies are
  37-  1s -11783.3075  2s  -1503.6154  2p  -1321.9383  3s   -193.7216  3p   -136.3055
       3d    -41.2227

       N       E                     dE             d eps       ncg     rms          rms(c)
DAV:  11    -0.652922824893E+03   -0.72336E-04   -0.23280E-03  4552   0.200E-01    0.919E-02
DAV:  12    -0.652922807864E+03    0.17028E-04   -0.18714E-04  2224   0.820E-02
   1 F= -.65292281E+03 E0= -.65292281E+03  d E =-.426850E-11
```

VASP's list of core levels for the supercell without the hole has it at -41.2227 eV. So the hole adds (-652.923) − (-623.894) + (-41.223) + 0.669 = -69.583 eV to the level's depth.

A hole in Er1's 3d shell, on a 3×2×2 mesh. The settings with the hole are below, and then the last cycles without it and with it.

```
ENCUT = 450
LREAL = Auto
NBANDS = 164
ISMEAR = 0
SIGMA = 0.03
METAGGA = R2SCAN
ICORELEVEL = 2
CLNT = 3
CLN = 3
CLL = 2
CLZ = 1
NELECT = 312.0

       N       E                     dE             d eps       ncg     rms          rms(c)
DAV:   6    -0.623877155076E+03   -0.73851E-04   -0.90144E-04  3872   0.137E-01    0.693E-02
DAV:   7    -0.623877161647E+03   -0.65712E-05   -0.65480E-05  1680   0.678E-02
   1 F= -.62387716E+03 E0= -.62387716E+03  d E =-.269092E-22
the core state eigenenergies are
  49-  1s -57526.0600  2s  -9698.7632  2p  -8585.5935  3s  -2188.1495  3p  -1848.2786
       3d  -1423.8962  4s   -439.4013  4p   -326.6998  4d   -175.2153  4f     -8.2530
       5s    -50.5904

       N       E                     dE             d eps       ncg     rms          rms(c)
DAV:  28    -0.613218712718E+03    0.25027E-03   -0.38510E-03  4352   0.311E-01    0.179E-01
DAV:  29    -0.613218713359E+03   -0.64163E-06   -0.28499E-04  2512   0.832E-02
   1 F= -.61321871E+03 E0= -.61321871E+03  d E =-.147428E-18
```

VASP's list of core levels for the supercell without the hole has it at -1423.8962 eV. So the hole adds (-613.219) − (-623.877) + (-1423.896) + 0.669 = -1412.569 eV to the level's depth.

| Site | Depth (eV) | Hole taken from | What it adds (eV) | Sum (eV) |
| --- | --- | --- | --- | --- |
| O1 | 517.445 | O1 | -644.766 | -127.320 |
| O2 | 516.928 | O2 | -644.666 | -127.738 |
| O3 | 517.313 | O3 | -644.725 | -127.412 |
| As1 | 43.295 | As1 | -69.583 | -26.287 |
| Er1 | 1426.003 | Er1 | -1412.569 | 13.434 |

### As2O5, a competing phase

Within 0.02 Å its space group is P212121, and its cell of 28 atoms has these vectors in Å, which fix x, y and z: a₁ = (4.6411, 0.0000, 0.0000); a₂ = (0.0000, 8.4100, 0.0000); a₃ = (0.0000, 0.0000, 8.6864). Each atom's number in VASP's tables for this cell (a supercell has its own), its site and its fractional coordinates are:

```
  1 O1    0.55052 0.50324 0.97580
  2 O1    0.05052 0.99676 0.02420
  3 O1    0.44948 0.00324 0.52420
  4 O1    0.94948 0.49676 0.47580
  5 O2    0.71567 0.72177 0.75026
  6 O2    0.21567 0.77823 0.24974
  7 O2    0.28433 0.22177 0.74974
  8 O2    0.78433 0.27823 0.25026
  9 O3    0.41094 0.31975 0.46427
 10 O3    0.91094 0.18025 0.53572
 11 O3    0.58906 0.81975 0.03572
 12 O3    0.08906 0.68025 0.96427
 13 O4    0.65071 0.61509 0.25153
 14 O4    0.15071 0.88491 0.74847
 15 O4    0.34929 0.11509 0.24847
 16 O4    0.84929 0.38491 0.75153
 17 O5    0.18670 0.47784 0.17447
 18 O5    0.68670 0.02216 0.82553
 19 O5    0.81330 0.97784 0.32553
 20 O5    0.31330 0.52216 0.67447
 21 As1   0.38821 0.03105 0.71565
 22 As1   0.88821 0.46895 0.28435
 23 As1   0.61179 0.53105 0.78435
 24 As1   0.11179 0.96895 0.21565
 25 As2   0.38022 0.65330 0.09880
 26 As2   0.88022 0.84670 0.90120
 27 As2   0.61978 0.15330 0.40120
 28 As2   0.11978 0.34670 0.59880
```

| Site | Atoms in the cell | Neighbours (within 1.2 times either atom's nearest, as they are or scaled by covalent radii, with no atom but hydrogen between; a cation among anions lists only those) |
| --- | --- | --- |
| O1 | 4 | 2 As at 1.70–1.83 Å |
| O2 | 4 | 2 As at 1.70–1.85 Å |
| O3 | 4 | 2 As at 1.79–1.80 Å |
| O4 | 4 | 2 As at 1.68–1.85 Å |
| O5 | 4 | 2 As at 1.68–1.85 Å |
| As1 | 4 | 4 O at 1.68–1.70 Å |
| As2 | 4 | 6 O at 1.79–1.85 Å |

The ground state in r²SCAN, on a 5×3×3 mesh, where the highest filled level is at 1.9117 and the lowest empty one at 4.5181 eV. Its core levels, by atom, are:

```
       N       E                     dE             d eps       ncg     rms          rms(c)
DAV:   7    -0.271880660437E+03   -0.91197E-07   -0.37767E-06  1920   0.142E-02
   1 F= -.27188066E+03 E0= -.27188066E+03  d E =-.264039E-12

the core state eigenenergies are
   1-  1s   -515.9234
   2-  1s   -515.9234
   3-  1s   -515.9234
   4-  1s   -515.9234
   5-  1s   -515.9553
   6-  1s   -515.9553
   7-  1s   -515.9553
   8-  1s   -515.9553
   9-  1s   -515.1779
  10-  1s   -515.1779
  11-  1s   -515.1779
  12-  1s   -515.1779
  13-  1s   -515.7414
  14-  1s   -515.7414
  15-  1s   -515.7414
  16-  1s   -515.7414
  17-  1s   -515.7661
  18-  1s   -515.7661
  19-  1s   -515.7661
  20-  1s   -515.7661
  21-  1s -11783.2450  2s  -1503.6688  2p  -1321.9750  3s   -194.0225  3p   -136.6171
       3d    -41.5739
  22-  1s -11783.2450  2s  -1503.6688  2p  -1321.9750  3s   -194.0225  3p   -136.6171
       3d    -41.5739
  23-  1s -11783.2450  2s  -1503.6688  2p  -1321.9750  3s   -194.0225  3p   -136.6171
       3d    -41.5739
  24-  1s -11783.2450  2s  -1503.6688  2p  -1321.9750  3s   -194.0225  3p   -136.6171
       3d    -41.5739
  25-  1s -11784.3081  2s  -1504.5508  2p  -1322.8827  3s   -194.5318  3p   -137.1098
       3d    -42.0033
  26-  1s -11784.3081  2s  -1504.5508  2p  -1322.8827  3s   -194.5318  3p   -137.1098
       3d    -42.0033
  27-  1s -11784.3081  2s  -1504.5508  2p  -1322.8827  3s   -194.5318  3p   -137.1098
       3d    -42.0033
  28-  1s -11784.3081  2s  -1504.5508  2p  -1322.8827  3s   -194.5318  3p   -137.1098
       3d    -42.0033
```

The ground state in LAK, on a 5×3×3 mesh, where the highest filled level is at 2.0048 and the lowest empty one at 4.9086 eV. Its core levels, by atom, are:

```
       N       E                     dE             d eps       ncg     rms          rms(c)
DAV:  14    -0.250078222254E+02   -0.33648E-05   -0.12917E-07  1632   0.312E-03
   1 F= -.25007822E+02 E0= -.25007822E+02  d E =-.212273E-27

the core state eigenenergies are
   1-  1s   -516.4880
   2-  1s   -516.4880
   3-  1s   -516.4880
   4-  1s   -516.4880
   5-  1s   -516.5094
   6-  1s   -516.5094
   7-  1s   -516.5094
   8-  1s   -516.5094
   9-  1s   -515.7404
  10-  1s   -515.7404
  11-  1s   -515.7404
  12-  1s   -515.7404
  13-  1s   -516.2878
  14-  1s   -516.2878
  15-  1s   -516.2878
  16-  1s   -516.2878
  17-  1s   -516.3081
  18-  1s   -516.3081
  19-  1s   -516.3081
  20-  1s   -516.3081
  21-  1s -11796.9923  2s  -1510.6345  2p  -1329.7391  3s   -197.3928  3p   -139.6630
       3d    -43.7660
  22-  1s -11796.9923  2s  -1510.6345  2p  -1329.7391  3s   -197.3928  3p   -139.6630
       3d    -43.7660
  23-  1s -11796.9923  2s  -1510.6344  2p  -1329.7390  3s   -197.3928  3p   -139.6630
       3d    -43.7660
  24-  1s -11796.9923  2s  -1510.6344  2p  -1329.7390  3s   -197.3928  3p   -139.6630
       3d    -43.7660
  25-  1s -11798.1704  2s  -1511.6334  2p  -1330.7632  3s   -198.0070  3p   -140.2602
       3d    -44.2988
  26-  1s -11798.1704  2s  -1511.6334  2p  -1330.7632  3s   -198.0070  3p   -140.2602
       3d    -44.2988
  27-  1s -11798.1704  2s  -1511.6334  2p  -1330.7632  3s   -198.0070  3p   -140.2602
       3d    -44.2987
  28-  1s -11798.1704  2s  -1511.6334  2p  -1330.7632  3s   -198.0070  3p   -140.2602
       3d    -44.2987
```

A level's depth is the highest filled level less its own energy:

| Site | Shell | Depth in r²SCAN (eV) | Depth in LAK (eV) |
| --- | --- | --- | --- |
| O1 | 1s | 517.835 | 518.493 |
| O2 | 1s | 517.867 | 518.514 |
| O3 | 1s | 517.090 | 517.745 |
| O4 | 1s | 517.653 | 518.293 |
| O5 | 1s | 517.678 | 518.313 |
| As1 | 3d | 43.486 | 45.771 |
| As2 | 3d | 43.915 | 46.304 |

Its holes are made in a supercell of 56 atoms, in which a hole's images lie at least 9.3 Å away. The electron leaves the cell, whose charge a uniform background cancels.

The charge's images are screened by the electrons' permittivity, which r²SCAN gives, for independent particles and at zero frequency, as:

```
  frequency dependent      REAL DIELECTRIC FUNCTION (independent particle, no local field effects) density-density
     E(ev)        X           Y           Z
  ------------------------------------------------
    0.000000    3.523860    3.612518    3.502308
```

Only the diagonal is shown and used.

With it, Ewald's sum for a point charge in this supercell gives 0.665 eV, which the images have taken off the hole's energy and is added back.

A hole in O2's 1s shell, on a 3×2×2 mesh. The settings with the hole are below, and then the last cycles without it and with it.

```
ENCUT = 450
LREAL = Auto
NBANDS = 169
ISMEAR = 0
SIGMA = 0.03
METAGGA = R2SCAN
ICORELEVEL = 2
CLNT = 1
CLN = 1
CLL = 0
CLZ = 1
NELECT = 320.0

       N       E                     dE             d eps       ncg     rms          rms(c)
DAV:   7    -0.542322653173E+03    0.96675E-04   -0.44316E-04  3344   0.110E-01    0.622E-02
DAV:   8    -0.542322679886E+03   -0.26713E-04   -0.14410E-04  1904   0.436E-02
   1 F= -.54232268E+03 E0= -.54232268E+03  d E =-.369669E-14
the core state eigenenergies are
   1-  1s   -516.7496

       N       E                     dE             d eps       ncg     rms          rms(c)
DAV:  13    -0.670833522978E+03    0.64222E-05   -0.14005E-03  3192   0.150E-01    0.775E-02
DAV:  14    -0.670833542914E+03   -0.19936E-04   -0.38130E-04  2744   0.823E-02
   1 F= -.67083354E+03 E0= -.67083354E+03  d E =-.189940E-19
```

VASP's list of core levels for the supercell without the hole has it at -516.7496 eV. So the hole adds (-670.834) − (-542.323) + (-516.750) + 0.665 = -644.595 eV to the level's depth.

A hole in O3's 1s shell, on a 3×2×2 mesh. The settings with the hole are below, and then the last cycles without it and with it.

```
ENCUT = 450
LREAL = Auto
NBANDS = 169
ISMEAR = 0
SIGMA = 0.03
METAGGA = R2SCAN
ICORELEVEL = 2
CLNT = 1
CLN = 1
CLL = 0
CLZ = 1
NELECT = 320.0

       N       E                     dE             d eps       ncg     rms          rms(c)
DAV:   6    -0.542310644890E+03   -0.10430E-04   -0.24158E-03  3824   0.197E-01    0.116E-01
DAV:   7    -0.542310593790E+03    0.51100E-04   -0.41615E-04  3208   0.104E-01
   1 F= -.54231059E+03 E0= -.54231059E+03  d E =-.266361E-13
the core state eigenenergies are
   1-  1s   -515.9908

       N       E                     dE             d eps       ncg     rms          rms(c)
DAV:  13    -0.671616891283E+03    0.54086E-04   -0.62842E-04  3128   0.102E-01    0.557E-02
DAV:  14    -0.671616847375E+03    0.43908E-04   -0.25869E-04  2536   0.713E-02
   1 F= -.67161685E+03 E0= -.67161685E+03  d E =-.685906E-14
```

VASP's list of core levels for the supercell without the hole has it at -515.9908 eV. So the hole adds (-671.617) − (-542.311) + (-515.991) + 0.665 = -644.632 eV to the level's depth.

A hole in O5's 1s shell, on a 3×2×2 mesh. The settings with the hole are below, and then the last cycles without it and with it.

```
ENCUT = 450
LREAL = Auto
NBANDS = 169
ISMEAR = 0
SIGMA = 0.03
METAGGA = R2SCAN
ICORELEVEL = 2
CLNT = 1
CLN = 1
CLL = 0
CLZ = 1
NELECT = 320.0

       N       E                     dE             d eps       ncg     rms          rms(c)
DAV:   7    -0.542320487721E+03    0.12509E-03   -0.60011E-04  3992   0.131E-01    0.595E-02
DAV:   8    -0.542320530082E+03   -0.42361E-04   -0.10579E-04  1704   0.304E-02
   1 F= -.54232053E+03 E0= -.54232053E+03  d E =-.253651E-13
the core state eigenenergies are
   1-  1s   -516.5652

       N       E                     dE             d eps       ncg     rms          rms(c)
DAV:  13    -0.670979871540E+03    0.11151E-03   -0.12640E-03  2984   0.129E-01    0.886E-02
DAV:  14    -0.670979915011E+03   -0.43471E-04   -0.49013E-04  3200   0.101E-01
   1 F= -.67097992E+03 E0= -.67097992E+03  d E =-.138636E-18
```

VASP's list of core levels for the supercell without the hole has it at -516.5652 eV. So the hole adds (-670.980) − (-542.321) + (-516.565) + 0.665 = -644.560 eV to the level's depth.

A hole in As1's 3d shell, on a 3×2×2 mesh. The settings with the hole are below, and then the last cycles without it and with it.

```
ENCUT = 450
LREAL = Auto
NBANDS = 169
ISMEAR = 0
SIGMA = 0.03
METAGGA = R2SCAN
ICORELEVEL = 2
CLNT = 2
CLN = 3
CLL = 2
CLZ = 1
NELECT = 320.0

       N       E                     dE             d eps       ncg     rms          rms(c)
DAV:   7    -0.542333914916E+03    0.60773E-04   -0.21706E-04  2120   0.631E-02    0.648E-02
DAV:   8    -0.542333952301E+03   -0.37385E-04   -0.33985E-04  2488   0.575E-02
   1 F= -.54233395E+03 E0= -.54233395E+03  d E =-.630318E-11
the core state eigenenergies are
  41-  1s -11783.9365  2s  -1504.3631  2p  -1322.6689  3s   -194.7239  3p   -137.3189
       3d    -42.2767

       N       E                     dE             d eps       ncg     rms          rms(c)
DAV:  12    -0.570130129709E+03   -0.19324E-03   -0.60450E-04  2880   0.784E-02    0.628E-02
DAV:  13    -0.570130073894E+03    0.55815E-04   -0.37303E-04  2448   0.911E-02
   1 F= -.57013007E+03 E0= -.57013007E+03  d E =-.728658E-27
```

VASP's list of core levels for the supercell without the hole has it at -42.2767 eV. So the hole adds (-570.130) − (-542.334) + (-42.277) + 0.665 = -69.408 eV to the level's depth.

A hole in As2's 3d shell, on a 3×2×2 mesh. The settings with the hole are below, and then the last cycles without it and with it.

```
ENCUT = 450
LREAL = Auto
NBANDS = 169
ISMEAR = 0
SIGMA = 0.03
METAGGA = R2SCAN
ICORELEVEL = 2
CLNT = 2
CLN = 3
CLL = 2
CLZ = 1
NELECT = 320.0

       N       E                     dE             d eps       ncg     rms          rms(c)
DAV:   7    -0.542325072591E+03    0.59005E-04   -0.21498E-04  2120   0.627E-02    0.655E-02
DAV:   8    -0.542325108724E+03   -0.36133E-04   -0.34323E-04  2496   0.579E-02
   1 F= -.54232511E+03 E0= -.54232511E+03  d E =-.951065E-11
the core state eigenenergies are
  41-  1s -11785.0074  2s  -1505.2505  2p  -1323.5823  3s   -195.2338  3p   -137.8119
       3d    -42.7058

       N       E                     dE             d eps       ncg     rms          rms(c)
DAV:  12    -0.569894798496E+03    0.81376E-04   -0.58117E-04  2976   0.924E-02    0.395E-02
DAV:  13    -0.569894793883E+03    0.46130E-05   -0.12232E-04  1608   0.357E-02
   1 F= -.56989479E+03 E0= -.56989479E+03  d E =-.448603E-16
```

VASP's list of core levels for the supercell without the hole has it at -42.7058 eV. So the hole adds (-569.895) − (-542.325) + (-42.706) + 0.665 = -69.610 eV to the level's depth.

| Site | Depth (eV) | Hole taken from | What it adds (eV) | Sum (eV) |
| --- | --- | --- | --- | --- |
| O1 | 517.835 | O2 | -644.595 | -126.760 |
| O2 | 517.867 | O2 | -644.595 | -126.728 |
| O3 | 517.090 | O3 | -644.632 | -127.542 |
| O4 | 517.653 | O5 | -644.560 | -126.906 |
| O5 | 517.678 | O5 | -644.560 | -126.882 |
| As1 | 43.486 | As1 | -69.408 | -25.922 |
| As2 | 43.915 | As2 | -69.610 | -25.695 |

### ErAsO4, a competing phase

Within 0.02 Å its space group is I41/a, and its cell of 12 atoms has these vectors in Å, which fix x, y and z: a₁ = (0.0000, -4.9447, 0.0000); a₂ = (-4.9447, 0.0000, 0.0000); a₃ = (2.4724, -2.4724, -5.5256). Each atom's number in VASP's tables for this cell (a supercell has its own), its site and its fractional coordinates are:

```
  1 O1    0.72964 0.16773 0.84081
  2 O1    0.42955 0.67308 0.84081
  3 O1    0.07692 0.02036 0.34081
  4 O1    0.58227 0.32045 0.34081
  5 O1    0.02036 0.58227 0.65919
  6 O1    0.32045 0.07692 0.65919
  7 O1    0.67308 0.72964 0.15919
  8 O1    0.16773 0.42955 0.15919
  9 As1   0.50000 0.50000 0.00000
 10 As1   0.25000 0.25000 0.50000
 11 Er1   0.00000 0.00000 0.00000
 12 Er1   0.75000 0.75000 0.50000
```

| Site | Atoms in the cell | Neighbours (within 1.2 times either atom's nearest, as they are or scaled by covalent radii, with no atom but hydrogen between; a cation among anions lists only those) |
| --- | --- | --- |
| O1 | 8 | 1 As at 1.70 Å; 2 Er at 2.29–2.36 Å |
| As1 | 2 | 4 O at 1.70 Å |
| Er1 | 2 | 8 O at 2.29–2.36 Å |

The ground state in r²SCAN, on a 5×5×4 mesh, where the highest filled level is at 3.2552 and the lowest empty one at 8.0573 eV. Its core levels, by atom, are:

```
       N       E                     dE             d eps       ncg     rms          rms(c)
DAV:   9    -0.176976021926E+03    0.47685E-06   -0.16909E-06  3788   0.158E-02
   1 F= -.17697602E+03 E0= -.17697602E+03  d E =-.251176E-14

the core state eigenenergies are
   1-  1s   -513.6618
   2-  1s   -513.6618
   3-  1s   -513.6618
   4-  1s   -513.6618
   5-  1s   -513.6618
   6-  1s   -513.6618
   7-  1s   -513.6618
   8-  1s   -513.6618
   9-  1s -11781.3958  2s  -1501.8106  2p  -1320.1182  3s   -192.1410  3p   -134.7347
       3d    -39.6879
  10-  1s -11781.3958  2s  -1501.8106  2p  -1320.1182  3s   -192.1410  3p   -134.7347
       3d    -39.6879
  11-  1s -57524.3834  2s  -9697.0835  2p  -8583.9140  3s  -2186.4692  3p  -1846.5984
       3d  -1422.2158  4s   -437.7202  4p   -325.0184  4d   -173.5335  4f     -6.5737
       5s    -48.9114
  12-  1s -57524.3834  2s  -9697.0835  2p  -8583.9140  3s  -2186.4692  3p  -1846.5984
       3d  -1422.2158  4s   -437.7202  4p   -325.0184  4d   -173.5335  4f     -6.5737
       5s    -48.9114
```

The ground state in LAK, on a 5×5×4 mesh, where the highest filled level is at 3.4240 and the lowest empty one at 8.5569 eV. Its core levels, by atom, are:

```
       N       E                     dE             d eps       ncg     rms          rms(c)
DAV:   9     0.632736559881E+02    0.23796E-06   -0.25081E-06  4020   0.224E-02
   1 F= 0.63273656E+02 E0= 0.63273656E+02  d E =-.422987E-21

the core state eigenenergies are
   1-  1s   -514.1119
   2-  1s   -514.1069
   3-  1s   -514.1125
   4-  1s   -514.1078
   5-  1s   -514.1119
   6-  1s   -514.1069
   7-  1s   -514.1125
   8-  1s   -514.1078
   9-  1s -11795.0496  2s  -1508.6870  2p  -1327.7925  3s   -195.4304  3p   -137.7001
       3d    -41.8012
  10-  1s -11795.0496  2s  -1508.6870  2p  -1327.7925  3s   -195.4304  3p   -137.7001
       3d    -41.8012
  11-  1s -57555.3322  2s  -9715.3126  2p  -8603.7810  3s  -2193.9811  3p  -1854.5204
       3d  -1431.3943  4s   -441.4047  4p   -328.6725  4d   -177.0188  4f     -8.7865
       5s    -49.4842
  12-  1s -57555.3322  2s  -9715.3126  2p  -8603.7810  3s  -2193.9811  3p  -1854.5204
       3d  -1431.3943  4s   -441.4047  4p   -328.6725  4d   -177.0188  4f     -8.7865
       5s    -49.4842
```

A level's depth is the highest filled level less its own energy:

| Site | Shell | Depth in r²SCAN (eV) | Depth in LAK (eV) |
| --- | --- | --- | --- |
| O1 | 1s | 516.917 | 517.534 |
| As1 | 3d | 42.943 | 45.225 |
| Er1 | 3d | 1425.471 | 1434.818 |

Its holes are made in a supercell of 60 atoms, in which a hole's images lie at least 9.6 Å away. The electron leaves the cell, whose charge a uniform background cancels.

The charge's images are screened by the electrons' permittivity, which r²SCAN gives, for independent particles and at zero frequency, as:

```
  frequency dependent      REAL DIELECTRIC FUNCTION (independent particle, no local field effects) density-density
     E(ev)        X           Y           Z          XY          YZ          ZX
  --------------------------------------------------------------------------------------------------------------
    0.000000    3.803479    3.803479    3.639081    0.002089    0.000000   -0.000000
```

With it, Ewald's sum for a point charge in this supercell gives 0.632 eV, which the images have taken off the hole's energy and is added back.

A hole in O1's 1s shell, on a 2×2×2 mesh. The settings with the hole are below, and then the last cycles without it and with it.

```
ENCUT = 450
LREAL = Auto
NBANDS = 199
ISMEAR = 0
SIGMA = 0.03
METAGGA = R2SCAN
ICORELEVEL = 2
CLNT = 1
CLN = 1
CLL = 0
CLZ = 1
NELECT = 380.0

       N       E                     dE             d eps       ncg     rms          rms(c)
DAV:   6    -0.883872317851E+03    0.98360E-04   -0.30538E-04  2824   0.988E-02    0.439E-02
DAV:   7    -0.883872309689E+03    0.81615E-05   -0.71548E-05  1952   0.101E-01
   1 F= -.88387231E+03 E0= -.88387231E+03  d E =-.434586E-14
the core state eigenenergies are
   1-  1s   -514.4702

       N       E                     dE             d eps       ncg     rms          rms(c)
DAV:  13    -0.101457020133E+04   -0.14975E-03   -0.22285E-03  5528   0.162E-01    0.632E-02
DAV:  14    -0.101457021022E+04   -0.88956E-05   -0.62202E-05  2040   0.715E-02
   1 F= -.10145702E+04 E0= -.10145702E+04  d E =-.574647E-13
```

VASP's list of core levels for the supercell without the hole has it at -514.4702 eV. So the hole adds (-1014.570) − (-883.872) + (-514.470) + 0.632 = -644.536 eV to the level's depth.

A hole in As1's 3d shell, on a 2×2×2 mesh. The settings with the hole are below, and then the last cycles without it and with it.

```
ENCUT = 450
LREAL = Auto
NBANDS = 199
ISMEAR = 0
SIGMA = 0.03
METAGGA = R2SCAN
ICORELEVEL = 2
CLNT = 2
CLN = 3
CLL = 2
CLZ = 1
NELECT = 380.0

       N       E                     dE             d eps       ncg     rms          rms(c)
DAV:   7    -0.883905905816E+03   -0.89080E-04   -0.72828E-05   992   0.106E-01    0.306E-02
DAV:   8    -0.883905889618E+03    0.16199E-04   -0.51624E-05   992   0.594E-02
   1 F= -.88390589E+03 E0= -.88390589E+03  d E =-.251549E-12
the core state eigenenergies are
  41-  1s -11782.0896  2s  -1502.5076  2p  -1320.8148  3s   -192.8451  3p   -135.4391
       3d    -40.3933

       N       E                     dE             d eps       ncg     rms          rms(c)
DAV:  13    -0.913523129495E+03    0.66492E-04   -0.12740E-04  1168   0.101E-01    0.624E-02
DAV:  14    -0.913523072773E+03    0.56721E-04   -0.55509E-04  1592   0.973E-02
   1 F= -.91352307E+03 E0= -.91352307E+03  d E =-.584568E-13
```

VASP's list of core levels for the supercell without the hole has it at -40.3933 eV. So the hole adds (-913.523) − (-883.906) + (-40.393) + 0.632 = -69.378 eV to the level's depth.

A hole in Er1's 3d shell, on a 2×2×2 mesh. The settings with the hole are below, and then the last cycles without it and with it.

```
ENCUT = 450
LREAL = Auto
NBANDS = 199
ISMEAR = 0
SIGMA = 0.03
METAGGA = R2SCAN
ICORELEVEL = 2
CLNT = 3
CLN = 3
CLL = 2
CLZ = 1
NELECT = 380.0

       N       E                     dE             d eps       ncg     rms          rms(c)
DAV:   7    -0.883872466415E+03   -0.83464E-04   -0.81929E-05   992   0.107E-01    0.322E-02
DAV:   8    -0.883872448695E+03    0.17720E-04   -0.56763E-05   992   0.647E-02
   1 F= -.88387245E+03 E0= -.88387245E+03  d E =-.515843E-21
the core state eigenenergies are
  51-  1s -57525.0525  2s  -9697.7527  2p  -8584.5832  3s  -2187.1386  3p  -1847.2677
       3d  -1422.8852  4s   -438.3897  4p   -325.6879  4d   -174.2030  4f     -7.2433
       5s    -49.5812

       N       E                     dE             d eps       ncg     rms          rms(c)
DAV:  13    -0.874259443115E+03    0.63100E-04   -0.59774E-05   992   0.884E-02    0.558E-02
DAV:  14    -0.874259409906E+03    0.33209E-04   -0.17633E-04  1184   0.801E-02
   1 F= -.87425941E+03 E0= -.87425941E+03  d E =-.413288E-26
```

VASP's list of core levels for the supercell without the hole has it at -1422.8852 eV. So the hole adds (-874.259) − (-883.872) + (-1422.885) + 0.632 = -1412.640 eV to the level's depth.

| Site | Depth (eV) | Hole taken from | What it adds (eV) | Sum (eV) |
| --- | --- | --- | --- | --- |
| O1 | 516.917 | O1 | -644.536 | -127.619 |
| As1 | 42.943 | As1 | -69.378 | -26.435 |
| Er1 | 1425.471 | Er1 | -1412.640 | 12.831 |

### Shifts

The mean of O's sums in As2O5, weighted by atoms, is -126.964 eV. So O1's line lies at -127.320 − (-126.964) = -0.36 eV from it. The column without the hole is the same difference of the depths alone, and the error bar is how much that changes in LAK.

| Element | Reference | Mean of its sums (eV) |
| --- | --- | --- |
| O | As2O5 | -126.964 |
| As | As2O5 | -25.809 |
| Er | ErAsO4 | 12.831 |

| Line | Phase | Site | Atoms | Reference | Shift (eV) | That shell's level, without the hole (eV) | Own hole |
| --- | --- | --- | --- | --- | --- | --- | --- |
| O 1s | S2 | O1 | 6 | As2O5 | -0.36 ± <0.01 | -0.18 | yes |
| O 1s | S2 | O2 | 6 | As2O5 | -0.77 ± 0.01 | -0.70 | yes |
| O 1s | S2 | O3 | 6 | As2O5 | -0.45 ± 0.01 | -0.31 | yes |
| O 1s | As2O5 | O1 | 4 | As2O5 | +0.20 ± 0.01 | +0.21 | no |
| O 1s | As2O5 | O2 | 4 | As2O5 | +0.24 ± <0.01 | +0.24 | yes |
| O 1s | As2O5 | O3 | 4 | As2O5 | -0.58 ± 0.01 | -0.53 | yes |
| O 1s | As2O5 | O4 | 4 | As2O5 | +0.06 ± 0.01 | +0.03 | no |
| O 1s | As2O5 | O5 | 4 | As2O5 | +0.08 ± 0.01 | +0.05 | yes |
| O 1s | ErAsO4 | O1 | 8 | As2O5 | -0.65 ± 0.03 | -0.71 | yes |
| As 3d | S2 | As1 | 6 | As2O5 | -0.48 ± 0.02 | -0.41 | yes |
| As 3d | As2O5 | As1 | 4 | As2O5 | -0.11 ± 0.05 | -0.21 | yes |
| As 3d | As2O5 | As2 | 4 | As2O5 | +0.11 ± 0.05 | +0.21 | yes |
| As 3d | ErAsO4 | As1 | 2 | As2O5 | -0.63 ± 0.05 | -0.76 | yes |
| Er 3d | S2 | Er1 | 2 | ErAsO4 | +0.60 ± 0.02 | +0.53 | yes |

The spacing of two elements' lines needs no valence top, and no correction for images while both holes stay compact, so its change from a competing phase is the surer mark. Its error bar is how much the same change, taken from the depths alone, differs in LAK.

| Lines | Phase | Competing phase | Difference of the mean sums (eV) | The same in the competing phase (eV) | Change (eV) |
| --- | --- | --- | --- | --- | --- |
| As 3d − O 1s | S2 | As2O5 | 101.203 | 101.155 | +0.05 ± 0.02 |
| As 3d − O 1s | S2 | ErAsO4 | 101.203 | 101.184 | +0.02 ± 0.04 |
| Er 3d − O 1s | S2 | ErAsO4 | 140.925 | 140.450 | +0.47 ± 0.06 |
| Er 3d − As 3d | S2 | ErAsO4 | 39.722 | 39.266 | +0.46 ± 0.10 |

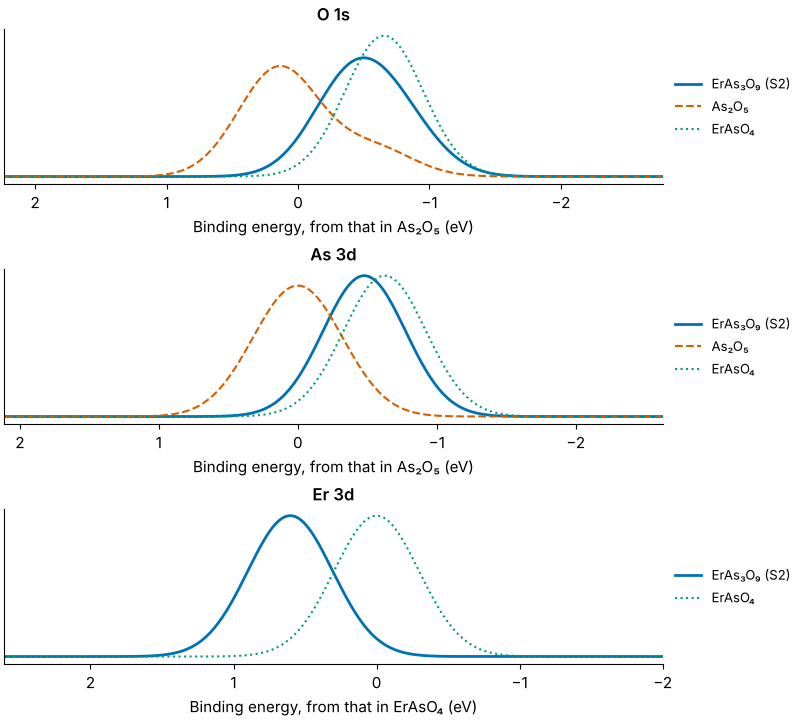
The core-level photoemission lines of ErAs3O9 (S2) and of its competing phases, with a core hole, in r²SCAN. Each crystal's energies are counted from its own valence top, or Fermi level if it has no gap, so unless both are metals, an offset between two crystals' lines includes the difference between those zeros. Each panel's zero is the mean line of the phase that its axis names. Lines are drawn 0.7 eV wide, without spin–orbit partners or satellites.


Each is the whole time from the start to the converged result. Like runs can differ several times over from one machine to another.

```
```

## Valence photoemission of ErAs3O9, polymorph S2

An X-ray ejects a valence electron from close to a nucleus, where its orbital is much as in the free atom. So the spectrum is the density of filled states, with each element's s, p, d and f parts weighted by that atomic shell's cross-section: I(E) = Σ (σ/s) × D(E), with s the share that is explained below. The weights fall at different rates as the photons harden, so two photon energies tell the orbitals apart.

The states are from r²SCAN, at a cutoff of 500 eV, on the structure that r²SCAN+rVV10 relaxed, and are repeated in LAK, a meta-GGA of another design, for an error bar. Their energies are Kohn–Sham levels, which put localised bands at too small a binding energy. Spin–orbit splitting, satellites, lifetimes and the angle of emission are left out. Spectra are broadened to 0.6 eV at half height.

A cross-section is for a whole electron, while D(E) counts only the part of each state that lies inside the atoms' spheres. So each cross-section is divided by the share of the free atom's orbital that lies inside the same sphere. That is rough where the share is small, as for a cation's empty outer shells.

Nothing bound by more than 34 eV is shown. The line of Er 4f is missing too, since that shell is frozen, though it would lie among these bands and could be the tallest.

Polymorph S2 has the space group P-3m1 and 26 atoms in its cell. The 4f shell of Er is frozen in the core, without spin.

For reference, As2O5 and ErAsO4 are relaxed in the same way and put through the same calculation. They made up the lowest mixture of competing phases at 0 K in the learned potential of the structure search. DFT may favour another mixture, so a sample that split could hold other phases, with other spectra.

The cross-sections are calculated for free atoms in their ground configurations, in the Hartree–Fock–Slater model, without relativity. For each electron of a shell l they are σ = (4π²αω/3)[l R(l − 1)² + (l + 1) R(l + 1)²]/(2l + 1), with R the radial dipole integral to the continuum. Each orbital is given the cross-section of the element's outermost shell of that kind. Where the filled s or p shell beneath is in the valence too, states within 6 eV of that deep band's peak are given the deep shell's cross-section instead. A d or f part with no such shell in the valence is mostly the neighbours' tails, and gets no weight.

| Shell | Level in the free atom (eV) | Barns per electron at 1.5 keV | Barns per electron at 6 keV | Radius set for the sphere (Å) | Share inside it |
| --- | --- | --- | --- | --- | --- |
| O 2s | -29.2 | 934 | 18.3 | 0.85 | 0.85 |
| O 2p | -14.2 | 63.5 | 0.31 | 0.85 | 0.778 |
| As 4s | -17.4 | 904 | 52.7 | 1.19 | 0.734 |
| As 4p | -7.9 | 534 | 13.2 | 1.19 | 0.496 |
| Er 6p | -2.9 | 71.7 | 4.4 | 1.45 | 0.0349 |
| Er 5p | -29.9 | 1940 | 119 | 1.45 | 0.973 |
| Er 5d | -4.1 | 707 | 18.3 | 1.45 | 0.619 |
| Er 6s | -5.1 | 170 | 12.6 | 1.45 | 0.146 |

### ErAs3O9, polymorph S2

In r²SCAN, on a 6×4×4 mesh, the highest filled level is at 2.0414 eV. The settings and the last cycles are below, and then, as a sample of VASP's projections, those of the highest filled band at the first k-point. The atoms are 18 O, 6 As, 2 Er, in that order.

```
ENCUT = 500
ISMEAR = 0
SIGMA = 0.03
METAGGA = R2SCAN
LORBIT = 1
RWIGS = 0.85 1.19 1.45

       N       E                     dE             d eps       ncg     rms          rms(c)
DAV:   6    -0.312199050058E+03   -0.68068E-04   -0.58350E-04  6928   0.158E-01    0.242E-02
DAV:   7    -0.312199066700E+03   -0.16643E-04   -0.23647E-05  3928   0.564E-02
   1 F= -.31219907E+03 E0= -.31219907E+03  d E =-.417218E-19

band   108 # energy    1.86087419 # occ.  2.00000000
ion      s     py     pz     px    dxy    dyz    dz2    dxz  x2-y2    tot
    1  0.000  0.028  0.000  0.009  0.000  0.000  0.000  0.000  0.000  0.037
    2  0.000  0.009  0.000  0.003  0.000  0.000  0.000  0.000  0.000  0.012
    3  0.001  0.000  0.000  0.007  0.000  0.000  0.000  0.000  0.000  0.008
    4  0.000  0.000  0.000  0.001  0.000  0.000  0.000  0.000  0.000  0.001
    5  0.000  0.031  0.008  0.096  0.000  0.000  0.000  0.000  0.000  0.136
    6  0.000  0.148  0.010  0.000  0.000  0.000  0.000  0.000  0.000  0.158
    7  0.000  0.000  0.000  0.000  0.000  0.000  0.000  0.000  0.000  0.000
    8  0.000  0.001  0.000  0.002  0.000  0.000  0.000  0.000  0.000  0.003
    9  0.000  0.003  0.001  0.000  0.000  0.000  0.000  0.000  0.000  0.004
   10  0.000  0.000  0.000  0.001  0.000  0.000  0.000  0.000  0.000  0.001
   11  0.000  0.031  0.008  0.096  0.000  0.000  0.000  0.000  0.000  0.136
   12  0.000  0.148  0.010  0.000  0.000  0.000  0.000  0.000  0.000  0.159
   13  0.000  0.001  0.000  0.002  0.000  0.000  0.000  0.000  0.000  0.003
   14  0.000  0.003  0.001  0.000  0.000  0.000  0.000  0.000  0.000  0.004
   15  0.000  0.000  0.000  0.000  0.000  0.000  0.000  0.000  0.000  0.000
   16  0.000  0.028  0.000  0.009  0.000  0.000  0.000  0.000  0.000  0.037
   17  0.000  0.009  0.000  0.003  0.000  0.000  0.000  0.000  0.000  0.012
   18  0.001  0.000  0.000  0.007  0.000  0.000  0.000  0.000  0.000  0.008
   19  0.000  0.000  0.000  0.000  0.000  0.001  0.000  0.001  0.000  0.003
   20  0.000  0.001  0.000  0.000  0.000  0.000  0.000  0.001  0.001  0.004
   21  0.000  0.000  0.000  0.001  0.000  0.001  0.000  0.000  0.001  0.004
   22  0.000  0.000  0.000  0.001  0.000  0.001  0.000  0.000  0.001  0.004
   23  0.000  0.000  0.000  0.000  0.000  0.001  0.000  0.001  0.000  0.003
   24  0.000  0.001  0.000  0.000  0.000  0.000  0.000  0.001  0.001  0.004
   25  0.000  0.000  0.000  0.000  0.000  0.000  0.000  0.000  0.000  0.001
   26  0.000  0.000  0.000  0.000  0.000  0.000  0.000  0.000  0.000  0.001
tot    0.006  0.441  0.040  0.237  0.002  0.006  0.002  0.005  0.005  0.742
```

In LAK, on a 6×4×4 mesh, the highest filled level is at 2.1477 eV. The settings and the last cycles are below, and then, as a sample of VASP's projections, those of the highest filled band at the first k-point. The atoms are 18 O, 6 As, 2 Er, in that order.

```
ENCUT = 500
ISMEAR = 0
SIGMA = 0.03
METAGGA = LAK
LORBIT = 1
RWIGS = 0.85 1.19 1.45

       N       E                     dE             d eps       ncg     rms          rms(c)
DAV:   7     0.515348938509E+02    0.21093E-03   -0.25511E-04  6312   0.132E-01    0.120E-02
DAV:   8     0.515348774746E+02   -0.16376E-04   -0.33964E-05  4000   0.616E-02
   1 F= 0.51534877E+02 E0= 0.51534877E+02  d E =-.732290E-30

band   108 # energy    1.97621935 # occ.  2.00000000
ion      s     py     pz     px    dxy    dyz    dz2    dxz  x2-y2    tot
    1  0.000  0.027  0.000  0.009  0.000  0.000  0.000  0.000  0.000  0.036
    2  0.000  0.007  0.000  0.002  0.000  0.000  0.000  0.000  0.000  0.011
    3  0.000  0.000  0.000  0.008  0.000  0.000  0.000  0.000  0.000  0.009
    4  0.000  0.000  0.000  0.000  0.000  0.000  0.000  0.000  0.000  0.000
    5  0.000  0.033  0.009  0.102  0.000  0.000  0.000  0.000  0.000  0.144
    6  0.000  0.142  0.010  0.000  0.000  0.000  0.000  0.000  0.000  0.152
    7  0.000  0.000  0.000  0.000  0.000  0.000  0.000  0.000  0.000  0.000
    8  0.000  0.001  0.000  0.002  0.000  0.000  0.000  0.000  0.000  0.003
    9  0.000  0.003  0.000  0.000  0.000  0.000  0.000  0.000  0.000  0.003
   10  0.000  0.000  0.000  0.000  0.000  0.000  0.000  0.000  0.000  0.000
   11  0.000  0.033  0.009  0.101  0.000  0.000  0.000  0.000  0.000  0.144
   12  0.000  0.142  0.010  0.000  0.000  0.000  0.000  0.000  0.000  0.152
   13  0.000  0.001  0.000  0.002  0.000  0.000  0.000  0.000  0.000  0.003
   14  0.000  0.003  0.000  0.000  0.000  0.000  0.000  0.000  0.000  0.004
   15  0.000  0.000  0.000  0.000  0.000  0.000  0.000  0.000  0.000  0.000
   16  0.000  0.027  0.000  0.009  0.000  0.000  0.000  0.000  0.000  0.036
   17  0.000  0.007  0.000  0.002  0.000  0.000  0.000  0.000  0.000  0.011
   18  0.000  0.000  0.000  0.008  0.000  0.000  0.000  0.000  0.000  0.009
   19  0.000  0.000  0.000  0.000  0.000  0.001  0.000  0.000  0.000  0.003
   20  0.000  0.001  0.000  0.000  0.000  0.000  0.000  0.001  0.001  0.004
   21  0.000  0.000  0.000  0.001  0.000  0.001  0.000  0.000  0.001  0.004
   22  0.000  0.000  0.000  0.001  0.000  0.001  0.000  0.000  0.001  0.004
   23  0.000  0.000  0.000  0.000  0.000  0.001  0.000  0.000  0.000  0.003
   24  0.000  0.001  0.000  0.000  0.000  0.000  0.000  0.001  0.001  0.004
   25  0.000  0.000  0.000  0.000  0.000  0.000  0.000  0.000  0.000  0.001
   26  0.000  0.000  0.000  0.000  0.000  0.000  0.000  0.000  0.000  0.001
tot    0.005  0.427  0.041  0.248  0.002  0.006  0.002  0.005  0.005  0.740
```

The filled states of r²SCAN, per eV and atom, summed from VASP's projections with a Gaussian of standard deviation 0.15 eV, and the two spectra in barns per eV and atom, are below. Rows with next to no filled states are left out.

| Binding energy (eV) | O s | O p | As s | As p | As d | Er p | Er d | At 1.5 keV | At 6 keV |
| --- | --- | --- | --- | --- | --- | --- | --- | --- | --- |
| -0.4 | 0.000 | 0.003 | 0.000 | 0.000 | 0.000 | 0.000 | 0.000 | 3.15 | 0.0227 |
| -0.2 | 0.000 | 0.063 | 0.000 | 0.000 | 0.001 | 0.000 | 0.000 | 10.5 | 0.0794 |
| 0.0 | 0.001 | 0.281 | 0.000 | 0.001 | 0.004 | 0.000 | 0.000 | 21.9 | 0.182 |
| 0.2 | 0.001 | 0.336 | 0.000 | 0.002 | 0.007 | 0.000 | 0.000 | 34.6 | 0.345 |
| 0.4 | 0.002 | 0.385 | 0.001 | 0.003 | 0.010 | 0.001 | 0.001 | 53.4 | 0.655 |
| 0.6 | 0.005 | 0.730 | 0.001 | 0.008 | 0.020 | 0.002 | 0.005 | 79.8 | 1.13 |
| 0.8 | 0.008 | 0.886 | 0.002 | 0.012 | 0.027 | 0.004 | 0.008 | 99.3 | 1.57 |
| 1.0 | 0.008 | 0.744 | 0.001 | 0.014 | 0.024 | 0.005 | 0.008 | 102 | 1.75 |
| 1.2 | 0.006 | 0.631 | 0.001 | 0.013 | 0.022 | 0.005 | 0.007 | 94.5 | 1.73 |
| 1.4 | 0.004 | 0.573 | 0.001 | 0.011 | 0.021 | 0.005 | 0.007 | 87.5 | 1.65 |
| 1.6 | 0.004 | 0.559 | 0.002 | 0.011 | 0.025 | 0.004 | 0.009 | 85.7 | 1.64 |
| 1.8 | 0.004 | 0.570 | 0.002 | 0.011 | 0.031 | 0.004 | 0.012 | 88.3 | 1.73 |
| 2.0 | 0.004 | 0.567 | 0.002 | 0.010 | 0.035 | 0.004 | 0.018 | 90.4 | 1.84 |
| 2.2 | 0.004 | 0.512 | 0.002 | 0.011 | 0.031 | 0.003 | 0.019 | 84.9 | 1.82 |
| 2.4 | 0.004 | 0.355 | 0.002 | 0.011 | 0.020 | 0.003 | 0.012 | 69.5 | 1.58 |
| 2.6 | 0.003 | 0.181 | 0.001 | 0.010 | 0.009 | 0.002 | 0.005 | 53.2 | 1.27 |
| 2.8 | 0.004 | 0.157 | 0.001 | 0.014 | 0.008 | 0.002 | 0.004 | 47 | 1.13 |
| 3.0 | 0.005 | 0.176 | 0.001 | 0.016 | 0.010 | 0.002 | 0.004 | 50.7 | 1.19 |
| 3.2 | 0.006 | 0.219 | 0.001 | 0.025 | 0.014 | 0.002 | 0.004 | 56.1 | 1.29 |
| 3.4 | 0.006 | 0.215 | 0.001 | 0.027 | 0.013 | 0.002 | 0.004 | 53.4 | 1.22 |
| 3.6 | 0.003 | 0.103 | 0.000 | 0.013 | 0.006 | 0.001 | 0.002 | 45.4 | 1.03 |
| 3.8 | 0.003 | 0.103 | 0.000 | 0.021 | 0.006 | 0.001 | 0.002 | 46.7 | 1.05 |
| 4.0 | 0.006 | 0.150 | 0.000 | 0.037 | 0.008 | 0.001 | 0.002 | 56.9 | 1.28 |
| 4.2 | 0.006 | 0.149 | 0.001 | 0.041 | 0.007 | 0.001 | 0.002 | 65.2 | 1.47 |
| 4.4 | 0.006 | 0.138 | 0.000 | 0.037 | 0.006 | 0.001 | 0.002 | 73.1 | 1.68 |
| 4.6 | 0.009 | 0.168 | 0.001 | 0.046 | 0.007 | 0.002 | 0.004 | 90.1 | 2.09 |
| 4.8 | 0.016 | 0.216 | 0.001 | 0.062 | 0.008 | 0.002 | 0.004 | 118 | 2.76 |
| 5.0 | 0.024 | 0.297 | 0.002 | 0.087 | 0.011 | 0.003 | 0.006 | 144 | 3.38 |
| 5.2 | 0.023 | 0.290 | 0.001 | 0.086 | 0.010 | 0.003 | 0.007 | 154 | 3.63 |
| 5.4 | 0.023 | 0.246 | 0.001 | 0.076 | 0.008 | 0.003 | 0.007 | 151 | 3.59 |
| 5.6 | 0.026 | 0.245 | 0.001 | 0.081 | 0.007 | 0.003 | 0.008 | 141 | 3.36 |
| 5.8 | 0.019 | 0.195 | 0.001 | 0.068 | 0.005 | 0.002 | 0.006 | 120 | 2.85 |
| 6.0 | 0.011 | 0.122 | 0.001 | 0.045 | 0.003 | 0.001 | 0.004 | 95.3 | 2.25 |
| 6.2 | 0.008 | 0.104 | 0.001 | 0.043 | 0.002 | 0.001 | 0.003 | 89.8 | 2.08 |
| 6.4 | 0.010 | 0.176 | 0.001 | 0.078 | 0.003 | 0.001 | 0.003 | 100 | 2.3 |
| 6.6 | 0.008 | 0.186 | 0.001 | 0.087 | 0.002 | 0.001 | 0.002 | 94.6 | 2.2 |
| 6.8 | 0.004 | 0.075 | 0.002 | 0.035 | 0.001 | 0.000 | 0.001 | 64.6 | 1.62 |
| 7.0 | 0.006 | 0.016 | 0.007 | 0.004 | 0.000 | 0.000 | 0.000 | 39 | 1.21 |
| 7.2 | 0.008 | 0.015 | 0.011 | 0.001 | 0.000 | 0.000 | 0.000 | 38.3 | 1.49 |
| 7.4 | 0.017 | 0.029 | 0.023 | 0.002 | 0.001 | 0.001 | 0.001 | 57.3 | 2.37 |
| 7.6 | 0.028 | 0.048 | 0.039 | 0.003 | 0.001 | 0.001 | 0.001 | 80.5 | 3.37 |
| 7.8 | 0.027 | 0.046 | 0.041 | 0.003 | 0.001 | 0.001 | 0.001 | 99.2 | 4.18 |
| 8.0 | 0.036 | 0.060 | 0.058 | 0.005 | 0.001 | 0.001 | 0.002 | 111 | 4.71 |
| 8.2 | 0.033 | 0.055 | 0.056 | 0.005 | 0.001 | 0.001 | 0.002 | 106 | 4.52 |
| 8.4 | 0.024 | 0.040 | 0.042 | 0.004 | 0.001 | 0.001 | 0.001 | 79 | 3.38 |
| 8.6 | 0.007 | 0.012 | 0.013 | 0.001 | 0.000 | 0.000 | 0.000 | 45.1 | 1.94 |
| 8.8 | 0.004 | 0.007 | 0.008 | 0.001 | 0.000 | 0.000 | 0.000 | 26 | 1.14 |
| 9.0 | 0.006 | 0.012 | 0.014 | 0.001 | 0.000 | 0.000 | 0.000 | 21.8 | 0.97 |
| 9.2 | 0.003 | 0.007 | 0.008 | 0.001 | 0.000 | 0.000 | 0.000 | 23 | 1.05 |
| 9.4 | 0.004 | 0.008 | 0.010 | 0.001 | 0.000 | 0.000 | 0.000 | 35.9 | 1.67 |
| 9.6 | 0.013 | 0.029 | 0.039 | 0.003 | 0.001 | 0.000 | 0.000 | 62.6 | 2.95 |
| 9.8 | 0.018 | 0.041 | 0.057 | 0.004 | 0.001 | 0.001 | 0.001 | 85.3 | 4.05 |
| 10.0 | 0.015 | 0.038 | 0.055 | 0.004 | 0.001 | 0.000 | 0.001 | 91.4 | 4.38 |
| 10.2 | 0.015 | 0.040 | 0.060 | 0.004 | 0.001 | 0.000 | 0.000 | 81 | 3.93 |
| 10.4 | 0.006 | 0.017 | 0.026 | 0.001 | 0.000 | 0.000 | 0.000 | 64.2 | 3.16 |
| 10.6 | 0.006 | 0.021 | 0.035 | 0.002 | 0.000 | 0.000 | 0.000 | 58.4 | 2.95 |
| 10.8 | 0.007 | 0.029 | 0.050 | 0.002 | 0.000 | 0.000 | 0.000 | 57.9 | 2.97 |
| 11.0 | 0.004 | 0.017 | 0.030 | 0.001 | 0.000 | 0.000 | 0.000 | 49.2 | 2.56 |
| 11.2 | 0.001 | 0.012 | 0.022 | 0.000 | 0.000 | 0.000 | 0.000 | 41 | 2.19 |
| 11.4 | 0.002 | 0.020 | 0.038 | 0.000 | 0.000 | 0.000 | 0.000 | 36.5 | 1.99 |
| 11.6 | 0.001 | 0.010 | 0.019 | 0.000 | 0.000 | 0.000 | 0.000 | 25.8 | 1.42 |
| 11.8 | 0.000 | 0.003 | 0.005 | 0.000 | 0.000 | 0.000 | 0.000 | 12.2 | 0.673 |
| 12.0 | 0.000 | 0.000 | 0.001 | 0.000 | 0.000 | 0.000 | 0.000 | 3.77 | 0.21 |
| 16.8 | 0.002 | 0.000 | 0.000 | 0.000 | 0.000 | 0.000 | 0.000 | 32.2 | 0.708 |
| 17.0 | 0.037 | 0.000 | 0.000 | 0.000 | 0.002 | 0.001 | 0.000 | 127 | 2.79 |
| 17.2 | 0.249 | 0.002 | 0.001 | 0.004 | 0.015 | 0.007 | 0.000 | 305 | 6.62 |
| 17.4 | 0.516 | 0.005 | 0.002 | 0.010 | 0.029 | 0.013 | 0.001 | 457 | 9.87 |
| 17.6 | 0.441 | 0.005 | 0.002 | 0.013 | 0.022 | 0.009 | 0.002 | 464 | 9.94 |
| 17.8 | 0.293 | 0.004 | 0.001 | 0.013 | 0.013 | 0.005 | 0.001 | 361 | 7.72 |
| 18.0 | 0.154 | 0.002 | 0.001 | 0.009 | 0.005 | 0.003 | 0.001 | 275 | 5.98 |
| 18.2 | 0.194 | 0.002 | 0.000 | 0.015 | 0.004 | 0.008 | 0.001 | 278 | 6.2 |
| 18.4 | 0.305 | 0.004 | 0.000 | 0.025 | 0.005 | 0.012 | 0.001 | 320 | 7.21 |
| 18.6 | 0.228 | 0.004 | 0.000 | 0.022 | 0.003 | 0.008 | 0.001 | 351 | 7.86 |
| 18.8 | 0.303 | 0.008 | 0.001 | 0.037 | 0.003 | 0.008 | 0.001 | 394 | 8.72 |
| 19.0 | 0.411 | 0.012 | 0.002 | 0.054 | 0.004 | 0.010 | 0.001 | 395 | 8.71 |
| 19.2 | 0.202 | 0.006 | 0.003 | 0.027 | 0.002 | 0.004 | 0.001 | 295 | 6.6 |
| 19.4 | 0.093 | 0.004 | 0.007 | 0.011 | 0.001 | 0.002 | 0.000 | 180 | 4.2 |
| 19.6 | 0.072 | 0.003 | 0.008 | 0.008 | 0.001 | 0.002 | 0.000 | 126 | 3.19 |
| 19.8 | 0.072 | 0.004 | 0.012 | 0.007 | 0.001 | 0.003 | 0.000 | 129 | 3.48 |
| 20.0 | 0.117 | 0.006 | 0.022 | 0.010 | 0.001 | 0.005 | 0.000 | 149 | 4.18 |
| 20.2 | 0.110 | 0.006 | 0.023 | 0.009 | 0.001 | 0.005 | 0.000 | 146 | 4.18 |
| 20.4 | 0.071 | 0.004 | 0.016 | 0.005 | 0.001 | 0.003 | 0.000 | 116 | 3.4 |
| 20.6 | 0.039 | 0.002 | 0.010 | 0.002 | 0.000 | 0.002 | 0.000 | 94.8 | 2.93 |
| 20.8 | 0.049 | 0.003 | 0.016 | 0.002 | 0.000 | 0.005 | 0.000 | 115 | 3.77 |
| 21.0 | 0.101 | 0.006 | 0.035 | 0.004 | 0.001 | 0.010 | 0.000 | 166 | 5.63 |
| 21.2 | 0.133 | 0.008 | 0.048 | 0.004 | 0.001 | 0.016 | 0.000 | 202 | 7 |
| 21.4 | 0.105 | 0.006 | 0.040 | 0.002 | 0.001 | 0.016 | 0.000 | 195 | 6.94 |
| 21.6 | 0.086 | 0.005 | 0.035 | 0.001 | 0.000 | 0.016 | 0.000 | 156 | 5.69 |
| 21.8 | 0.050 | 0.003 | 0.021 | 0.001 | 0.000 | 0.009 | 0.000 | 102 | 3.77 |
| 22.0 | 0.020 | 0.001 | 0.008 | 0.000 | 0.000 | 0.002 | 0.000 | 51.5 | 1.88 |
| 22.2 | 0.004 | 0.000 | 0.002 | 0.000 | 0.000 | 0.000 | 0.000 | 19 | 0.691 |
| 22.8 | 0.001 | 0.000 | 0.000 | 0.000 | 0.000 | 0.012 | 0.000 | 253 | 15.2 |
| 23.0 | 0.012 | 0.001 | 0.001 | 0.000 | 0.000 | 0.245 | 0.000 | 756 | 45.5 |
| 23.2 | 0.052 | 0.003 | 0.004 | 0.001 | 0.000 | 0.942 | 0.000 | 1240 | 74.7 |
| 23.4 | 0.046 | 0.002 | 0.005 | 0.001 | 0.000 | 0.710 | 0.000 | 1130 | 67.6 |
| 23.6 | 0.009 | 0.000 | 0.001 | 0.000 | 0.000 | 0.111 | 0.000 | 564 | 33.8 |
| 23.8 | 0.000 | 0.000 | 0.000 | 0.000 | 0.000 | 0.004 | 0.000 | 157 | 9.37 |

The peaks at 1.5 keV are below. A peak's place in LAK is the energy that has the same share of the electrons above it.

| Phase | Binding energy (eV) | In LAK (eV) | Height (b/eV per atom) | Made of |
| --- | --- | --- | --- | --- |
| S2 | 0.9 ± <0.1 | 0.9 | 103 | O p 61%, As p 13% |
| S2 | 5.2 ± <0.1 | 5.2 | 154 | As p 57%, O s 16%, O p 15% |
| S2 | 6.5 ± <0.1 | 6.5 | 101 | As p 73%, O p 12% |
| S2 | 8.1 ± <0.1 | 8.1 | 112 | As s 57%, O s 31% |
| S2 | 10.0 ± <0.1 | 10.0 | 91.4 | As s 73%, O s 18% |
| S2 | 17.5 ± 0.5 | 18.0 | 481 | O s 93% |
| S2 | 18.9 ± 0.5 | 19.4 | 406 | O s 84%, As p 10% |
| S2 | 20.1 ± 0.4 | 20.5 | 152 | O s 72%, As s 16% |
| S2 | 21.3 ± 0.3 | 21.6 | 203 | O s 59%, As s 24%, Er p 14% |
| S2 | 23.3 ± 0.1 | 23.2 | 1270 | Er p 96% |

### As2O5, a competing phase

In r²SCAN, on a 6×3×3 mesh, the highest filled level is at 1.0489 eV. The settings and the last cycles are below, and then, as a sample of VASP's projections, those of the highest filled band at the first k-point. The atoms are 20 O, 8 As, in that order.

```
ENCUT = 500
ISMEAR = 0
SIGMA = 0.03
METAGGA = R2SCAN
LORBIT = 1
RWIGS = 0.85 1.19

       N       E                     dE             d eps       ncg     rms          rms(c)
DAV:   5    -0.271702343215E+03    0.38982E-03   -0.18754E-03  7584   0.303E-01    0.293E-02
DAV:   6    -0.271702349197E+03   -0.59823E-05   -0.27020E-04  5128   0.113E-01
   1 F= -.27170235E+03 E0= -.27170235E+03  d E =-.224899E-23

band   120 # energy    1.04698721 # occ.  2.00000000
ion      s     py     pz     px    dxy    dyz    dz2    dxz  x2-y2    tot
    1  0.000  0.002  0.001  0.006  0.000  0.000  0.000  0.000  0.000  0.008
    2  0.000  0.002  0.001  0.006  0.000  0.000  0.000  0.000  0.000  0.008
    3  0.000  0.002  0.001  0.006  0.000  0.000  0.000  0.000  0.000  0.008
    4  0.000  0.002  0.001  0.006  0.000  0.000  0.000  0.000  0.000  0.008
    5  0.000  0.002  0.002  0.010  0.000  0.000  0.000  0.000  0.000  0.014
    6  0.000  0.002  0.002  0.010  0.000  0.000  0.000  0.000  0.000  0.014
    7  0.000  0.002  0.002  0.010  0.000  0.000  0.000  0.000  0.000  0.014
    8  0.000  0.002  0.002  0.010  0.000  0.000  0.000  0.000  0.000  0.014
    9  0.000  0.006  0.056  0.060  0.000  0.000  0.000  0.000  0.000  0.122
   10  0.000  0.006  0.056  0.060  0.000  0.000  0.000  0.000  0.000  0.122
   11  0.000  0.006  0.056  0.060  0.000  0.000  0.000  0.000  0.000  0.122
   12  0.000  0.006  0.056  0.060  0.000  0.000  0.000  0.000  0.000  0.122
   13  0.000  0.004  0.009  0.006  0.000  0.000  0.000  0.000  0.000  0.019
   14  0.000  0.004  0.009  0.006  0.000  0.000  0.000  0.000  0.000  0.019
   15  0.000  0.004  0.009  0.006  0.000  0.000  0.000  0.000  0.000  0.019
   16  0.000  0.004  0.009  0.006  0.000  0.000  0.000  0.000  0.000  0.019
   17  0.000  0.002  0.011  0.009  0.000  0.000  0.000  0.000  0.000  0.022
   18  0.000  0.002  0.011  0.009  0.000  0.000  0.000  0.000  0.000  0.022
   19  0.000  0.002  0.011  0.009  0.000  0.000  0.000  0.000  0.000  0.022
   20  0.000  0.002  0.011  0.009  0.000  0.000  0.000  0.000  0.000  0.022
   21  0.000  0.000  0.000  0.000  0.000  0.000  0.000  0.001  0.000  0.002
   22  0.000  0.000  0.000  0.000  0.000  0.000  0.000  0.001  0.000  0.002
   23  0.000  0.000  0.000  0.000  0.000  0.000  0.000  0.001  0.000  0.002
   24  0.000  0.000  0.000  0.000  0.000  0.000  0.000  0.001  0.000  0.002
   25  0.001  0.000  0.000  0.000  0.000  0.000  0.000  0.000  0.000  0.002
   26  0.001  0.000  0.000  0.000  0.000  0.000  0.000  0.000  0.000  0.002
   27  0.001  0.000  0.000  0.000  0.000  0.000  0.000  0.000  0.000  0.002
   28  0.001  0.000  0.000  0.000  0.000  0.000  0.000  0.000  0.000  0.002
tot    0.008  0.057  0.316  0.367  0.002  0.001  0.001  0.004  0.000  0.756
```

In LAK, on a 6×3×3 mesh, the highest filled level is at 1.1338 eV. The settings and the last cycles are below, and then, as a sample of VASP's projections, those of the highest filled band at the first k-point. The atoms are 20 O, 8 As, in that order.

```
ENCUT = 500
ISMEAR = 0
SIGMA = 0.03
METAGGA = LAK
LORBIT = 1
RWIGS = 0.85 1.19

       N       E                     dE             d eps       ncg     rms          rms(c)
DAV:   8    -0.254615209784E+02    0.93571E-04   -0.37935E-05  3248   0.424E-02    0.593E-03
DAV:   9    -0.254614931272E+02    0.27851E-04   -0.11659E-05  3192   0.223E-02
   1 F= -.25461493E+02 E0= -.25461493E+02  d E =-.537255E-17

band   120 # energy    1.13382480 # occ.  2.00000000
ion      s     py     pz     px    dxy    dyz    dz2    dxz  x2-y2    tot
    1  0.000  0.002  0.001  0.005  0.000  0.000  0.000  0.000  0.000  0.008
    2  0.000  0.002  0.001  0.005  0.000  0.000  0.000  0.000  0.000  0.008
    3  0.000  0.002  0.001  0.005  0.000  0.000  0.000  0.000  0.000  0.008
    4  0.000  0.002  0.001  0.005  0.000  0.000  0.000  0.000  0.000  0.008
    5  0.000  0.002  0.002  0.009  0.000  0.000  0.000  0.000  0.000  0.013
    6  0.000  0.002  0.002  0.009  0.000  0.000  0.000  0.000  0.000  0.013
    7  0.000  0.002  0.002  0.009  0.000  0.000  0.000  0.000  0.000  0.013
    8  0.000  0.002  0.002  0.009  0.000  0.000  0.000  0.000  0.000  0.013
    9  0.000  0.006  0.056  0.059  0.000  0.000  0.000  0.000  0.000  0.121
   10  0.000  0.006  0.056  0.059  0.000  0.000  0.000  0.000  0.000  0.121
   11  0.000  0.006  0.056  0.059  0.000  0.000  0.000  0.000  0.000  0.121
   12  0.000  0.006  0.056  0.059  0.000  0.000  0.000  0.000  0.000  0.121
   13  0.000  0.004  0.009  0.007  0.000  0.000  0.000  0.000  0.000  0.020
   14  0.000  0.004  0.009  0.007  0.000  0.000  0.000  0.000  0.000  0.020
   15  0.000  0.004  0.009  0.007  0.000  0.000  0.000  0.000  0.000  0.020
   16  0.000  0.004  0.009  0.007  0.000  0.000  0.000  0.000  0.000  0.020
   17  0.000  0.002  0.011  0.010  0.000  0.000  0.000  0.000  0.000  0.023
   18  0.000  0.002  0.011  0.010  0.000  0.000  0.000  0.000  0.000  0.023
   19  0.000  0.002  0.011  0.010  0.000  0.000  0.000  0.000  0.000  0.023
   20  0.000  0.002  0.011  0.010  0.000  0.000  0.000  0.000  0.000  0.023
   21  0.000  0.000  0.000  0.000  0.000  0.000  0.000  0.001  0.000  0.002
   22  0.000  0.000  0.000  0.000  0.000  0.000  0.000  0.001  0.000  0.002
   23  0.000  0.000  0.000  0.000  0.000  0.000  0.000  0.001  0.000  0.002
   24  0.000  0.000  0.000  0.000  0.000  0.000  0.000  0.001  0.000  0.002
   25  0.001  0.000  0.000  0.000  0.000  0.000  0.000  0.000  0.000  0.002
   26  0.001  0.000  0.000  0.000  0.000  0.000  0.000  0.000  0.000  0.002
   27  0.001  0.000  0.000  0.000  0.000  0.000  0.000  0.000  0.000  0.002
   28  0.001  0.000  0.000  0.000  0.000  0.000  0.000  0.000  0.000  0.002
tot    0.007  0.059  0.315  0.365  0.002  0.001  0.001  0.003  0.000  0.754
```

The filled states of r²SCAN, per eV and atom, summed from VASP's projections with a Gaussian of standard deviation 0.15 eV, and the two spectra in barns per eV and atom, are below. Rows with next to no filled states are left out.

| Binding energy (eV) | O s | O p | As s | As p | As d | At 1.5 keV | At 6 keV |
| --- | --- | --- | --- | --- | --- | --- | --- |
| -0.4 | 0.000 | 0.002 | 0.000 | 0.000 | 0.000 | 1.64 | 0.0122 |
| -0.2 | 0.000 | 0.033 | 0.000 | 0.000 | 0.000 | 5.55 | 0.0415 |
| 0.0 | 0.000 | 0.147 | 0.000 | 0.001 | 0.001 | 11.8 | 0.09 |
| 0.2 | 0.000 | 0.203 | 0.000 | 0.001 | 0.002 | 18.6 | 0.15 |
| 0.4 | 0.001 | 0.231 | 0.001 | 0.001 | 0.004 | 28.1 | 0.249 |
| 0.6 | 0.003 | 0.398 | 0.001 | 0.003 | 0.010 | 44.7 | 0.429 |
| 0.8 | 0.005 | 0.675 | 0.002 | 0.007 | 0.018 | 64.8 | 0.666 |
| 1.0 | 0.007 | 0.801 | 0.003 | 0.010 | 0.023 | 78.6 | 0.864 |
| 1.2 | 0.008 | 0.713 | 0.003 | 0.011 | 0.023 | 82.3 | 0.961 |
| 1.4 | 0.009 | 0.670 | 0.003 | 0.012 | 0.024 | 80.8 | 0.981 |
| 1.6 | 0.008 | 0.629 | 0.002 | 0.013 | 0.026 | 78.8 | 0.982 |
| 1.8 | 0.009 | 0.595 | 0.002 | 0.015 | 0.029 | 77.6 | 1.01 |
| 2.0 | 0.009 | 0.558 | 0.002 | 0.018 | 0.030 | 76.5 | 1.06 |
| 2.2 | 0.009 | 0.488 | 0.003 | 0.020 | 0.028 | 74.3 | 1.09 |
| 2.4 | 0.009 | 0.424 | 0.003 | 0.021 | 0.027 | 71.9 | 1.12 |
| 2.6 | 0.010 | 0.413 | 0.003 | 0.022 | 0.029 | 69.3 | 1.14 |
| 2.8 | 0.010 | 0.361 | 0.003 | 0.021 | 0.026 | 64.4 | 1.11 |
| 3.0 | 0.009 | 0.261 | 0.003 | 0.018 | 0.018 | 58.4 | 1.06 |
| 3.2 | 0.010 | 0.207 | 0.003 | 0.019 | 0.014 | 57.1 | 1.11 |
| 3.4 | 0.013 | 0.218 | 0.004 | 0.024 | 0.015 | 60.1 | 1.23 |
| 3.6 | 0.014 | 0.232 | 0.005 | 0.026 | 0.016 | 59.4 | 1.24 |
| 3.8 | 0.010 | 0.154 | 0.003 | 0.017 | 0.011 | 54.9 | 1.17 |
| 4.0 | 0.009 | 0.104 | 0.003 | 0.020 | 0.007 | 61.1 | 1.35 |
| 4.2 | 0.021 | 0.204 | 0.006 | 0.046 | 0.012 | 77.2 | 1.74 |
| 4.4 | 0.019 | 0.182 | 0.005 | 0.040 | 0.011 | 87.6 | 2 |
| 4.6 | 0.020 | 0.165 | 0.005 | 0.038 | 0.010 | 98.5 | 2.28 |
| 4.8 | 0.027 | 0.228 | 0.009 | 0.061 | 0.013 | 118 | 2.8 |
| 5.0 | 0.028 | 0.255 | 0.012 | 0.075 | 0.014 | 130 | 3.14 |
| 5.2 | 0.022 | 0.213 | 0.011 | 0.066 | 0.013 | 121 | 2.95 |
| 5.4 | 0.015 | 0.162 | 0.007 | 0.054 | 0.010 | 101 | 2.45 |
| 5.6 | 0.011 | 0.131 | 0.005 | 0.047 | 0.008 | 82.5 | 1.99 |
| 5.8 | 0.008 | 0.100 | 0.004 | 0.039 | 0.006 | 73.4 | 1.79 |
| 6.0 | 0.007 | 0.108 | 0.005 | 0.044 | 0.006 | 76.1 | 1.87 |
| 6.2 | 0.008 | 0.138 | 0.006 | 0.060 | 0.007 | 83.4 | 2.06 |
| 6.4 | 0.007 | 0.122 | 0.006 | 0.055 | 0.006 | 86.9 | 2.14 |
| 6.6 | 0.006 | 0.124 | 0.004 | 0.060 | 0.005 | 89.5 | 2.18 |
| 6.8 | 0.006 | 0.133 | 0.004 | 0.066 | 0.005 | 95.4 | 2.31 |
| 7.0 | 0.006 | 0.147 | 0.006 | 0.075 | 0.005 | 99.9 | 2.44 |
| 7.2 | 0.006 | 0.143 | 0.006 | 0.074 | 0.004 | 93.5 | 2.31 |
| 7.4 | 0.004 | 0.098 | 0.005 | 0.052 | 0.003 | 73.5 | 1.85 |
| 7.6 | 0.002 | 0.048 | 0.003 | 0.026 | 0.001 | 53.8 | 1.44 |
| 7.8 | 0.004 | 0.049 | 0.008 | 0.025 | 0.001 | 46.7 | 1.4 |
| 8.0 | 0.006 | 0.043 | 0.013 | 0.020 | 0.001 | 47.3 | 1.58 |
| 8.2 | 0.009 | 0.038 | 0.018 | 0.014 | 0.001 | 47.4 | 1.71 |
| 8.4 | 0.009 | 0.031 | 0.017 | 0.011 | 0.001 | 45.5 | 1.72 |
| 8.6 | 0.008 | 0.026 | 0.016 | 0.009 | 0.001 | 48.2 | 1.89 |
| 8.8 | 0.011 | 0.030 | 0.021 | 0.009 | 0.002 | 67.3 | 2.7 |
| 9.0 | 0.022 | 0.063 | 0.046 | 0.017 | 0.003 | 103 | 4.16 |
| 9.2 | 0.034 | 0.100 | 0.072 | 0.029 | 0.004 | 125 | 5.09 |
| 9.4 | 0.024 | 0.075 | 0.054 | 0.023 | 0.003 | 106 | 4.32 |
| 9.6 | 0.009 | 0.028 | 0.020 | 0.008 | 0.001 | 60.8 | 2.48 |
| 9.8 | 0.002 | 0.006 | 0.004 | 0.002 | 0.000 | 25.3 | 1.04 |
| 10.0 | 0.000 | 0.001 | 0.001 | 0.000 | 0.000 | 15.6 | 0.662 |
| 10.2 | 0.003 | 0.011 | 0.010 | 0.003 | 0.001 | 29.4 | 1.28 |
| 10.4 | 0.010 | 0.031 | 0.030 | 0.009 | 0.002 | 55.9 | 2.46 |
| 10.6 | 0.015 | 0.045 | 0.046 | 0.012 | 0.002 | 79.2 | 3.51 |
| 10.8 | 0.016 | 0.050 | 0.052 | 0.013 | 0.003 | 88.1 | 3.93 |
| 11.0 | 0.012 | 0.037 | 0.040 | 0.009 | 0.002 | 86.7 | 3.92 |
| 11.2 | 0.014 | 0.045 | 0.051 | 0.010 | 0.002 | 84.5 | 3.87 |
| 11.4 | 0.012 | 0.040 | 0.047 | 0.009 | 0.002 | 77.6 | 3.59 |
| 11.6 | 0.007 | 0.026 | 0.032 | 0.006 | 0.001 | 68.1 | 3.2 |
| 11.8 | 0.007 | 0.028 | 0.035 | 0.006 | 0.001 | 69.6 | 3.33 |
| 12.0 | 0.010 | 0.041 | 0.055 | 0.007 | 0.001 | 78.2 | 3.8 |
| 12.2 | 0.010 | 0.041 | 0.058 | 0.006 | 0.001 | 72.8 | 3.56 |
| 12.4 | 0.005 | 0.020 | 0.028 | 0.003 | 0.001 | 47.1 | 2.32 |
| 12.6 | 0.001 | 0.003 | 0.004 | 0.000 | 0.000 | 19.5 | 0.964 |
| 17.4 | 0.001 | 0.000 | 0.000 | 0.000 | 0.000 | 18.6 | 0.372 |
| 17.6 | 0.027 | 0.000 | 0.000 | 0.002 | 0.002 | 65.1 | 1.3 |
| 17.8 | 0.131 | 0.002 | 0.001 | 0.008 | 0.008 | 141 | 2.84 |
| 18.0 | 0.200 | 0.003 | 0.002 | 0.013 | 0.012 | 216 | 4.36 |
| 18.2 | 0.215 | 0.004 | 0.003 | 0.015 | 0.012 | 278 | 5.66 |
| 18.4 | 0.294 | 0.006 | 0.004 | 0.023 | 0.015 | 346 | 7.06 |
| 18.6 | 0.336 | 0.007 | 0.004 | 0.031 | 0.016 | 425 | 8.66 |
| 18.8 | 0.411 | 0.009 | 0.004 | 0.045 | 0.017 | 516 | 10.5 |
| 19.0 | 0.522 | 0.011 | 0.004 | 0.063 | 0.017 | 588 | 12 |
| 19.2 | 0.544 | 0.011 | 0.004 | 0.069 | 0.016 | 559 | 11.5 |
| 19.4 | 0.324 | 0.007 | 0.006 | 0.040 | 0.009 | 406 | 8.46 |
| 19.6 | 0.113 | 0.003 | 0.009 | 0.012 | 0.003 | 239 | 5.24 |
| 19.8 | 0.082 | 0.003 | 0.013 | 0.006 | 0.002 | 166 | 4.03 |
| 20.0 | 0.129 | 0.005 | 0.023 | 0.010 | 0.003 | 179 | 4.63 |
| 20.2 | 0.157 | 0.006 | 0.030 | 0.011 | 0.004 | 213 | 5.63 |
| 20.4 | 0.184 | 0.007 | 0.039 | 0.012 | 0.004 | 219 | 5.87 |
| 20.6 | 0.126 | 0.005 | 0.029 | 0.008 | 0.002 | 183 | 5.02 |
| 20.8 | 0.068 | 0.003 | 0.018 | 0.003 | 0.001 | 151 | 4.29 |
| 21.0 | 0.092 | 0.004 | 0.029 | 0.003 | 0.001 | 172 | 5.05 |
| 21.2 | 0.168 | 0.008 | 0.056 | 0.005 | 0.001 | 221 | 6.6 |
| 21.4 | 0.181 | 0.008 | 0.061 | 0.005 | 0.001 | 232 | 6.97 |
| 21.6 | 0.110 | 0.005 | 0.038 | 0.003 | 0.001 | 195 | 5.92 |
| 21.8 | 0.097 | 0.004 | 0.035 | 0.002 | 0.000 | 155 | 4.74 |
| 22.0 | 0.083 | 0.003 | 0.031 | 0.001 | 0.000 | 119 | 3.69 |
| 22.2 | 0.048 | 0.002 | 0.019 | 0.000 | 0.000 | 76.8 | 2.38 |
| 22.4 | 0.013 | 0.000 | 0.005 | 0.000 | 0.000 | 35.8 | 1.12 |
| 22.6 | 0.001 | 0.000 | 0.000 | 0.000 | 0.000 | 11.1 | 0.347 |

The peaks at 1.5 keV are below. A peak's place in LAK is the energy that has the same share of the electrons above it.

| Phase | Binding energy (eV) | In LAK (eV) | Height (b/eV per atom) | Made of |
| --- | --- | --- | --- | --- |
| As2O5 | 1.2 ± <0.1 | 1.2 | 82.3 | O p 71%, As p 14%, O s 10% |
| As2O5 | 5.0 ± <0.1 | 5.0 | 130 | As p 55%, O s 21%, O p 14% |
| As2O5 | 7.0 ± <0.1 | 7.0 | 99.9 | As p 76%, O p 11% |
| As2O5 | 9.2 ± <0.1 | 9.2 | 125 | As s 54%, O s 22%, As p 19% |
| As2O5 | 10.8 ± <0.1 | 10.8 | 88.1 | As s 65%, O s 18%, As p 14% |
| As2O5 | 12.1 ± 0.1 | 12.0 | 78.3 | As s 76%, O s 12% |
| As2O5 | 19.1 ± 0.5 | 19.6 | 591 | O s 88%, As p 11% |
| As2O5 | 20.3 ± 0.4 | 20.7 | 222 | O s 77%, As s 18% |
| As2O5 | 21.3 ± 0.4 | 21.7 | 234 | O s 71%, As s 27% |

### ErAsO4, a competing phase

In r²SCAN, on a 6×6×5 mesh, the highest filled level is at 2.7127 eV. The settings and the last cycles are below, and then, as a sample of VASP's projections, those of the highest filled band at the first k-point. The atoms are 8 O, 2 As, 2 Er, in that order.

```
ENCUT = 500
ISMEAR = 0
SIGMA = 0.03
METAGGA = R2SCAN
LORBIT = 1
RWIGS = 0.85 1.19 1.45

       N       E                     dE             d eps       ncg     rms          rms(c)
DAV:   5    -0.176937093625E+03    0.30887E-05   -0.38351E-04 14188   0.182E-01    0.195E-02
DAV:   6    -0.176937096332E+03   -0.27071E-05   -0.44162E-05  8668   0.691E-02
   1 F= -.17693710E+03 E0= -.17693710E+03  d E =-.586045E-34

band    48 # energy    2.71266017 # occ.  2.00000000
ion      s     py     pz     px    dxy    dyz    dz2    dxz  x2-y2    tot
    1  0.000  0.109  0.006  0.054  0.000  0.000  0.000  0.000  0.000  0.170
    2  0.000  0.109  0.006  0.054  0.000  0.000  0.000  0.000  0.000  0.170
    3  0.000  0.005  0.009  0.001  0.000  0.000  0.000  0.000  0.000  0.015
    4  0.000  0.005  0.009  0.001  0.000  0.000  0.000  0.000  0.000  0.015
    5  0.000  0.109  0.006  0.054  0.000  0.000  0.000  0.000  0.000  0.170
    6  0.000  0.109  0.006  0.054  0.000  0.000  0.000  0.000  0.000  0.170
    7  0.000  0.005  0.009  0.001  0.000  0.000  0.000  0.000  0.000  0.015
    8  0.000  0.005  0.009  0.001  0.000  0.000  0.000  0.000  0.000  0.015
    9  0.000  0.000  0.000  0.001  0.000  0.005  0.000  0.001  0.000  0.007
   10  0.000  0.000  0.000  0.001  0.000  0.005  0.000  0.001  0.000  0.007
   11  0.000  0.001  0.000  0.001  0.000  0.000  0.000  0.000  0.000  0.002
   12  0.000  0.001  0.000  0.001  0.000  0.000  0.000  0.000  0.000  0.002
tot    0.000  0.457  0.060  0.226  0.000  0.010  0.000  0.003  0.000  0.756
```

In LAK, on a 6×6×5 mesh, the highest filled level is at 2.8753 eV. The settings and the last cycles are below, and then, as a sample of VASP's projections, those of the highest filled band at the first k-point. The atoms are 8 O, 2 As, 2 Er, in that order.

```
ENCUT = 500
ISMEAR = 0
SIGMA = 0.03
METAGGA = LAK
LORBIT = 1
RWIGS = 0.85 1.19 1.45

       N       E                     dE             d eps       ncg     rms          rms(c)
DAV:   7     0.631417266800E+02    0.56046E-04   -0.21633E-05  7308   0.625E-02    0.591E-03
DAV:   8     0.631417281667E+02    0.14868E-05   -0.73988E-06  6748   0.578E-02
   1 F= 0.63141728E+02 E0= 0.63141728E+02  d E =-.201928E-29

band    48 # energy    2.87534963 # occ.  2.00000000
ion      s     py     pz     px    dxy    dyz    dz2    dxz  x2-y2    tot
    1  0.000  0.107  0.005  0.057  0.000  0.000  0.000  0.000  0.000  0.168
    2  0.000  0.107  0.005  0.057  0.000  0.000  0.000  0.000  0.000  0.168
    3  0.000  0.002  0.010  0.004  0.000  0.000  0.000  0.000  0.000  0.016
    4  0.000  0.002  0.010  0.004  0.000  0.000  0.000  0.000  0.000  0.016
    5  0.000  0.107  0.005  0.057  0.000  0.000  0.000  0.000  0.000  0.168
    6  0.000  0.107  0.005  0.057  0.000  0.000  0.000  0.000  0.000  0.168
    7  0.000  0.002  0.010  0.004  0.000  0.000  0.000  0.000  0.000  0.016
    8  0.000  0.002  0.010  0.004  0.000  0.000  0.000  0.000  0.000  0.016
    9  0.000  0.000  0.000  0.001  0.000  0.005  0.000  0.001  0.000  0.007
   10  0.000  0.000  0.000  0.001  0.000  0.005  0.000  0.001  0.000  0.007
   11  0.000  0.001  0.000  0.001  0.000  0.000  0.000  0.000  0.000  0.002
   12  0.000  0.001  0.000  0.001  0.000  0.000  0.000  0.000  0.000  0.002
tot    0.000  0.438  0.060  0.244  0.000  0.011  0.000  0.002  0.000  0.754
```

The filled states of r²SCAN, per eV and atom, summed from VASP's projections with a Gaussian of standard deviation 0.15 eV, and the two spectra in barns per eV and atom, are below. Rows with next to no filled states are left out.

| Binding energy (eV) | O s | O p | As s | As p | As d | Er s | Er p | Er d | At 1.5 keV | At 6 keV |
| --- | --- | --- | --- | --- | --- | --- | --- | --- | --- | --- |
| -0.4 | 0.000 | 0.001 | 0.000 | 0.000 | 0.000 | 0.000 | 0.000 | 0.000 | 2.51 | 0.0303 |
| -0.2 | 0.000 | 0.029 | 0.000 | 0.000 | 0.000 | 0.000 | 0.000 | 0.000 | 11.2 | 0.143 |
| 0.0 | 0.000 | 0.230 | 0.000 | 0.001 | 0.003 | 0.000 | 0.001 | 0.002 | 30.4 | 0.416 |
| 0.2 | 0.001 | 0.580 | 0.000 | 0.002 | 0.008 | 0.000 | 0.003 | 0.007 | 54 | 0.795 |
| 0.4 | 0.002 | 0.639 | 0.000 | 0.002 | 0.009 | 0.001 | 0.004 | 0.008 | 69.7 | 1.12 |
| 0.6 | 0.002 | 0.584 | 0.001 | 0.002 | 0.009 | 0.001 | 0.004 | 0.010 | 77.4 | 1.36 |
| 0.8 | 0.003 | 0.584 | 0.001 | 0.003 | 0.009 | 0.001 | 0.005 | 0.014 | 84.7 | 1.63 |
| 1.0 | 0.003 | 0.644 | 0.001 | 0.003 | 0.011 | 0.001 | 0.007 | 0.019 | 91.1 | 1.89 |
| 1.2 | 0.003 | 0.598 | 0.000 | 0.003 | 0.012 | 0.002 | 0.008 | 0.018 | 91.2 | 2.02 |
| 1.4 | 0.002 | 0.506 | 0.000 | 0.003 | 0.014 | 0.002 | 0.008 | 0.017 | 85.8 | 1.99 |
| 1.6 | 0.002 | 0.436 | 0.000 | 0.003 | 0.015 | 0.002 | 0.007 | 0.017 | 81 | 1.93 |
| 1.8 | 0.003 | 0.399 | 0.000 | 0.004 | 0.016 | 0.002 | 0.006 | 0.019 | 81.8 | 1.99 |
| 2.0 | 0.003 | 0.427 | 0.000 | 0.006 | 0.019 | 0.003 | 0.007 | 0.023 | 89.4 | 2.23 |
| 2.2 | 0.003 | 0.435 | 0.000 | 0.006 | 0.021 | 0.004 | 0.007 | 0.027 | 103 | 2.65 |
| 2.4 | 0.003 | 0.506 | 0.001 | 0.009 | 0.025 | 0.005 | 0.009 | 0.037 | 122 | 3.2 |
| 2.6 | 0.003 | 0.609 | 0.001 | 0.015 | 0.034 | 0.004 | 0.013 | 0.046 | 135 | 3.62 |
| 2.8 | 0.003 | 0.546 | 0.001 | 0.016 | 0.033 | 0.004 | 0.014 | 0.036 | 127 | 3.55 |
| 3.0 | 0.003 | 0.398 | 0.001 | 0.011 | 0.025 | 0.006 | 0.010 | 0.023 | 99.9 | 2.91 |
| 3.2 | 0.003 | 0.236 | 0.001 | 0.006 | 0.014 | 0.007 | 0.005 | 0.013 | 64.7 | 1.98 |
| 3.4 | 0.001 | 0.095 | 0.001 | 0.002 | 0.005 | 0.005 | 0.001 | 0.005 | 34.4 | 1.1 |
| 3.6 | 0.000 | 0.027 | 0.000 | 0.001 | 0.001 | 0.002 | 0.000 | 0.001 | 19 | 0.593 |
| 3.8 | 0.001 | 0.016 | 0.000 | 0.004 | 0.000 | 0.000 | 0.000 | 0.000 | 27.8 | 0.725 |
| 4.0 | 0.006 | 0.085 | 0.000 | 0.028 | 0.001 | 0.000 | 0.002 | 0.002 | 65.7 | 1.61 |
| 4.2 | 0.015 | 0.228 | 0.001 | 0.075 | 0.003 | 0.001 | 0.004 | 0.007 | 118 | 2.89 |
| 4.4 | 0.019 | 0.295 | 0.001 | 0.096 | 0.004 | 0.002 | 0.005 | 0.011 | 156 | 3.83 |
| 4.6 | 0.018 | 0.279 | 0.001 | 0.091 | 0.003 | 0.002 | 0.005 | 0.012 | 171 | 4.26 |
| 4.8 | 0.017 | 0.295 | 0.001 | 0.095 | 0.004 | 0.003 | 0.006 | 0.015 | 178 | 4.52 |
| 5.0 | 0.016 | 0.307 | 0.001 | 0.100 | 0.004 | 0.004 | 0.007 | 0.016 | 183 | 4.72 |
| 5.2 | 0.015 | 0.298 | 0.001 | 0.099 | 0.003 | 0.005 | 0.006 | 0.015 | 180 | 4.68 |
| 5.4 | 0.014 | 0.284 | 0.001 | 0.095 | 0.002 | 0.006 | 0.005 | 0.014 | 162 | 4.21 |
| 5.6 | 0.010 | 0.224 | 0.000 | 0.076 | 0.002 | 0.006 | 0.003 | 0.012 | 121 | 3.15 |
| 5.8 | 0.004 | 0.086 | 0.000 | 0.029 | 0.001 | 0.002 | 0.001 | 0.005 | 67 | 1.74 |
| 6.0 | 0.000 | 0.010 | 0.000 | 0.003 | 0.000 | 0.000 | 0.000 | 0.001 | 24.4 | 0.63 |
| 7.6 | 0.001 | 0.001 | 0.001 | 0.000 | 0.000 | 0.000 | 0.000 | 0.000 | 17.7 | 0.788 |
| 7.8 | 0.009 | 0.014 | 0.015 | 0.000 | 0.000 | 0.000 | 0.001 | 0.000 | 60.4 | 2.68 |
| 8.0 | 0.038 | 0.062 | 0.065 | 0.001 | 0.000 | 0.001 | 0.004 | 0.002 | 130 | 5.77 |
| 8.2 | 0.058 | 0.098 | 0.103 | 0.001 | 0.000 | 0.002 | 0.005 | 0.004 | 196 | 8.68 |
| 8.4 | 0.067 | 0.115 | 0.119 | 0.001 | 0.000 | 0.002 | 0.005 | 0.006 | 229 | 10.1 |
| 8.6 | 0.071 | 0.124 | 0.127 | 0.001 | 0.000 | 0.003 | 0.004 | 0.008 | 205 | 9.02 |
| 8.8 | 0.030 | 0.052 | 0.053 | 0.000 | 0.000 | 0.001 | 0.002 | 0.004 | 127 | 5.57 |
| 9.0 | 0.003 | 0.006 | 0.006 | 0.000 | 0.000 | 0.000 | 0.000 | 0.000 | 48.9 | 2.15 |
| 17.0 | 0.004 | 0.000 | 0.000 | 0.000 | 0.000 | 0.000 | 0.000 | 0.000 | 49.3 | 1.25 |
| 17.2 | 0.066 | 0.001 | 0.000 | 0.005 | 0.003 | 0.000 | 0.006 | 0.000 | 171 | 4.31 |
| 17.4 | 0.260 | 0.004 | 0.000 | 0.019 | 0.010 | 0.000 | 0.023 | 0.001 | 408 | 10.2 |
| 17.6 | 0.524 | 0.009 | 0.001 | 0.042 | 0.019 | 0.001 | 0.044 | 0.003 | 724 | 17.8 |
| 17.8 | 0.879 | 0.015 | 0.001 | 0.077 | 0.029 | 0.001 | 0.059 | 0.007 | 968 | 23.4 |
| 18.0 | 0.869 | 0.015 | 0.001 | 0.079 | 0.026 | 0.002 | 0.045 | 0.008 | 952 | 22.5 |
| 18.2 | 0.511 | 0.008 | 0.001 | 0.047 | 0.015 | 0.002 | 0.022 | 0.004 | 687 | 16 |
| 18.4 | 0.234 | 0.004 | 0.001 | 0.021 | 0.006 | 0.002 | 0.010 | 0.001 | 371 | 8.62 |
| 18.6 | 0.056 | 0.001 | 0.000 | 0.005 | 0.002 | 0.001 | 0.002 | 0.000 | 149 | 3.45 |
| 18.8 | 0.004 | 0.000 | 0.000 | 0.000 | 0.000 | 0.000 | 0.000 | 0.000 | 41.7 | 0.963 |
| 19.4 | 0.006 | 0.000 | 0.002 | 0.000 | 0.000 | 0.000 | 0.001 | 0.000 | 67.3 | 2.37 |
| 19.6 | 0.078 | 0.005 | 0.029 | 0.000 | 0.000 | 0.000 | 0.009 | 0.000 | 195 | 6.92 |
| 19.8 | 0.234 | 0.016 | 0.089 | 0.000 | 0.000 | 0.000 | 0.034 | 0.001 | 344 | 12.3 |
| 20.0 | 0.262 | 0.017 | 0.099 | 0.001 | 0.000 | 0.000 | 0.042 | 0.002 | 390 | 14.1 |
| 20.2 | 0.164 | 0.010 | 0.061 | 0.000 | 0.000 | 0.001 | 0.028 | 0.001 | 301 | 10.9 |
| 20.4 | 0.061 | 0.004 | 0.022 | 0.000 | 0.000 | 0.000 | 0.011 | 0.000 | 167 | 6.07 |
| 20.6 | 0.027 | 0.001 | 0.009 | 0.000 | 0.000 | 0.000 | 0.004 | 0.000 | 73.6 | 2.66 |
| 20.8 | 0.010 | 0.000 | 0.003 | 0.000 | 0.000 | 0.000 | 0.001 | 0.000 | 28.1 | 0.997 |
| 21.0 | 0.001 | 0.000 | 0.001 | 0.000 | 0.000 | 0.000 | 0.000 | 0.000 | 8.8 | 0.305 |
| 22.0 | 0.000 | 0.000 | 0.000 | 0.000 | 0.000 | 0.000 | 0.002 | 0.000 | 108 | 6.6 |
| 22.2 | 0.001 | 0.000 | 0.000 | 0.000 | 0.000 | 0.000 | 0.064 | 0.000 | 460 | 28.1 |
| 22.4 | 0.007 | 0.002 | 0.000 | 0.000 | 0.000 | 0.000 | 0.525 | 0.000 | 1190 | 72.2 |
| 22.6 | 0.031 | 0.005 | 0.002 | 0.001 | 0.000 | 0.000 | 1.176 | 0.000 | 1970 | 119 |
| 22.8 | 0.068 | 0.004 | 0.004 | 0.002 | 0.001 | 0.000 | 1.328 | 0.000 | 2240 | 135 |
| 23.0 | 0.076 | 0.003 | 0.006 | 0.002 | 0.001 | 0.000 | 1.008 | 0.000 | 1780 | 107 |
| 23.2 | 0.029 | 0.001 | 0.003 | 0.000 | 0.000 | 0.000 | 0.314 | 0.000 | 951 | 56.8 |
| 23.4 | 0.003 | 0.000 | 0.000 | 0.000 | 0.000 | 0.000 | 0.026 | 0.000 | 320 | 19.1 |
| 23.6 | 0.000 | 0.000 | 0.000 | 0.000 | 0.000 | 0.000 | 0.000 | 0.000 | 64.6 | 3.84 |

The peaks at 1.5 keV are below. A peak's place in LAK is the energy that has the same share of the electrons above it.

| Phase | Binding energy (eV) | In LAK (eV) | Height (b/eV per atom) | Made of |
| --- | --- | --- | --- | --- |
| ErAsO4 | 1.1 ± <0.1 | 1.1 | 92.1 | O p 53%, Er d 22%, Er p 16% |
| ErAsO4 | 2.6 ± <0.1 | 2.6 | 135 | O p 33%, Er d 33%, Er p 17%, As p 10% |
| ErAsO4 | 5.0 ± <0.1 | 5.0 | 183 | As p 58%, O p 13% |
| ErAsO4 | 8.4 ± <0.1 | 8.4 | 229 | As s 59%, O s 29% |
| ErAsO4 | 17.9 ± 0.5 | 18.4 | 999 | O s 83% |
| ErAsO4 | 20.0 ± 0.3 | 20.3 | 390 | O s 58%, As s 24%, Er p 17% |
| ErAsO4 | 22.8 ± <0.1 | 22.8 | 2240 | Er p 97% |

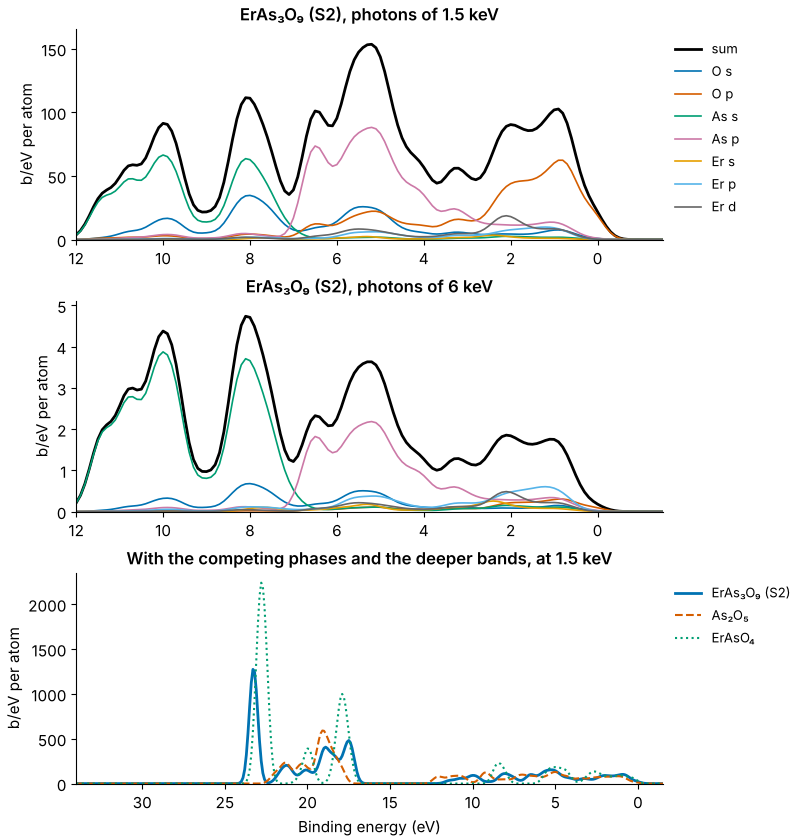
The valence photoemission of ErAs3O9 (S2) in r²SCAN without spin–orbit coupling, by orbital at two photon energies, and beside its competing phases. Each crystal's energies are counted from its own valence top, or Fermi level if it has no gap, and lines are drawn 0.6 eV wide. The first two panels are scaled to the upper band, so a deeper peak may run off them.


Each is the whole time from the start to the converged result. Like runs can differ several times over from one machine to another.

```
```

## X-ray absorption at the K edges of ErAs3O9, polymorph S2

At a K edge an X-ray lifts a 1s electron into the empty states that have p character at the same atom. The edge's place follows the atom's charge, and its shape the neighbours' arrangement, so it is a fingerprint of the site that needs no long-range order. An electron-loss spectrum at small angles has the same shape.

The hole pulls those states down, so it is put in. For each absorbing site a supercell is converged in r²SCAN at a cutoff of 450 eV, with the atoms held and one electron taken from that atom's 1s shell. With that density held, many more bands are found on a mesh at least as fine, and VASP sums the dipole transitions into the imaginary permittivity ε₂. It prints that multiplied by the factor CH_AMPLIFICATION, and the cross-section is σ = ωε₂V/c, with V the supercell's volume.

A transition's energy is the cost of making the hole, plus the empty level's own energy, which in a metal is counted from the Fermi level. That holds a constant of the absorber's PAW file, so only differences between crystals have meaning. The absorbing atom can have a fuller PAW file than the others, with its hole or without, so one supercell's energy and count of electrons can differ from one absorbing element to the next. The holes are made on sites that are picked to differ in the ground state's core levels and in neighbours, and each stands for the sites that are most like it in both. Quadrupole transitions, spin–orbit coupling, vibrations, multiplets and the hole's lifetime are left out.

Polymorph S2 has the space group P-3m1 and 26 atoms in its cell. The 4f shell of Er is frozen in the core, without spin.

For reference, As2O5 and ErAsO4 are relaxed in the same way and put through the same calculation. They made up the lowest mixture of competing phases at 0 K in the learned potential of the structure search. DFT may favour another mixture, so a sample that split could hold other phases, with other spectra.

### ErAs3O9, polymorph S2

Within 0.02 Å its space group is P-3m1, and its cell of 26 atoms has these vectors in Å, which fix x, y and z: a₁ = (0.0000, 0.0000, 4.8709); a₂ = (8.3535, 0.0000, 0.0000); a₃ = (-4.1768, 7.2344, 0.0000). Each atom's number in VASP's tables for this cell (a supercell has its own), its site and its fractional coordinates are:

(This output is printed above, under “Core-level photoemission of ErAs3O9, polymorph S2”.)

(This table is printed above, under “Core-level photoemission of ErAs3O9, polymorph S2”.)

Its holes are made in a supercell of 52 atoms, in which a hole's images lie at least 8.4 Å away. The electron leaves the cell, whose charge a uniform background cancels.

With this electronic permittivity, from r²SCAN for independent particles, the images' energy is 0.669 eV.

(This output is printed above, under “Core-level photoemission of ErAs3O9, polymorph S2”.)

A hole in O1's 1s shell, on a 3×2×2 mesh. The settings with the hole are below, and then the last cycles without it and with it.

(This output is printed above, under “Core-level photoemission of ErAs3O9, polymorph S2”.)

The transitions use 496 bands on a 4×3×3 mesh, and are amplified 10000 times. These are VASP's rows round the strongest, with the energy in eV on its own scale and ε₂ along xx, yy and zz, cut of the off-diagonal columns, which aren't used:

```
    520.758961519479      0.925702153027      1.366876005261      1.911005602969
    520.780322602209      1.472857297655      2.769868038897      2.279669957528
    520.801683684939      2.405770850507      5.161735823968      2.782733651013
    520.823044767668      3.634205810798      8.260364602841      3.341394985753
    520.844405850398      4.896308952789     11.302098778405      3.961480072053
    520.865766933128      5.802966575741     13.343168173943      4.581079020463
    520.887128015857      5.981109959829     13.668563375367      4.918286832598
    520.908489098587      5.292828966723     12.154592927363      4.623858526163
    520.929850181317      3.959222203369      9.330014853023      3.616191584670
    520.951211264046      2.460476731160      6.093747449051      2.268268067377
    520.972572346776      1.248827218101      3.305501655823      1.120989016263
    520.993933429506      0.508666144311      1.442584236990      0.435037162156
    521.015294512236      0.162812669942      0.489336434208      0.132532584746
```

In the strongest row the mean of xx, yy and zz is 8.19, so before any further broadening σ = 520.9 eV × (8.19/10000) × 589 Å³/(ħc = 1973.3 eV Å) = 12.7 Mb, as 1 Å² is 100 Mb. The table's scale differs from the bands' by a constant, and on theirs that row is at 6.18 eV.

With the PAW file's arbitrary constant, the hole changes the energy by (-753.836) − (-623.871) = -129.964 eV, and the lowest empty level is at 5.808 eV. So on the scale with that constant, which isn't the photon's energy, the transitions begin at -124.157 eV. This site stands for O1.

A hole in O2's 1s shell, on a 3×2×2 mesh. The settings with the hole are below, and then the last cycles without it and with it.

(This output is printed above, under “Core-level photoemission of ErAs3O9, polymorph S2”.)

The transitions use 496 bands on a 4×3×3 mesh, and are amplified 10000 times. These are VASP's rows round the strongest, with the energy in eV on its own scale and ε₂ along xx, yy and zz, cut of the off-diagonal columns, which aren't used:

```
    520.808907235189      1.322452215419      1.073348809997      4.196942368114
    520.830144911879      1.190995864309      1.771894177592      2.584596759448
    520.851382588569      1.534819451057      3.643530804766      1.540592739076
    520.872620265259      2.515843564854      7.049262224805      1.047529194078
    520.893857941949      3.900455375043     11.430618353826      0.908751444831
    520.915095618639      5.133609309421     15.293752392914      0.874322409565
    520.936333295329      5.674666488920     17.066873568881      0.769040513408
    520.957570972019      5.319492465009     16.067770346064      0.574046614810
    520.978808648709      4.332174257286     13.027221153793      0.365843888351
    521.000046325400      3.174289922208      9.406498624565      0.211344479495
    521.021284002090      2.092734521165      6.088171037445      0.118807107837
    521.042521678780      1.166534534249      3.346097204275      0.063295341012
    521.063759355470      0.507661287819      1.444628358099      0.028352269198
```

In the strongest row the mean of xx, yy and zz is 7.84, so before any further broadening σ = 520.9 eV × (7.84/10000) × 589 Å³/(ħc = 1973.3 eV Å) = 12.2 Mb, as 1 Å² is 100 Mb. The table's scale differs from the bands' by a constant, and on theirs that row is at 6.23 eV.

With the PAW file's arbitrary constant, the hole changes the energy by (-754.285) − (-623.897) = -130.388 eV, and the lowest empty level is at 5.702 eV. So on the scale with that constant, which isn't the photon's energy, the transitions begin at -124.686 eV. This site stands for O2.

A hole in O3's 1s shell, on a 3×2×2 mesh. The settings with the hole are below, and then the last cycles without it and with it.

(This output is printed above, under “Core-level photoemission of ErAs3O9, polymorph S2”.)

The transitions use 496 bands on a 4×3×3 mesh, and are amplified 10000 times. These are VASP's rows round the strongest, with the energy in eV on its own scale and ε₂ along xx, yy and zz, cut of the off-diagonal columns, which aren't used:

```
    520.894363500068      1.633275376646      1.217142120872      3.025264261387
    520.915679876324      1.977828940060      1.899060349236      3.480467727395
    520.936996252580      2.113326792570      3.035077587529      3.147918223191
    520.958312628836      2.332665428963      4.957616579744      2.379229983091
    520.979629005091      2.952603481133      7.828618009969      1.743000199839
    521.000945381347      3.912149631597     11.127373424116      1.455149618800
    521.022261757603      4.708826400488     13.503359123125      1.320523929309
    521.043578133858      4.778367865632     13.633813132568      1.076903315399
    521.064894510114      4.040630693559     11.519079668678      0.708032433290
    521.086210886370      2.933496344244      8.426643408507      0.376932026956
    521.107527262625      1.886730971412      5.483708522433      0.178511259415
    521.128843638881      1.054844320462      3.091440085942      0.083278916921
    521.150160015137      0.480235325473      1.410634915461      0.036832236276
```

In the strongest row the mean of xx, yy and zz is 6.51, so before any further broadening σ = 521.0 eV × (6.51/10000) × 589 Å³/(ħc = 1973.3 eV Å) = 10.1 Mb, as 1 Å² is 100 Mb. The table's scale differs from the bands' by a constant, and on theirs that row is at 6.32 eV.

With the PAW file's arbitrary constant, the hole changes the energy by (-753.926) − (-623.870) = -130.056 eV, and the lowest empty level is at 5.819 eV. So on the scale with that constant, which isn't the photon's energy, the transitions begin at -124.237 eV. This site stands for O3.

A hole in As1's 1s shell, on a 3×2×2 mesh. The settings with the hole are below, and then the last cycles without it and with it.

```
ENCUT = 450
LREAL = Auto
NBANDS = 164
ISMEAR = 0
SIGMA = 0.03
METAGGA = R2SCAN
ICORELEVEL = 2
CLNT = 2
CLN = 1
CLL = 0
CLZ = 1
NELECT = 312.0

       N       E                     dE             d eps       ncg     rms          rms(c)
DAV:   6    -0.623893995502E+03   -0.47368E-04   -0.77226E-04  3760   0.119E-01    0.651E-02
DAV:   7    -0.623894009776E+03   -0.14274E-04   -0.11418E-04  1832   0.696E-02
   1 F= -.62389401E+03 E0= -.62389401E+03  d E =-.363480E-20
the core state eigenenergies are
  37-  1s -11783.3075  2s  -1503.6154  2p  -1321.9383  3s   -193.7216  3p   -136.3055
       3d    -41.2227

       N       E                     dE             d eps       ncg     rms          rms(c)
DAV:  14    -0.307306280602E+03   -0.10376E-04   -0.10410E-03  3312   0.119E-01    0.370E-02
DAV:  15    -0.307306260352E+03    0.20250E-04   -0.89730E-05  1672   0.785E-02
   1 F= -.30730626E+03 E0= -.30730626E+03  d E =-.671967E-13
```

The transitions use 496 bands on a 4×3×3 mesh, and are amplified 5e+06 times. These are VASP's rows round the strongest, with the energy in eV on its own scale and ε₂ along xx, yy and zz, cut of the off-diagonal columns, which aren't used:

```
  11726.312016385597      4.934072781341      2.157940123001      9.820361345236
  11726.336390627308      5.445856434754      2.163826714440     10.314558259881
  11726.360764869019      5.462038106323      2.019760299160     10.075450401084
  11726.385139110731      5.656278959747      2.083055883812     10.548853474104
  11726.409513352442      6.633440842409      2.527946100211     12.784654062926
  11726.433887594154      7.706770549262      2.887085251895     15.133406894094
  11726.458261835865      7.875241973471      2.714166736282     15.371211854446
  11726.482636077577      7.161614792067      2.285143847747     13.712686607695
  11726.507010319288      5.979741190061      1.936639525271     11.271287469568
  11726.531384561000      4.605813276240      1.526646369130      8.443387520587
  11726.555758802711      3.445577210036      1.005749052258      5.888510685851
  11726.580133044423      2.557516094551      0.584733116439      4.013627400484
  11726.604507286134      1.670588532063      0.406585103226      2.416690250410
```

In the strongest row the mean of xx, yy and zz is 8.65, so before any further broadening σ = 11726.5 eV × (8.65/5e+06) × 589 Å³/(ħc = 1973.3 eV Å) = 0.606 Mb, as 1 Å² is 100 Mb. The table's scale differs from the bands' by a constant, and on theirs that row is at 8.37 eV.

With the PAW file's arbitrary constant, the hole changes the energy by (-307.306) − (-623.894) = 316.588 eV, and the lowest empty level is at 4.220 eV. So on the scale with that constant, which isn't the photon's energy, the transitions begin at 320.808 eV. This site stands for As1.

### As2O5, a competing phase

Within 0.02 Å its space group is P212121, and its cell of 28 atoms has these vectors in Å, which fix x, y and z: a₁ = (4.6411, 0.0000, 0.0000); a₂ = (0.0000, 8.4100, 0.0000); a₃ = (0.0000, 0.0000, 8.6864). Each atom's number in VASP's tables for this cell (a supercell has its own), its site and its fractional coordinates are:

(This output is printed above, under “Core-level photoemission of ErAs3O9, polymorph S2”.)

(This table is printed above, under “Core-level photoemission of ErAs3O9, polymorph S2”.)

Its holes are made in a supercell of 56 atoms, in which a hole's images lie at least 9.3 Å away. The electron leaves the cell, whose charge a uniform background cancels.

With this electronic permittivity, from r²SCAN for independent particles, the images' energy is 0.665 eV.

```
  frequency dependent      REAL DIELECTRIC FUNCTION (independent particle, no local field effects) density-density
     E(ev)        X           Y           Z
  ------------------------------------------------
    0.000000    3.523860    3.612518    3.502308
```

Only the diagonal is shown and used.

A hole in O2's 1s shell, on a 3×2×2 mesh. The settings with the hole are below, and then the last cycles without it and with it.

(This output is printed above, under “Core-level photoemission of ErAs3O9, polymorph S2”.)

The transitions use 544 bands on a 4×3×3 mesh, and are amplified 10000 times. These are VASP's rows round the strongest, with the energy in eV on its own scale and ε₂ along xx, yy and zz, cut of the off-diagonal columns, which aren't used:

```
    519.386332033499      0.895882587975      3.466950266290      0.535636187815
    519.407707277619      1.079548745936      4.332895780295      0.654522583831
    519.429082521740      1.300261302664      5.257435805850      0.749323879122
    519.450457765861      1.509865944920      6.025186117974      0.800493027938
    519.471833009981      1.693351640941      6.724995219395      0.851783446896
    519.493208254102      1.838636713794      7.417305743994      0.936764021379
    519.514583498223      1.848047353728      7.630227075148      0.979251597475
    519.535958742343      1.601671032696      6.736444108638      0.865266991978
    519.557333986464      1.125336844576      4.791090340064      0.600885900721
    519.578709230585      0.613049275096      2.636478979422      0.316524694172
    519.600084474706      0.253124828212      1.125926794307      0.125843405649
    519.621459718826      0.085798131968      0.487275310641      0.044249929478
    519.642834962947      0.042626059544      0.452174584369      0.032069612377
```

In the strongest row the mean of xx, yy and zz is 3.49, so before any further broadening σ = 519.5 eV × (3.49/10000) × 678 Å³/(ħc = 1973.3 eV Å) = 6.22 Mb, as 1 Å² is 100 Mb. The table's scale differs from the bands' by a constant, and on theirs that row is at 4.81 eV.

With the PAW file's arbitrary constant, the hole changes the energy by (-670.834) − (-542.323) = -128.511 eV, and the lowest empty level is at 3.552 eV. So on the scale with that constant, which isn't the photon's energy, the transitions begin at -124.959 eV. This site stands for O1, O2.

A hole in O3's 1s shell, on a 3×2×2 mesh. The settings with the hole are below, and then the last cycles without it and with it.

(This output is printed above, under “Core-level photoemission of ErAs3O9, polymorph S2”.)

The transitions use 544 bands on a 4×3×3 mesh, and are amplified 10000 times. These are VASP's rows round the strongest, with the energy in eV on its own scale and ε₂ along xx, yy and zz, cut of the off-diagonal columns, which aren't used:

```
    519.357013930260      0.264735839090      0.136704710803      0.157309937028
    519.378240650457      0.778258592094      0.404288193642      0.468252245564
    519.399467370655      1.739069039651      0.920201942544      1.061065813858
    519.420694090852      3.031776944883      1.661684835632      1.880094746964
    519.441920811049      4.270091069242      2.462270374039      2.697993139879
    519.463147531247      5.059360707565      3.080297781357      3.256121231227
    519.484374251444      5.204837772172      3.293962378172      3.391505300707
    519.505600971642      4.675096197644      2.992443009648      3.054664378764
    519.526827691839      3.587446599305      2.268942952563      2.333996918672
    519.548054412036      2.273220444717      1.405446587782      1.470671841090
    519.569281132234      1.153473688703      0.697173768743      0.743672719588
    519.590507852431      0.468926735833      0.279194044761      0.301334267000
    519.611734572629      0.194964092868      0.117833937295      0.122255927727
```

In the strongest row the mean of xx, yy and zz is 3.96, so before any further broadening σ = 519.5 eV × (3.96/10000) × 678 Å³/(ħc = 1973.3 eV Å) = 7.08 Mb, as 1 Å² is 100 Mb. The table's scale differs from the bands' by a constant, and on theirs that row is at 4.78 eV.

With the PAW file's arbitrary constant, the hole changes the energy by (-671.617) − (-542.311) = -129.306 eV, and the lowest empty level is at 3.617 eV. So on the scale with that constant, which isn't the photon's energy, the transitions begin at -125.689 eV. This site stands for O3.

A hole in O5's 1s shell, on a 3×2×2 mesh. The settings with the hole are below, and then the last cycles without it and with it.

(This output is printed above, under “Core-level photoemission of ErAs3O9, polymorph S2”.)

The transitions use 544 bands on a 4×3×3 mesh, and are amplified 10000 times. These are VASP's rows round the strongest, with the energy in eV on its own scale and ε₂ along xx, yy and zz, cut of the off-diagonal columns, which aren't used:

```
    519.306282864546      1.127884453331      0.467928165504      0.489170642962
    519.327668340189      1.564909160634      0.630057433510      0.664554606546
    519.349053815833      2.074914827191      0.786771473964      0.876915039292
    519.370439291476      2.869880803448      1.011405849414      1.235814856895
    519.391824767119      4.006351223419      1.341678708666      1.769622132145
    519.413210242762      5.161047780916      1.689443859748      2.325127908198
    519.434595718405      5.822045913945      1.901173366432      2.654339325048
    519.455981194048      5.660710860523      1.874333362655      2.590517100594
    519.477366669691      4.777429343464      1.624793786749      2.175188222185
    519.498752145334      3.605098261594      1.269441523577      1.616686133715
    519.520137620977      2.575024967986      0.946976973846      1.126736831439
    519.541523096620      1.869293785259      0.723275973127      0.798909091147
    519.562908572263      1.469673713799      0.575143742089      0.627409078708
```

In the strongest row the mean of xx, yy and zz is 3.46, so before any further broadening σ = 519.4 eV × (3.46/10000) × 678 Å³/(ħc = 1973.3 eV Å) = 6.17 Mb, as 1 Å² is 100 Mb. The table's scale differs from the bands' by a constant, and on theirs that row is at 4.73 eV.

With the PAW file's arbitrary constant, the hole changes the energy by (-670.980) − (-542.321) = -128.659 eV, and the lowest empty level is at 3.504 eV. So on the scale with that constant, which isn't the photon's energy, the transitions begin at -125.156 eV. This site stands for O4, O5.

A hole in As1's 1s shell, on a 3×2×2 mesh. The settings with the hole are below, and then the last cycles without it and with it.

```
ENCUT = 450
LREAL = Auto
NBANDS = 169
ISMEAR = 0
SIGMA = 0.03
METAGGA = R2SCAN
ICORELEVEL = 2
CLNT = 2
CLN = 1
CLL = 0
CLZ = 1
NELECT = 320.0

       N       E                     dE             d eps       ncg     rms          rms(c)
DAV:   7    -0.542333914915E+03    0.60774E-04   -0.21706E-04  2120   0.631E-02    0.648E-02
DAV:   8    -0.542333952300E+03   -0.37385E-04   -0.33985E-04  2488   0.575E-02
   1 F= -.54233395E+03 E0= -.54233395E+03  d E =-.630318E-11
the core state eigenenergies are
  41-  1s -11783.9365  2s  -1504.3631  2p  -1322.6689  3s   -194.7239  3p   -137.3189
       3d    -42.2767

       N       E                     dE             d eps       ncg     rms          rms(c)
DAV:  13    -0.224914090352E+03    0.12508E-03   -0.81654E-04  2832   0.126E-01    0.387E-02
DAV:  14    -0.224914086659E+03    0.36931E-05   -0.17952E-04  2192   0.457E-02
   1 F= -.22491409E+03 E0= -.22491409E+03  d E =-.187024E-14
```

The transitions use 544 bands on a 4×3×3 mesh, and are amplified 5e+06 times. These are VASP's rows round the strongest, with the energy in eV on its own scale and ε₂ along xx, yy and zz, cut of the off-diagonal columns, which aren't used:

```
  11724.185055293590      5.966964847081      2.612138136806      1.665280813789
  11724.209429907205      5.715987941741      3.094170642742      1.883273063973
  11724.233804520818      5.929948255622      4.143434389250      2.638034181099
  11724.258179134433      6.051200755049      5.199263742630      3.662609908009
  11724.282553748046      5.650508475899      5.632603536614      4.546718461869
  11724.306928361661      5.368788689600      5.812522197417      5.624329549722
  11724.331302975274      5.266957849044      6.088331502274      7.012468934198
  11724.355677588886      4.765087558722      5.905183941210      7.617257006896
  11724.380052202501      3.869316739085      4.772353839541      6.632618404856
  11724.404426816114      3.416744427622      3.415614210436      5.153387682130
  11724.428801429729      4.203314934880      3.082109438875      4.857748335425
  11724.453176043342      5.720577858778      3.759101880778      5.568542078941
  11724.477550656957      6.598831298526      4.301870839153      5.809197748311
```

In the strongest row the mean of xx, yy and zz is 6.12, so before any further broadening σ = 11724.3 eV × (6.12/5e+06) × 678 Å³/(ħc = 1973.3 eV Å) = 0.493 Mb, as 1 Å² is 100 Mb. The table's scale differs from the bands' by a constant, and on theirs that row is at 6.24 eV.

With the PAW file's arbitrary constant, the hole changes the energy by (-224.914) − (-542.334) = 317.420 eV, and the lowest empty level is at 3.010 eV. So on the scale with that constant, which isn't the photon's energy, the transitions begin at 320.430 eV. This site stands for As1.

A hole in As2's 1s shell, on a 3×2×2 mesh. The settings with the hole are below, and then the last cycles without it and with it.

```
ENCUT = 450
LREAL = Auto
NBANDS = 169
ISMEAR = 0
SIGMA = 0.03
METAGGA = R2SCAN
ICORELEVEL = 2
CLNT = 2
CLN = 1
CLL = 0
CLZ = 1
NELECT = 320.0

       N       E                     dE             d eps       ncg     rms          rms(c)
DAV:   7    -0.542325072592E+03    0.59005E-04   -0.21498E-04  2120   0.627E-02    0.655E-02
DAV:   8    -0.542325108725E+03   -0.36133E-04   -0.34323E-04  2496   0.579E-02
   1 F= -.54232511E+03 E0= -.54232511E+03  d E =-.951065E-11
the core state eigenenergies are
  41-  1s -11785.0074  2s  -1505.2505  2p  -1323.5823  3s   -195.2338  3p   -137.8119
       3d    -42.7058

       N       E                     dE             d eps       ncg     rms          rms(c)
DAV:  10    -0.224042222925E+03   -0.26660E-04   -0.12997E-03  2880   0.106E-01    0.972E-02
DAV:  11    -0.224042241017E+03   -0.18092E-04   -0.13679E-04  1744   0.454E-02
   1 F= -.22404224E+03 E0= -.22404224E+03  d E =-.202686E-16
```

The transitions use 544 bands on a 4×3×3 mesh, and are amplified 5e+06 times. These are VASP's rows round the strongest, with the energy in eV on its own scale and ε₂ along xx, yy and zz, cut of the off-diagonal columns, which aren't used:

```
  11726.267379269668      1.137046697852      0.145049702487      1.326324348270
  11726.291736489749      0.565086821998      0.211991833603      1.278564646808
  11726.316093709831      0.449899650632      0.664937424066      2.129370518177
  11726.340450929913      0.896075517884      2.129736448776      4.707426563101
  11726.364808149996      1.985857437114      5.178334666912     10.089268061218
  11726.389165370078      3.382828630344      9.095415828221     17.209912681230
  11726.413522590159      4.294395378636     11.719268966362     22.108025837159
  11726.437879810241      4.160324017866     11.388905138745     21.529662103497
  11726.462237030322      3.091655752056      8.439832369464     15.972595298516
  11726.486594250404      1.711968874857      4.681253714864      8.852052891458
  11726.510951470485      0.676395234427      1.871638921309      3.534714936517
  11726.535308690567      0.186028924796      0.528431487295      0.982012406332
  11726.559665910650      0.055857517276      0.190780082604      0.199799578192
```

In the strongest row the mean of xx, yy and zz is 12.7, so before any further broadening σ = 11726.4 eV × (12.7/5e+06) × 678 Å³/(ħc = 1973.3 eV Å) = 1.02 Mb, as 1 Å² is 100 Mb. The table's scale differs from the bands' by a constant, and on theirs that row is at 8.32 eV.

With the PAW file's arbitrary constant, the hole changes the energy by (-224.042) − (-542.325) = 318.283 eV, and the lowest empty level is at 2.575 eV. So on the scale with that constant, which isn't the photon's energy, the transitions begin at 320.858 eV. This site stands for As2.

### ErAsO4, a competing phase

Within 0.02 Å its space group is I41/a, and its cell of 12 atoms has these vectors in Å, which fix x, y and z: a₁ = (0.0000, -4.9447, 0.0000); a₂ = (-4.9447, 0.0000, 0.0000); a₃ = (2.4724, -2.4724, -5.5256). Each atom's number in VASP's tables for this cell (a supercell has its own), its site and its fractional coordinates are:

(This output is printed above, under “Core-level photoemission of ErAs3O9, polymorph S2”.)

(This table is printed above, under “Core-level photoemission of ErAs3O9, polymorph S2”.)

Its holes are made in a supercell of 60 atoms, in which a hole's images lie at least 9.6 Å away. The electron leaves the cell, whose charge a uniform background cancels.

With this electronic permittivity, from r²SCAN for independent particles, the images' energy is 0.632 eV.

(This output is printed above, under “Core-level photoemission of ErAs3O9, polymorph S2”.)

A hole in O1's 1s shell, on a 2×2×2 mesh. The settings with the hole are below, and then the last cycles without it and with it.

(This output is printed above, under “Core-level photoemission of ErAs3O9, polymorph S2”.)

The transitions use 576 bands on a 3×3×3 mesh, and are amplified 10000 times. These are VASP's rows round the strongest, with the energy in eV on its own scale and ε₂ along xx, yy and zz, cut of the off-diagonal columns, which aren't used:

```
    521.033391547733      0.818778434976      0.305903698287      0.310288392517
    521.054555892595      2.022714437747      0.756042469609      0.768431329196
    521.075720237458      4.320238160549      1.613392762948      1.639836500801
    521.096884582320      7.044140585228      2.629328964206      2.671138985722
    521.118048927183      9.163644017905      3.422858592952      3.475247200457
    521.139213272045     10.464535620191      3.917650769534      3.976158118455
    521.160377616908     11.162838862220      4.190645365179      4.253136584354
    521.181541961770     10.589484224677      3.982622157639      4.042342432422
    521.202706306632      8.068778593970      3.036943981267      3.082530167375
    521.223870651495      4.593538983590      1.729353393817      1.755261029122
    521.245034996357      1.886528072523      0.710287094495      0.720918195184
    521.266199341220      0.550607323762      0.207318714444      0.210428859641
    521.287363686082      0.113471918457      0.042729037820      0.043373916220
```

In the strongest row the mean of xx, yy and zz is 6.54, so before any further broadening σ = 521.2 eV × (6.54/10000) × 676 Å³/(ħc = 1973.3 eV Å) = 11.7 Mb, as 1 Å² is 100 Mb. The table's scale differs from the bands' by a constant, and on theirs that row is at 6.46 eV.

With the PAW file's arbitrary constant, the hole changes the energy by (-1014.570) − (-883.872) = -130.698 eV, and the lowest empty level is at 6.274 eV. So on the scale with that constant, which isn't the photon's energy, the transitions begin at -124.423 eV. This site stands for O1.

A hole in As1's 1s shell, on a 2×2×2 mesh. The settings with the hole are below, and then the last cycles without it and with it.

```
ENCUT = 450
LREAL = Auto
NBANDS = 199
ISMEAR = 0
SIGMA = 0.03
METAGGA = R2SCAN
ICORELEVEL = 2
CLNT = 2
CLN = 1
CLL = 0
CLZ = 1
NELECT = 380.0

       N       E                     dE             d eps       ncg     rms          rms(c)
DAV:   7    -0.883905905816E+03   -0.89080E-04   -0.72828E-05   992   0.106E-01    0.306E-02
DAV:   8    -0.883905889618E+03    0.16199E-04   -0.51624E-05   992   0.594E-02
   1 F= -.88390589E+03 E0= -.88390589E+03  d E =-.251550E-12
the core state eigenenergies are
  41-  1s -11782.0896  2s  -1502.5076  2p  -1320.8148  3s   -192.8451  3p   -135.4391
       3d    -40.3933

       N       E                     dE             d eps       ncg     rms          rms(c)
DAV:  11    -0.568221657427E+03    0.14976E-03   -0.11376E-03  2200   0.158E-01    0.652E-02
DAV:  12    -0.568221662040E+03   -0.46123E-05   -0.19754E-04  1216   0.933E-02
   1 F= -.56822166E+03 E0= -.56822166E+03  d E =-.149578E-13
```

The transitions use 576 bands on a 3×3×3 mesh, and are amplified 5e+06 times. These are VASP's rows round the strongest, with the energy in eV on its own scale and ε₂ along xx, yy and zz, cut of the off-diagonal columns, which aren't used:

```
  11726.368578013564      7.138674027309      7.138674027309      0.394243759309
  11726.392937322586      6.924176276995      6.924176276995      0.315197812591
  11726.417296631609      6.458241473078      6.458241473078      0.196721059828
  11726.441655940631      8.790859505190      8.790859505190      0.095787808720
  11726.466015249654     16.528856955162     16.528856955162      0.047133658771
  11726.490374558676     27.173471820111     27.173471820111      0.033460127310
  11726.514733867700     32.763137431401     32.763137431401      0.028707953284
  11726.539093176722     27.861577495262     27.861577495262      0.024336090357
  11726.563452485745     16.647104026476     16.647104026476      0.025432584281
  11726.587811794769      7.234654869444      7.234654869444      0.045009531248
  11726.612171103790      2.772910958006      2.772910958006      0.085938475200
  11726.636530412814      1.467599022682      1.467599022682      0.122295500828
  11726.660889721836      1.068756869033      1.068756869033      0.146857587665
```

In the strongest row the mean of xx, yy and zz is 21.9, so before any further broadening σ = 11726.5 eV × (21.9/5e+06) × 676 Å³/(ħc = 1973.3 eV Å) = 1.75 Mb, as 1 Å² is 100 Mb. The table's scale differs from the bands' by a constant, and on theirs that row is at 8.42 eV.

With the PAW file's arbitrary constant, the hole changes the energy by (-568.222) − (-883.906) = 315.684 eV, and the lowest empty level is at 5.042 eV. So on the scale with that constant, which isn't the photon's energy, the transitions begin at 320.726 eV. This site stands for As1.

### The spectra

Each is the mean over directions and sites, broadened by a Gaussian of 0.7 eV and a Lorentzian of 0.4 eV. Energies are counted from where the reference's curve first reaches half its greatest height. Two crystals' maxima need not be the same features. So the reference's whole curve is moved, in steps of 0.01 eV up to 4 either way, and scaled, until it fits the other best by least squares, leaving out the last 4 eV. The misfit is the root mean square of what is left, as a share of the curve's own, and the shift is given only where that is under 15%. Transitions are kept up to 20 eV above the lowest empty level, or until bands run out, so an edge with weak low states ends soon after its main peak. A charged cell's images would raise a tightly bound final state by their energy and lower a free one by as much, so they aren't corrected for. The error bar is the largest of the difference between two crystals' image energies, the fit's own uncertainty, taken as half the range of shifts whose misfit is within a tenth of the best, and the spectra's step of 0.05 eV. Er's edge in ErAs3O9 wasn't calculated.

#### O

The curves' zero, the half height of As2O5's, lies at -124.73 eV on the scale with the file's constant. The cross-sections are in Mb per atom.

| Energy (eV) | ErAs3O9 (S2) | As2O5 | ErAsO4 |
| --- | --- | --- | --- |
| -3.95 | 0.00637 | 0.00728 | 0.00545 |
| -3.70 | 0.00726 | 0.00845 | 0.00622 |
| -3.45 | 0.00829 | 0.00973 | 0.00725 |
| -3.20 | 0.00948 | 0.0113 | 0.00844 |
| -2.95 | 0.0109 | 0.013 | 0.00986 |
| -2.70 | 0.0125 | 0.0153 | 0.0115 |
| -2.45 | 0.0147 | 0.018 | 0.0139 |
| -2.20 | 0.0177 | 0.0216 | 0.0171 |
| -1.95 | 0.0214 | 0.0264 | 0.0211 |
| -1.70 | 0.0263 | 0.0333 | 0.0268 |
| -1.45 | 0.033 | 0.0443 | 0.0347 |
| -1.20 | 0.0428 | 0.0635 | 0.0465 |
| -0.95 | 0.0582 | 0.0991 | 0.066 |
| -0.70 | 0.0859 | 0.166 | 0.103 |
| -0.45 | 0.144 | 0.285 | 0.187 |
| -0.20 | 0.273 | 0.475 | 0.394 |
| +0.05 | 0.533 | 0.714 | 0.8 |
| +0.30 | 0.929 | 0.936 | 1.26 |
| +0.55 | 1.34 | 1.11 | 1.37 |
| +0.80 | 1.54 | 1.23 | 1.01 |
| +1.05 | 1.37 | 1.22 | 0.551 |
| +1.30 | 0.949 | 1.08 | 0.286 |
| +1.55 | 0.584 | 0.915 | 0.195 |
| +1.80 | 0.406 | 0.79 | 0.198 |
| +2.05 | 0.342 | 0.674 | 0.251 |
| +2.30 | 0.306 | 0.561 | 0.32 |
| +2.55 | 0.269 | 0.475 | 0.367 |
| +2.80 | 0.243 | 0.421 | 0.396 |
| +3.05 | 0.257 | 0.385 | 0.463 |
| +3.30 | 0.328 | 0.359 | 0.597 |
| +3.55 | 0.419 | 0.344 | 0.757 |
| +3.80 | 0.465 | 0.363 | 0.889 |
| +4.05 | 0.445 | 0.449 | 0.989 |
| +4.30 | 0.4 | 0.611 | 1.06 |
| +4.55 | 0.378 | 0.79 | 1.09 |
| +4.80 | 0.414 | 0.902 | 1.1 |
| +5.05 | 0.523 | 0.919 | 1.11 |
| +5.30 | 0.685 | 0.885 | 1.14 |
| +5.55 | 0.867 | 0.866 | 1.2 |
| +5.80 | 1.06 | 0.875 | 1.27 |
| +6.05 | 1.26 | 0.884 | 1.27 |
| +6.30 | 1.44 | 0.877 | 1.18 |
| +6.55 | 1.55 | 0.876 | 1.06 |
| +6.80 | 1.54 | 0.89 | 0.956 |
| +7.05 | 1.42 | 0.893 | 0.858 |
| +7.30 | 1.24 | 0.868 | 0.766 |
| +7.55 | 1.07 | 0.817 | 0.685 |
| +7.80 | 0.945 | 0.752 | 0.614 |
| +8.05 | 0.863 | 0.692 | 0.552 |
| +8.30 | 0.818 | 0.655 | 0.505 |
| +8.55 | 0.792 | 0.632 | 0.481 |
| +8.80 | 0.772 | 0.609 | 0.479 |
| +9.05 | 0.759 | 0.579 | 0.475 |
| +9.30 | 0.757 | 0.551 | 0.443 |
| +9.55 | 0.768 | 0.54 | 0.396 |
| +9.80 | 0.785 | 0.558 | 0.375 |
| +10.05 | 0.787 | 0.6 | 0.387 |
| +10.30 | 0.767 | 0.65 | 0.405 |
| +10.55 | 0.742 | 0.685 | 0.408 |
| +10.80 | 0.73 | 0.683 | 0.394 |
| +11.05 | 0.725 | 0.645 | 0.365 |
| +11.30 | 0.703 | 0.591 | 0.33 |
| +11.55 | 0.649 | 0.539 | 0.297 |
| +11.80 | 0.567 | 0.493 | 0.273 |
| +12.05 | 0.479 | 0.452 | 0.257 |
| +12.30 | 0.405 | 0.425 | 0.261 |
| +12.55 | 0.356 | 0.414 | 0.289 |
| +12.80 | 0.323 | 0.417 | 0.334 |
| +13.05 | 0.3 | 0.429 | 0.377 |
| +13.30 | 0.283 | 0.444 | 0.399 |
| +13.55 | 0.269 | 0.46 | 0.405 |
| +13.80 | 0.255 | 0.476 | 0.411 |
| +14.05 | 0.244 | 0.485 | 0.428 |
| +14.30 | 0.236 | 0.482 | 0.453 |
| +14.55 | 0.229 | 0.471 | 0.482 |
| +14.80 | 0.222 | 0.458 | 0.511 |
| +15.05 | 0.22 | 0.441 | 0.526 |
| +15.30 | 0.226 | 0.415 | 0.52 |
| +15.55 | 0.237 | 0.381 | 0.505 |
| +15.80 | 0.243 | 0.351 | 0.506 |
| +16.05 | 0.245 | 0.332 | 0.534 |
| +16.30 | 0.246 | 0.324 | 0.575 |
| +16.55 | 0.251 | 0.324 | 0.605 |
| +16.80 | 0.265 | 0.322 | 0.607 |
| +17.05 | 0.279 | 0.312 | 0.567 |
| +17.30 | 0.283 | 0.3 | 0.502 |
| +17.55 | 0.281 | 0.293 | 0.445 |
| +17.80 | 0.281 | 0.29 | 0.414 |
| +18.05 | 0.282 |  | 0.412 |
| +18.30 | 0.273 |  | 0.434 |
| +18.55 | 0.249 |  | 0.457 |
| +18.80 | 0.22 |  | 0.457 |
| +19.05 |  |  | 0.431 |

#### As

The curves' zero, the half height of As2O5's, lies at 322.89 eV on the scale with the file's constant. The cross-sections are in Mb per atom.

| Energy (eV) | ErAs3O9 (S2) | As2O5 | ErAsO4 |
| --- | --- | --- | --- |
| -5.45 | 0 | 0.000207 | 0.000388 |
| -5.20 | 0 | 0.000322 | 0.000439 |
| -4.95 | 0 | 0.000454 | 0.000558 |
| -4.70 | 0 | 0.00057 | 0.00093 |
| -4.45 | 0 | 0.000683 | 0.00118 |
| -4.20 | 0 | 0.000805 | 0.0014 |
| -3.95 | 0 | 0.000949 | 0.00159 |
| -3.70 | 0.000475 | 0.00113 | 0.0018 |
| -3.45 | 0.000742 | 0.00135 | 0.00205 |
| -3.20 | 0.00108 | 0.00162 | 0.00235 |
| -2.95 | 0.00146 | 0.00197 | 0.00273 |
| -2.70 | 0.00207 | 0.00247 | 0.0032 |
| -2.45 | 0.0032 | 0.00328 | 0.00382 |
| -2.20 | 0.00455 | 0.00441 | 0.00465 |
| -1.95 | 0.00519 | 0.00568 | 0.00577 |
| -1.70 | 0.00479 | 0.0073 | 0.00741 |
| -1.45 | 0.00413 | 0.0105 | 0.01 |
| -1.20 | 0.00395 | 0.0174 | 0.0148 |
| -0.95 | 0.00429 | 0.0284 | 0.0251 |
| -0.70 | 0.00503 | 0.0396 | 0.0497 |
| -0.45 | 0.00623 | 0.0477 | 0.0973 |
| -0.20 | 0.00829 | 0.0577 | 0.152 |
| +0.05 | 0.0121 | 0.077 | 0.171 |
| +0.30 | 0.0185 | 0.105 | 0.152 |
| +0.55 | 0.0268 | 0.131 | 0.151 |
| +0.80 | 0.0358 | 0.142 | 0.2 |
| +1.05 | 0.0484 | 0.134 | 0.259 |
| +1.30 | 0.0735 | 0.116 | 0.262 |
| +1.55 | 0.12 | 0.102 | 0.198 |
| +1.80 | 0.185 | 0.0979 | 0.12 |
| +2.05 | 0.247 | 0.1 | 0.0675 |
| +2.30 | 0.285 | 0.103 | 0.0427 |
| +2.55 | 0.291 | 0.103 | 0.0332 |
| +2.80 | 0.27 | 0.103 | 0.0287 |
| +3.05 | 0.242 | 0.11 | 0.0261 |
| +3.30 | 0.221 | 0.125 | 0.0257 |
| +3.55 | 0.188 | 0.136 | 0.0264 |
| +3.80 | 0.134 | 0.131 | 0.026 |
| +4.05 | 0.0814 | 0.113 | 0.0238 |
| +4.30 | 0.0512 | 0.0883 | 0.0211 |
| +4.55 | 0.0426 | 0.0659 | 0.0192 |
| +4.80 | 0.0438 | 0.0509 | 0.0182 |
| +5.05 | 0.0454 | 0.0428 | 0.0175 |
| +5.30 | 0.0444 | 0.038 | 0.0169 |
| +5.55 | 0.0428 | 0.0349 | 0.0158 |
| +5.80 | 0.0414 | 0.0332 | 0.0141 |
| +6.05 | 0.04 | 0.0328 | 0.0118 |
| +6.30 | 0.0382 | 0.033 | 0.00989 |
| +6.55 | 0.0359 | 0.0322 | 0.00864 |
| +6.80 | 0.0332 | 0.0293 | 0.00806 |
| +7.05 | 0.0305 | 0.025 | 0.00796 |
| +7.30 | 0.0282 | 0.0214 | 0.00817 |
| +7.55 | 0.0262 | 0.0196 | 0.00887 |
| +7.80 | 0.0245 | 0.019 | 0.0093 |
| +8.05 | 0.0233 | 0.0192 | 0.00919 |
| +8.30 | 0.0231 | 0.0197 | 0.00891 |
| +8.55 | 0.0237 | 0.0204 | 0.00886 |
| +8.80 | 0.0248 | 0.0213 | 0.00889 |
| +9.05 | 0.0255 | 0.0225 | 0.00884 |
| +9.30 | 0.0249 | 0.0236 | 0.0089 |
| +9.55 | 0.0219 | 0.0245 | 0.00922 |
| +9.80 | 0.0173 | 0.0257 | 0.0096 |
| +10.05 | 0.0129 | 0.0272 | 0.00991 |
| +10.30 | 0.00999 | 0.0283 | 0.0105 |
| +10.55 | 0.00873 | 0.0286 | 0.0119 |
| +10.80 | 0.00859 | 0.0289 | 0.0146 |
| +11.05 | 0.0089 | 0.0295 | 0.0195 |
| +11.30 | 0.00912 | 0.0304 | 0.0281 |
| +11.55 | 0.009 | 0.0314 | 0.04 |
| +11.80 | 0.0087 | 0.0328 | 0.0519 |
| +12.05 | 0.00851 | 0.0345 | 0.0616 |
| +12.30 | 0.0085 | 0.0359 | 0.0712 |
| +12.55 | 0.00853 | 0.036 | 0.0824 |
| +12.80 | 0.00853 | 0.0347 | 0.0911 |
| +13.05 | 0.00859 | 0.0328 | 0.0937 |
| +13.30 | 0.00877 | 0.0307 | 0.0919 |
| +13.55 | 0.00902 | 0.0292 | 0.0869 |
| +13.80 | 0.00938 | 0.0284 | 0.0785 |
| +14.05 | 0.01 | 0.0277 | 0.0691 |
| +14.30 | 0.011 | 0.0267 | 0.0615 |
| +14.55 | 0.0119 | 0.0258 | 0.055 |
| +14.80 | 0.0122 | 0.0252 | 0.0479 |
| +15.05 | 0.0116 | 0.0246 | 0.041 |
| +15.30 | 0.0107 | 0.0237 | 0.0344 |
| +15.55 | 0.0099 | 0.0228 | 0.0281 |
| +15.80 | 0.0097 | 0.022 | 0.0233 |
| +16.05 | 0.01 | 0.0216 | 0.0209 |
| +16.30 | 0.0106 | 0.0213 | 0.0202 |
| +16.55 | 0.0112 |  | 0.0204 |
| +16.80 | 0.0115 |  |  |

| Element | Phase | Reference | Up to five most prominent maxima, in eV (height in Mb) | Misfit to the reference (%) | Shift that aligns them (eV) |
| --- | --- | --- | --- | --- | --- |
| O | ErAs3O9 (S2) | As2O5 | +0.8 (1.54), +3.8 (0.465), +6.6 (1.56), +17.3 (0.283) | 31.8 | shapes differ |
| O | As2O5 | As2O5 | +0.9 (1.25), +4.9 (0.922), +10.6 (0.689), +14.1 (0.485) | the reference |  |
| O | ErAsO4 | As2O5 | +0.5 (1.39), +5.9 (1.28), +16.7 (0.611), +18.6 (0.461) | 33.5 | shapes differ |
| As | ErAs3O9 (S2) | As2O5 | +2.4 (0.293) | 54.2 | shapes differ |
| As | As2O5 | As2O5 | +0.8 (0.142), +3.6 (0.137), +12.4 (0.0361) | the reference |  |
| As | ErAsO4 | As2O5 | +0.0 (0.171), +1.2 (0.27), +13.0 (0.0937) | 60.8 | shapes differ |

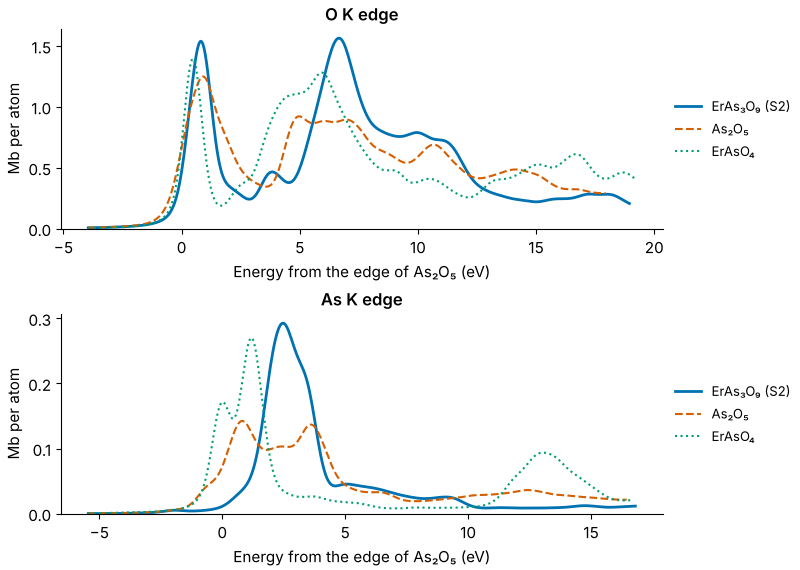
The K edges of a powder of ErAs3O9 (S2) and of its competing phases, with a whole core hole, in r²SCAN. Lines are broadened by a Gaussian of 0.7 eV and a Lorentzian of 0.4 eV. The hole's lifetime isn't included, and would blur a heavy element's edge much more.

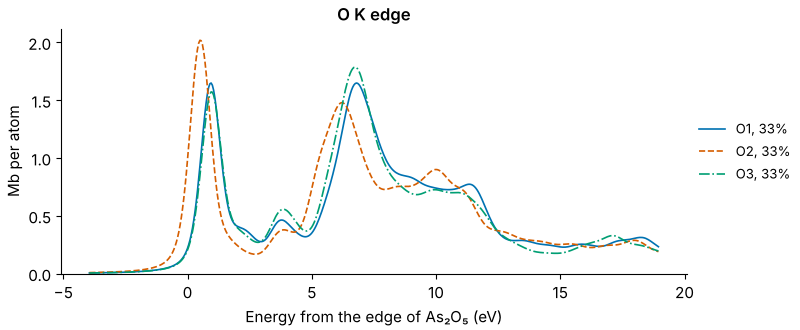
The K edges of single sites of ErAs3O9 (S2), each with the share of the element's atoms that it stands for.


Each is the whole time from the start to the converged result. Like runs can differ several times over from one machine to another.

```
```

## Surface energies, cleavage and equilibrium shape of ErAs₃O₉, polymorph S2

### Set-up

The slabs are cut from polymorph S2, as DFT relaxed it. Miller indices refer to the conventional P-3m1 cell with a = 8.354, b = 8.354 and c = 4.871 Å, α = 90.0°, β = 90.0° and γ = 120.0°, and have three indices.

A face's energy γ is what it costs to make a unit of its area, found from a slab with two faces: γ = (E_slab − N e_crystal)/2A, where the slab has N atoms and A is the area of one side. It sets which faces a crystal shows, where it cleaves, and how much small particles or thin films pay for their surface.

The many faces and cuts are ranked first in PET-MAD, an open machine-learned potential trained on r²SCAN, with the D3 dispersion correction added. The faces tried are the lattice's densest planes and those whose planes of atoms lie furthest apart. Each is cut between every two planes of atoms, through a plane whose atoms can be shared between the two sides, and along the path that breaks the weakest bonds, which needn't be flat. Every slab has the crystal's own composition. The lowest cuts are relaxed with their middle held, first in their own symmetry and then after a random shake of 0.1 Å.

### The ranking in PET-MAD

| Face | Spacing of lattice planes (Å) | Widest empty space between planes of atoms (Å) | Faces of its kind, with their opposites |
| --- | --- | --- | --- |
| (100) | 7.23 | 0.66 | 6 |
| (001) | 4.87 | 1.36 | 2 |
| (110) | 4.18 | 1.37 | 6 |
| (101) | 4.04 | 1.13 | 6 |
| (011) | 4.04 | 0.40 | 6 |
| (111) | 3.17 | 0.94 | 12 |
| (201) | 2.90 | 0.27 | 6 |
| (021) | 2.90 | 0.78 | 6 |
| (210) | 2.73 | 0.26 | 12 |
| (211) | 2.38 | 0.34 | 12 |
| (032) | 1.71 | 1.08 | 6 |

For the cuts that were relaxed the program returned the following, with energies in J/m². Each relaxation has at most 90 steps, and a shake is kept only if it gains over 0.02 J/m² and 4%. A result is rejected if an atom moves over 3 Å, atoms come too close, the slab swells by 2.4 Å or its surface energy falls below −0.03 J/m², which may also drop a real reconstruction. Broken bonds are counted for one surface cell, whose area is given. A bond's cutoff is put in the widest gap among that pair's distances in the crystal, between 1.15 and 1.4 times the shortest, which gives 2.28 Å for As–O and 2.87 Å for Er–O.

| Face | Atoms | Area (Å²) | Like sides | Broken bonds | Largest move (Å) | As cut | Relaxed | Shaken |
| --- | --- | --- | --- | --- | --- | --- | --- | --- |
| (101) | 78 | 72.9 | yes | 4 Er–O, 4 As–O | 0.54 | 1.332 | 0.920 | 0.920 |
| (011) | 78 | 72.9 | yes | 4 As–O, 4 Er–O | 0.49 | 1.476 | 0.987 | 0.987 |
| (111) | 78 | 92.8 | yes | 4 Er–O, 6 As–O | 1.02 | 1.542 | 0.990 | 0.990 |
| (021) | 104 | 101.4 | yes | 8 As–O, 4 Er–O | 1.14 | 1.976 | 1.081 | 1.081 |
| (032) | 156 | 171.8 | yes | 12 As–O, 8 Er–O | 1.11 | 1.837 | 1.101 | 1.101 |
| (201) | 104 | 101.4 | yes | 8 As–O, 4 Er–O | 0.98 | 1.857 | 1.122 | 1.122 |
| (101) | 78 | 72.9 | yes | 6 As–O, 4 Er–O | 0.98 | 2.062 | 1.164 | 1.164 |
| (101) | 78 | 72.9 | no | 6 As–O, 3 Er–O | 1.09 | 1.841 | 1.369 | 1.181 |
| (101) | 78 | 72.9 | no | 6 As–O, 4 Er–O | 1.39 | 2.013 | 1.183 | 1.183 |
| (110) | 78 | 70.5 | yes | 12 As–O | 1.44 | 2.582 | 1.213 | 1.212 |
| (100) | 52 | 40.7 | yes | 4 As–O, 2 Er–O | 0.80 | 2.046 | 1.214 | 1.214 |
| (011) | 78 | 72.9 | no | 5 Er–O, 4 As–O | 1.09 | 1.963 | 1.220 | 1.220 |
| (001) | 78 | 60.4 | yes | 6 Er–O | 0.28 | 1.493 | 1.224 | 1.224 |
| (011) | 78 | 72.9 | no | 6 As–O, 4 Er–O | 2.22 | 2.277 | 1.322 | 1.231 |
| (001) | 78 | 60.4 | yes | 6 Er–O | 0.36 | 1.574 | 1.274 | 1.274 |
| (021) | 104 | 101.4 | no | 5 Er–O, 8 As–O | 1.08 | 2.116 | 1.291 | 1.291 |
| (032) | 156 | 171.8 | no | 9 Er–O, 16 As–O | 2.43 | 2.552 | 1.443 | 1.306 |
| (021) | 104 | 101.4 | yes | 8 As–O, 6 Er–O | 0.55 | 1.904 | 1.313 | 1.313 |
| (211) | 104 | 123.5 | no | 12 As–O, 4 Er–O | 1.15 | 2.030 | 1.319 | 1.319 |
| (111) | 78 | 92.8 | yes | 6 Er–O, 12 As–O | 1.86 | 3.169 | 1.325 | 1.325 |
| (111) | 78 | 92.8 | yes | 6 As–O, 4 Er–O | 1.36 | 1.814 | 1.342 | 1.342 |
| (211) | 104 | 123.5 | yes | 4 Er–O, 14 As–O | 1.81 | 2.261 | 1.377 | 1.376 |
| (032) | 156 | 171.8 | yes | 12 As–O, 10 Er–O | 0.47 | 1.749 | 1.386 | 1.386 |
| (101) | 156 | 145.7 | no | 14 As–O, 5 Er–O | 0.60 | 2.090 | 1.398 | 1.398 |
| (211) | 104 | 123.5 | yes | 14 As–O, 6 Er–O | 2.48 | 2.577 | 1.426 | 1.426 |
| (011) | 78 | 72.9 | no | 5 Er–O, 4 As–O | 0.97 | 2.188 | 1.450 | 1.450 |
| (211) | 104 | 123.5 | no | 10 As–O, 5 Er–O | 1.63 | 2.124 | 1.453 | 1.453 |
| (110) | 78 | 70.5 | no | 12 As–O | 1.46 | 2.570 | 1.454 | 1.454 |
| (101) | 78 | 72.9 | yes | 8 As–O, 2 Er–O | 0.52 | 2.339 | 1.462 | 1.461 |
| (111) | 78 | 92.8 | no | 5 Er–O, 12 As–O | 1.90 | 2.933 | 1.482 (cut to 40 steps, as more were rejected) | rejected |
| (111) | 78 | 92.8 | no | 12 As–O, 5 Er–O | 1.94 | 2.919 | 1.483 | 1.483 |
| (201) | 104 | 101.4 | no | 3 Er–O, 12 As–O | 1.33 | 2.393 | 1.733 | 1.484 |
| (100) | 52 | 40.7 | no | 4 As–O, 1 Er–O | 1.88 | 2.215 | 1.512 | 1.512 |
| (211) | 104 | 123.5 | yes | 10 As–O, 6 Er–O | 1.52 | 2.193 | 1.544 | 1.544 |
| (100) | 52 | 40.7 | no | 4 As–O, 1 Er–O | 0.73 | 2.331 | 1.560 | 1.560 |
| (032) | 156 | 171.8 | yes | 12 As–O, 8 Er–O | 1.01 | 2.087 | 1.564 | 1.563 |
| (111) | 78 | 92.8 | no | 12 As–O, 4 Er–O | 2.31 | 2.545 | 1.617 | 1.617 |
| (201) | 104 | 101.4 | yes | 6 Er–O, 8 As–O | 2.10 | 2.155 | 1.897 | 1.654 |
| (011) | 78 | 72.9 | yes | 10 As–O, 4 Er–O | 2.06 | 3.299 | 1.672 (cut to 40 steps, as more were rejected) | rejected |
| (210) | 104 | 107.7 | yes | 6 Er–O, 10 As–O | 1.91 | 2.295 | 1.696 | 1.696 |
| (021) | 104 | 101.4 | yes | 16 As–O | 1.08 | 3.292 | 1.979 | 1.723 |
| (210) | 104 | 107.7 | no | 12 As–O, 4 Er–O | 1.25 | 2.394 | 1.734 | 1.733 |
| (001) | 78 | 60.4 | yes | 18 As–O | 2.26 | 4.270 | 1.762 | rejected |
| (201) | 104 | 101.4 | yes | 8 As–O, 4 Er–O | 1.11 | 2.365 | 1.763 | 1.762 |
| (100) | 52 | 40.7 | no | 4 As–O, 1 Er–O | 1.81 | 2.326 | 1.986 | 1.772 |
| (100) | 52 | 40.7 | yes | 6 As–O | 1.01 | 2.402 | 1.788 | 1.788 |
| (110) | 78 | 70.5 | yes | 12 As–O | 1.97 | 3.073 | 1.798 | 1.798 |
| (210) | 104 | 107.7 | no | 10 As–O, 5 Er–O | 1.90 | 2.396 | 1.799 | 1.799 |
| (021) | 104 | 101.4 | yes | 8 As–O, 4 Er–O | 0.99 | 2.413 | 1.801 | 1.801 |
| (210) | 104 | 107.7 | yes | 12 As–O, 4 Er–O | 0.60 | 2.381 | 1.802 | 1.802 |
| (110) | 78 | 70.5 | no | 6 As–O, 4 Er–O | 1.13 | 2.313 | 1.802 | 1.802 |
| (201) | 104 | 101.4 | yes | 14 As–O, 2 Er–O | 0.53 | 2.647 | 1.845 | 1.844 |
| (032) | 156 | 171.8 | yes | 28 As–O | 1.53 | 3.419 | 2.027 | 1.886 |
| (001) | 78 | 60.4 | no | 6 Er–O | 0.29 | 2.262 | 1.994 | 1.994 |
| (110) | 78 | 70.5 | no | 8 As–O, 2 Er–O | 1.73 | 2.666 | 2.000 | 2.000 |
| (210) | 104 | 107.7 | yes | 14 As–O, 4 Er–O | 1.68 | 2.750 | 2.019 | 2.018 |
| (001) | 78 | 60.4 | yes | 18 As–O | 1.75 | 4.858 | 2.363 (cut to 40 steps, as more were rejected) | rejected |

A face's best cut is its lowest, though a tie within 5% goes to one with like sides, and then to the one with fewest atoms.

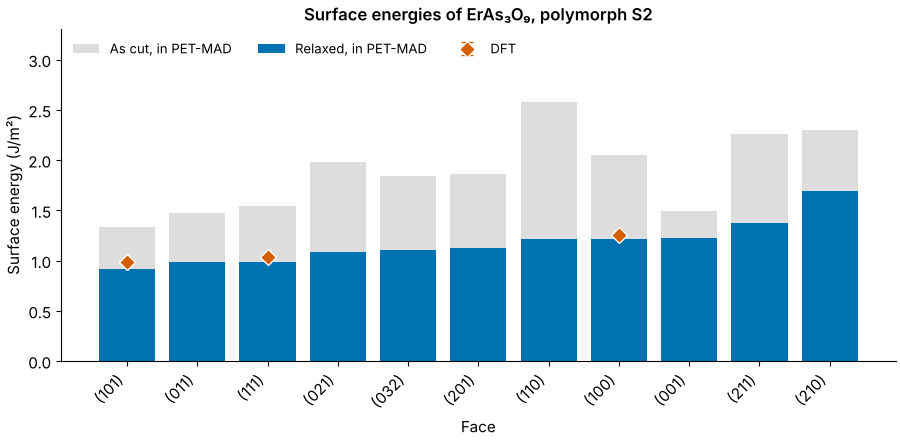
The energy of each face's best cut, before and after relaxing in PET-MAD, and in DFT for the faces that were run there, with their numerical errors where those are larger than the markers.

### The equilibrium shape

By Wulff's construction, the shape of least surface energy for its volume has each face at a distance from the centre in proportion to its γ. A face whose plane lies outside the others' doesn't appear. Where a slab's sides differ, both get their mean energy.

| Face | γ (J/m²) | Share of the area |
| --- | --- | --- |
| (101) | 0.920 | 27% |
| (011) | 0.987 | 7% |
| (111) | 0.990 | 46% |
| (021) | 1.081 | 4% |
| (032) | 1.101 | none |
| (201) | 1.122 | 1% |
| (110) | 1.213 | 5% |
| (100) | 1.214 | 9% |
| (001) | 1.224 | none |
| (211) | 1.377 | none |
| (210) | 1.696 | none |

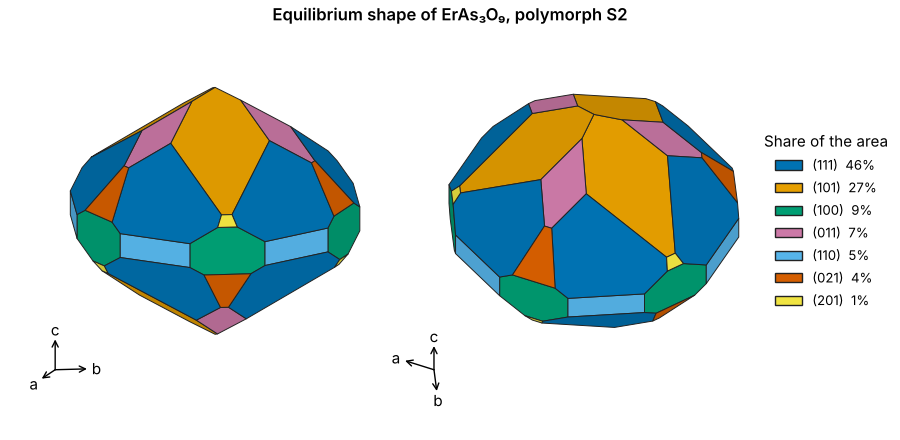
The equilibrium shape by Wulff's construction from PET-MAD's surface energies, seen from two directions. Faces that symmetry makes equal share a colour with their opposites, and the arrows are the cell's edges.

The mean over the area is Σ share × γ = 1.008 J/m², and the faces' spread about it is 9% of that. With the distances in units of γ, the shape has an area of 15.41 and a volume of 5.18, so its shape factor A/V^(2/3) is 5.15, against (36π)^(1/3) = 4.84 for a sphere. The crystal has 11.32 Å³ an atom, so a particle whose volume is that of a cube of side L has a surface energy per atom of 62.95 meV/Å² × 5.15 × 11.32 Å³/L, which is 73 meV for 5 nm, 18 meV for 20 nm and 4 meV for 100 nm.

### Slabs in DFT

The faces (101), (111) and (100) are calculated in r²SCAN+rVV10, in VASP with a 600 eV cutoff. Each run starts from PET-MAD's slab. After each DFT point, the next geometry is the least of PET-MAD's energy with its slope corrected to DFT's forces, within 0.2 Å.

#### The (101) face

The slab has 78 atoms in 3 repeats of the crystal, and as cut is 13.3 Å thick between its outermost atoms, with 15.3 Å of vacuum. Its surface cell is 8.354 by 9.670 Å at 64.4°, with an area of 72.85 Å², and its k-mesh is 2×2×1. The cut breaks 4 Er–O bonds and 4 As–O bonds in each surface cell. For speed the projectors are applied in real space, here and in the crystal's run. A symmetry turns one side into the other, so the slab has no dipole. The 26 atoms nearest the middle are held.

The crystal itself is calculated first, in a cell with the same surface vectors and a 2×2×4 mesh, so that errors of the mesh cancel. VASP printed:

```
  FREE ENERGIE OF THE ION-ELECTRON SYSTEM (eV)
  ---------------------------------------------------
  free  energy   TOTEN  =      -306.18763075 eV

  energy  without entropy=     -306.18763075  energy(sigma->0) =     -306.18763075

 POSITION                                       TOTAL-FORCE (eV/Angst)
 -----------------------------------------------------------------------------------
      5.73911      8.97962      3.36348        -0.001693      0.001876      0.004537
      4.17677      4.01450      0.83438        -0.000000      0.004309      0.002899
     10.96797      8.97962      3.36348         0.001693      0.001876      0.004537
      6.75366      3.88503      3.38354         0.001686     -0.000928     -0.003121
      8.35355      6.18364      1.83587         0.000000     -0.003350     -0.001491
      1.59988      3.88503      3.38354        -0.001686     -0.000928     -0.003121
      2.66015      5.93976      2.03148        -0.001272     -0.002663     -0.002640
      4.17677      8.11874      0.56436        -0.000000     -0.000836     -0.003871
      5.69339      5.93976      2.03148         0.001272     -0.002663     -0.002640
      9.95343      4.27628      0.65690        -0.001686      0.000928      0.003121
      8.35355      1.97767      2.20456        -0.000000      0.003350      0.001491
      6.75366      4.27628      0.65690         0.001686      0.000928      0.003121
      8.35355      8.76393      3.47608         0.000000      0.000836      0.003871
      2.66016      2.22155      2.00896        -0.001272      0.002663      0.002640
      5.69340      2.22155      2.00896         0.001272      0.002663      0.002640
      6.79121      7.90306      0.67696         0.001693     -0.001876     -0.004537
      4.17678      4.14681      3.20606         0.000000     -0.004309     -0.002899
      9.91590      7.90306      0.67696        -0.001693     -0.001876     -0.004537
      6.98237      6.05068      0.69380        -0.000160      0.000229     -0.000154
      2.74236      4.08066      2.02022         0.000319     -0.000000      0.000000
     11.15914     10.83200      3.34664        -0.000160     -0.000229      0.000154
      9.72473      6.05068      0.69380         0.000160      0.000229     -0.000154
      5.54795     10.83200      3.34664         0.000160     -0.000229      0.000154
      5.61119      4.08066      2.02022        -0.000319      0.000000      0.000000
      4.17677      7.45525      2.71452         0.000000      0.002106      0.003128
      8.35355      9.42743      1.32592        -0.000000     -0.002106     -0.003128
 -----------------------------------------------------------------------------------
    total drift:                               -0.064041     -0.084985      0.059882
```

Its 26 atoms have −306.1876 eV, or −11.77645 eV each, and its largest force is 0.005 eV/Å. Those leftover forces are taken off the slab's, and the work that they do is added back to its energy, so that only the face moves the atoms.

The slab's point 1:

```
       N       E                     dE             d eps       ncg     rms          rms(c)
DAV:   1    -0.909440839786E+03   -0.90944E+03   -0.15257E+01  4065   0.176E+01    0.453E+00
DAV:   2    -0.909549401181E+03   -0.10856E+00   -0.17353E+00  4470   0.463E+00    0.352E+00
DAV:   3    -0.909489956689E+03    0.59444E-01   -0.25297E-01  4740   0.256E+00    0.184E+00
DAV:   4    -0.909505406867E+03   -0.15450E-01   -0.14606E-01  4575   0.137E+00    0.114E+00
DAV:   5    -0.909485585892E+03    0.19821E-01   -0.67274E-02  4230   0.130E+00    0.496E-01
DAV:   6    -0.909487327672E+03   -0.17418E-02   -0.34593E-02  4725   0.619E-01    0.216E-01
DAV:   7    -0.909486901076E+03    0.42660E-03   -0.47114E-03  4275   0.346E-01    0.119E-01
DAV:   8    -0.909487004131E+03   -0.10305E-03   -0.14385E-03  4380   0.249E-01    0.708E-02
DAV:   9    -0.909487076825E+03   -0.72695E-04   -0.54778E-04  4260   0.934E-02    0.513E-02
DAV:  10    -0.909487151234E+03   -0.74409E-04   -0.16175E-04  3435   0.809E-02    0.244E-02
DAV:  11    -0.909487239552E+03   -0.88317E-04   -0.95847E-05  3045   0.633E-02    0.178E-02
DAV:  12    -0.909487311787E+03   -0.72235E-04   -0.61002E-05  2610   0.412E-02    0.166E-02
DAV:  13    -0.909487513749E+03   -0.20196E-03   -0.11658E-04  2730   0.602E-02    0.139E-02
DAV:  14    -0.909487589491E+03   -0.75742E-04   -0.52443E-05  2415   0.402E-02    0.103E-02
DAV:  15    -0.909487636319E+03   -0.46828E-04   -0.20559E-05  2160   0.340E-02    0.822E-03
DAV:  16    -0.909487785776E+03   -0.14946E-03   -0.48688E-05  2325   0.334E-02    0.677E-03
DAV:  17    -0.909487839411E+03   -0.53636E-04   -0.16056E-05  2190   0.279E-02    0.316E-03
DAV:  18    -0.909487880473E+03   -0.41061E-04   -0.19695E-05  2145   0.240E-02    0.527E-03
DAV:  19    -0.909487926065E+03   -0.45593E-04   -0.27146E-05  2205   0.260E-02    0.242E-03
DAV:  20    -0.909487933612E+03   -0.75468E-05   -0.10024E-05  2160   0.192E-02
   1 F= -.90948793E+03 E0= -.90948793E+03  d E =-.169376E-15

  FREE ENERGIE OF THE ION-ELECTRON SYSTEM (eV)
  ---------------------------------------------------
  free  energy   TOTEN  =      -909.48793361 eV

  energy  without entropy=     -909.48793361  energy(sigma->0) =     -909.48793361

 POSITION                                       TOTAL-FORCE (eV/Angst)
 -----------------------------------------------------------------------------------
      8.35355      6.39058      8.06010         0.000000     -0.050259      0.088147
      9.97653      4.48542      8.84504        -0.003133      0.030078     -0.074371
      6.73057      4.48542      8.84504         0.003133      0.030078     -0.074371
      6.50636      7.81616      9.16070         0.023735      0.208097      0.109407
     10.20073      7.81616      9.16070        -0.023735      0.208097      0.109407
      4.17677      3.94780      8.99646        -0.000000      0.026962      0.214623
      8.35355      6.17470     10.48299        -0.000000      0.064388      0.224783
      2.61910      2.12945     10.10637         0.108942     -0.212375     -0.007901
      5.73445      2.12945     10.10637        -0.108942     -0.212375     -0.007901
     11.11405      5.85309     10.40346         0.051554      0.099756      0.083784
      5.59304      5.85309     10.40346        -0.051554      0.099756      0.083784
      8.35355      1.83729     10.39221         0.000000     -0.067714     -0.047564
      4.17677      3.93314     11.40067        -0.000000      0.007400      0.021836
      1.55588      0.23963     11.60836        -0.009427     -0.088662     -0.042657
      6.79767      0.23963     11.60836         0.009427     -0.088662     -0.042657
      6.76770      3.82503     11.48844         0.034318     -0.034703     -0.039201
      9.93940      3.82503     11.48844        -0.034318     -0.034703     -0.039201
      4.17677      0.05756     11.68175         0.000000     -0.019176     -0.404147
      8.35355      2.11781     12.80917        -0.000000      0.050211     -0.786904
      9.95343      6.99672     12.90171        -0.213347      0.075753      0.017703
      6.75366      6.99672     12.90171         0.213347      0.075753      0.017703
      2.61443      1.90213     12.92177        -0.011150     -0.145682     -0.281561
      5.73912      1.90213     12.92177         0.011150     -0.145682     -0.281561
      4.17677      6.73494     13.07919        -0.000000      0.199854     -0.633711
      4.17677      0.18271     14.08068         0.000000     -0.046152     -0.214092
      2.66015      4.94199     14.25376        -0.117171      0.012404     -0.092561
      5.69339      4.94199     14.25376         0.117171      0.012404     -0.092561
     11.01370      8.66019     14.27628        -0.117171     -0.012404      0.092561
      5.69339      8.66019     14.27628         0.117171     -0.012404      0.092561
      8.35355      4.69811     14.44937        -0.000000      0.046152      0.214092
      4.17677      6.86725     15.45086         0.000000     -0.199854      0.633711
      6.79121      2.97869     15.60828        -0.011150      0.145682      0.281561
      1.56234      2.97869     15.60828         0.011150      0.145682      0.281561
      6.75366      6.60546     15.62834         0.213347     -0.075753     -0.017703
      9.95343      6.60546     15.62834        -0.213347     -0.075753     -0.017703
      4.17677      2.76300     15.72088         0.000000     -0.050211      0.786904
      8.35355      4.82325     16.84830        -0.000000      0.019176      0.404147
      5.76263      1.05579     17.04160        -0.034318      0.034703      0.039201
      2.59092      1.05579     17.04160         0.034318      0.034703      0.039201
      2.62090      4.64119     16.92169         0.009427      0.088662      0.042657
      5.73265      4.64119     16.92169        -0.009427      0.088662      0.042657
      8.35355      0.94768     17.12938         0.000000     -0.007400     -0.021836
      4.17677      3.04353     18.13784        -0.000000      0.067714      0.047564
     11.11405      7.74909     18.12659         0.051554     -0.099756     -0.083784
      5.59304      7.74909     18.12659        -0.051554     -0.099756     -0.083784
      6.79588      2.75137     18.42368         0.108942      0.212375      0.007901
      1.55767      2.75137     18.42368        -0.108942      0.212375      0.007901
      8.35355      7.42749     18.04705         0.000000     -0.064388     -0.224783
      8.35355      0.93302     19.53359         0.000000     -0.026962     -0.214623
     10.20073      5.78602     19.36935        -0.023735     -0.208097     -0.109407
      6.50636      5.78602     19.36935         0.023735     -0.208097     -0.109407
      2.55379      0.39540     19.68501         0.003133     -0.030078      0.074371
      5.79976      0.39540     19.68501        -0.003133     -0.030078      0.074371
      8.35355      7.21161     20.46995        -0.000000      0.050259     -0.088147
      7.02970      6.17797      9.29784         0.053029     -0.015774     -0.193506
      9.67740      6.17797      9.29784        -0.053029     -0.015774     -0.193506
      2.79388      3.99860     10.15495         0.296756      0.009702      0.007423
      5.55967      3.99860     10.15495        -0.296756      0.009702      0.007423
      6.97774      2.07185     11.52835        -0.036865      0.066941      0.094513
      1.37580      2.07185     11.52835         0.036865      0.066941      0.094513
      2.80559      0.04975     12.93860        -0.431144     -0.016942      0.797142
      5.54795      0.04975     12.93860         0.431144     -0.016942      0.797142
     11.09591      6.80109     14.26502         0.219649      0.000000     -0.000000
      5.61119      6.80109     14.26502        -0.219649      0.000000     -0.000000
      6.98237      4.83106     15.59145        -0.431144      0.016942     -0.797142
      9.72473      4.83106     15.59145         0.431144      0.016942     -0.797142
      2.80097      2.80896     17.00170        -0.036865     -0.066941     -0.094513
      5.55258      2.80896     17.00170         0.036865     -0.066941     -0.094513
      6.97065      0.88222     18.37510         0.296756     -0.009702     -0.007423
      1.38290      0.88222     18.37510        -0.296756     -0.009702     -0.007423
      7.02970      7.42421     19.23221         0.053029      0.015774      0.193506
      9.67740      7.42421     19.23221        -0.053029      0.015774      0.193506
      4.17677      0.42393      9.55752        -0.000000      0.065129      0.464871
      4.17677      7.51503     10.83109         0.000000     -0.072803      0.186642
      4.17677      3.42650     13.57072        -0.000000      0.028893     -0.017666
      8.35355      1.45432     14.95933         0.000000     -0.028893      0.017666
      4.17677      6.08716     17.69896        -0.000000      0.072803     -0.186642
      8.35355      4.45689     18.97253         0.000000     -0.065129     -0.464871
 -----------------------------------------------------------------------------------
    total drift:                               -0.013971     -0.000209      0.001624
```

The slab's point 2:

```
       N       E                     dE             d eps       ncg     rms          rms(c)
DAV:   1    -0.906004469991E+03   -0.90600E+03   -0.32278E+02  3645   0.557E+01    0.501E+00
DAV:   2    -0.909457949294E+03   -0.34535E+01   -0.35112E+01  4260   0.213E+01    0.379E+00
DAV:   3    -0.909570222730E+03   -0.11227E+00   -0.14426E+00  4515   0.524E+00    0.327E+00
DAV:   4    -0.909549155759E+03    0.21067E-01   -0.16649E-01  4785   0.183E+00    0.139E+00
DAV:   5    -0.909560237897E+03   -0.11082E-01   -0.79056E-02  4770   0.839E-01    0.412E-01
DAV:   6    -0.909559798504E+03    0.43939E-03   -0.18337E-02  4440   0.632E-01    0.236E-01
DAV:   7    -0.909560839204E+03   -0.10407E-02   -0.38792E-03  4740   0.212E-01    0.129E-01
DAV:   8    -0.909561060413E+03   -0.22121E-03   -0.41957E-04  4275   0.106E-01    0.942E-02
DAV:   9    -0.909561555969E+03   -0.49556E-03   -0.50824E-04  3930   0.768E-02    0.352E-02
DAV:  10    -0.909561600807E+03   -0.44838E-04   -0.95633E-05  2985   0.629E-02    0.197E-02
DAV:  11    -0.909561767519E+03   -0.16671E-03   -0.79796E-05  2955   0.338E-02    0.162E-02
DAV:  12    -0.909561841485E+03   -0.73966E-04   -0.16730E-05  2205   0.318E-02    0.728E-03
DAV:  13    -0.909561918569E+03   -0.77085E-04   -0.17454E-05  2250   0.241E-02    0.609E-03
DAV:  14    -0.909561991864E+03   -0.73295E-04   -0.13512E-05  2175   0.231E-02    0.409E-03
DAV:  15    -0.909562028504E+03   -0.36640E-04   -0.18536E-05  2265   0.218E-02    0.346E-03
DAV:  16    -0.909562060579E+03   -0.32075E-04   -0.25103E-05  2235   0.214E-02    0.279E-03
DAV:  17    -0.909562108271E+03   -0.47692E-04   -0.48994E-05  2325   0.206E-02    0.251E-03
DAV:  18    -0.909562108535E+03   -0.26372E-06   -0.88844E-06  2205   0.194E-02
   1 F= -.90956211E+03 E0= -.90956211E+03  d E =-.257864E-11

  FREE ENERGIE OF THE ION-ELECTRON SYSTEM (eV)
  ---------------------------------------------------
  free  energy   TOTEN  =      -909.56210854 eV

  energy  without entropy=     -909.56210854  energy(sigma->0) =     -909.56210854
```

The slab's point 3, which is its lowest:

```
       N       E                     dE             d eps       ncg     rms          rms(c)
DAV:   1    -0.909441435426E+03   -0.90944E+03   -0.10959E+01  3345   0.100E+01    0.109E+00
DAV:   2    -0.909565421876E+03   -0.12399E+00   -0.12939E+00  4470   0.356E+00    0.106E+00
DAV:   3    -0.909567376940E+03   -0.19551E-02   -0.32327E-02  4785   0.733E-01    0.960E-01
DAV:   4    -0.909565167908E+03    0.22090E-02   -0.54451E-03  4395   0.382E-01    0.313E-01
DAV:   5    -0.909565509773E+03   -0.34186E-03   -0.39648E-03  4230   0.198E-01    0.139E-01
DAV:   6    -0.909565532006E+03   -0.22233E-04   -0.79879E-04  4560   0.904E-02    0.130E-01
DAV:   7    -0.909565528947E+03    0.30595E-05   -0.20000E-05  2265   0.333E-02
   1 F= -.90956553E+03 E0= -.90956553E+03  d E =-.329627E-36

  FREE ENERGIE OF THE ION-ELECTRON SYSTEM (eV)
  ---------------------------------------------------
  free  energy   TOTEN  =      -909.56552895 eV

  energy  without entropy=     -909.56552895  energy(sigma->0) =     -909.56552895

 POSITION                                       TOTAL-FORCE (eV/Angst)
 -----------------------------------------------------------------------------------
      8.35355      6.39396      8.07955        -0.000000      0.000782      0.015552
      9.99518      4.51588      8.85018         0.002803     -0.005659      0.009993
      6.71191      4.51588      8.85018        -0.002803     -0.005659      0.009993
      6.51951      7.84502      9.19856        -0.013865     -0.009227     -0.000763
     10.18759      7.84502      9.19856         0.013865     -0.009227     -0.000763
      4.17677      3.97459      9.02831        -0.000000      0.001928      0.013794
      8.35355      6.18180     10.51006         0.000000     -0.011820      0.009325
      2.63317      2.13675     10.12535         0.007902     -0.013353     -0.004031
      5.72038      2.13675     10.12535        -0.007902     -0.013353     -0.004031
     11.10842      5.87145     10.43861         0.002807     -0.012340      0.012992
      5.59868      5.87145     10.43861        -0.002807     -0.012340      0.012992
      8.35355      1.82839     10.39383         0.000000     -0.004893      0.003709
      4.17677      3.95348     11.42528         0.000000     -0.015832     -0.006100
      1.55884      0.24016     11.61321        -0.007382     -0.003741      0.001882
      6.79471      0.24016     11.61321         0.007382     -0.003741      0.001882
      6.77844      3.82886     11.49045         0.005850     -0.009793      0.002532
      9.92866      3.82886     11.49045        -0.005850     -0.009793      0.002532
      4.17677      0.05036     11.67941        -0.000000      0.012014     -0.018220
      8.35355      2.11781     12.80917        -0.000000      0.068551     -0.758862
      9.95343      6.99672     12.90171        -0.196169      0.072234      0.059728
      6.75366      6.99672     12.90171         0.196169      0.072234      0.059728
      2.61443      1.90213     12.92177         0.026755     -0.094056     -0.224658
      5.73912      1.90213     12.92177        -0.026755     -0.094056     -0.224658
      4.17677      6.73494     13.07919        -0.000000      0.195823     -0.513024
      4.17677      0.18271     14.08068         0.000000     -0.039058     -0.228938
      2.66015      4.94199     14.25376        -0.100703      0.036048     -0.113622
      5.69339      4.94199     14.25376         0.100703      0.036048     -0.113622
     11.01370      8.66019     14.27628        -0.100703     -0.036048      0.113622
      5.69339      8.66019     14.27628         0.100703     -0.036048      0.113622
      8.35355      4.69811     14.44937        -0.000000      0.039058      0.228938
      4.17677      6.86725     15.45086         0.000000     -0.195823      0.513024
      6.79121      2.97869     15.60828         0.026755      0.094056      0.224658
      1.56234      2.97869     15.60828        -0.026755      0.094056      0.224658
      6.75366      6.60546     15.62834         0.196169     -0.072234     -0.059728
      9.95343      6.60546     15.62834        -0.196169     -0.072234     -0.059728
      4.17677      2.76300     15.72088         0.000000     -0.068551      0.758862
      8.35355      4.83046     16.85064         0.000000     -0.012014      0.018220
      5.75188      1.05195     17.03960        -0.005850      0.009793     -0.002532
      2.60166      1.05195     17.03960         0.005850      0.009793     -0.002532
      2.61793      4.64065     16.91684         0.007382      0.003741     -0.001882
      5.73561      4.64065     16.91684        -0.007382      0.003741     -0.001882
      8.35355      0.92734     17.10477        -0.000000      0.015832      0.006100
      4.17677      3.05242     18.13622        -0.000000      0.004893     -0.003709
     11.10842      7.73073     18.09144         0.002807      0.012340     -0.012992
      5.59868      7.73073     18.09144        -0.002807      0.012340     -0.012992
      6.80994      2.74407     18.40470         0.007902      0.013353      0.004031
      1.54361      2.74407     18.40470        -0.007902      0.013353      0.004031
      8.35355      7.42038     18.01999        -0.000000      0.011820     -0.009325
      8.35355      0.90622     19.50174         0.000000     -0.001928     -0.013794
     10.18759      5.75716     19.33149         0.013865      0.009227      0.000763
      6.51951      5.75716     19.33149        -0.013865      0.009227      0.000763
      2.53514      0.36494     19.67987        -0.002803      0.005659     -0.009993
      5.81841      0.36494     19.67987         0.002803      0.005659     -0.009993
      8.35355      7.20822     20.45050         0.000000     -0.000782     -0.015552
      7.03375      6.20245      9.31534         0.003200     -0.005589     -0.009917
      9.67335      6.20245      9.31534        -0.003200     -0.005589     -0.009917
      2.79785      4.02342     10.17516         0.006392      0.004548      0.001041
      5.55570      4.02342     10.17516        -0.006392      0.004548      0.001041
      6.97690      2.07514     11.53089         0.001956      0.003514      0.008383
      1.37665      2.07514     11.53089        -0.001956      0.003514      0.008383
      2.80559      0.04975     12.93860        -0.434833     -0.025596      0.796593
      5.54795      0.04975     12.93860         0.434833     -0.025596      0.796593
     11.09591      6.80109     14.26502         0.085120      0.000000      0.000000
      5.61119      6.80109     14.26502        -0.085120      0.000000      0.000000
      6.98237      4.83106     15.59145        -0.434833      0.025596     -0.796593
      9.72473      4.83106     15.59145         0.434833      0.025596     -0.796593
      2.80012      2.80568     16.99916         0.001956     -0.003514     -0.008383
      5.55343      2.80568     16.99916        -0.001956     -0.003514     -0.008383
      6.97462      0.85740     18.35489         0.006392     -0.004548     -0.001041
      1.37892      0.85740     18.35489        -0.006392     -0.004548     -0.001041
      7.03375      7.39973     19.21470         0.003200      0.005589      0.009917
      9.67335      7.39973     19.21470        -0.003200      0.005589      0.009917
      4.17677      0.46585      9.59648        -0.000000      0.015532      0.032901
      4.17677      7.51247     10.87080        -0.000000      0.002632      0.009702
      4.17677      3.42650     13.57072         0.000000     -0.017283      0.109133
      8.35355      1.45432     14.95933        -0.000000      0.017283     -0.109133
      4.17677      6.08972     17.65925         0.000000     -0.002632     -0.009702
      8.35355      4.41497     18.93356         0.000000     -0.015532     -0.032901
 -----------------------------------------------------------------------------------
    total drift:                                0.000393      0.005497      0.003837
```

For each point the relaxation's driver returned the following. Its force is the largest on a free atom, after the crystal's are taken off.

| Point | Energy (eV) | Work added back (eV) | Largest force (eV/Å) | Surface energy (J/m²) | Expected further fall (J/m²) | Electronic cycles |
| --- | --- | --- | --- | --- | --- | --- |
| 1 | −909.4879 | −0.0032 | 0.472 | 0.9975 | 0.0095 | 20 |
| 2 | −909.5621 | −0.0040 | 0.118 | 0.9893 | 0.0005 | 18 |
| 3 | −909.5655 | −0.0039 | 0.040 | 0.9889 | 0.0002 | 7 |

At the lowest point, γ = (E_slab + W − N e_crystal)/2A = (−909.5655 + (−0.0039) − 78 × (−11.77645))/(2 × 72.85) = 0.06172 eV/Å², or 0.989 J/m². PET-MAD gave 0.920. The largest force on a held atom is 0.91 eV/Å. The relaxation ends here, since the forces on free atoms are under 0.04 eV/Å.

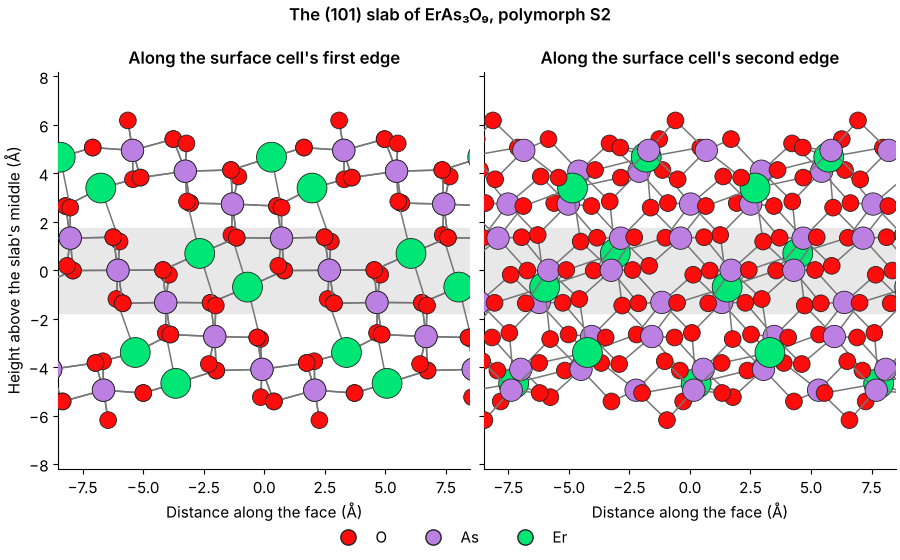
The (101) slab at its lowest point in DFT, seen edge on from two directions, with vacuum above and below. The grey band spans the atoms that were held where the crystal has them.

To test the thickness, the same cut is relaxed in PET-MAD with more repeats and a deeper skin of free atoms, in the cut's own symmetry. It returned:

| Atoms | Thickness (Å) | Energy (eV) | Crystal's energy per atom (eV) | γ (J/m²) |
| --- | --- | --- | --- | --- |
| 78 | 13.25 | −545.3274 | −7.098623 | 0.9198 |
| 104 | 17.29 | −730.0190 | −7.098623 | 0.9058 |

Once relaxed it has O outermost. The atom that moved most is O 54, by 0.56 Å. The atoms are numbered in the order of VASP's output. In the table x and y lie in the face and z is the height above the slab's middle, all in Å. The move is from the atom's place in the crystal, and a positive outward move is away from the middle. Neighbours are counted out to the bonds' cutoffs.

| Atom | x | y | z | Move | Outward | Neighbours in the crystal, as cut and relaxed |
| --- | --- | --- | --- | --- | --- | --- |
| O 1 | 8.354 | 6.394 | −6.185 | 0.562 | −0.440 | 3, 2, 2 |
| O 2 | 9.995 | 4.516 | −5.415 | 0.243 | +0.011 | 2, 2, 2 |
| O 3 | 6.712 | 4.516 | −5.415 | 0.243 | +0.011 | 2, 2, 2 |
| O 4 | 6.520 | 7.845 | −5.066 | 0.422 | −0.317 | 3, 2, 2 |
| O 5 | 10.188 | 7.845 | −5.066 | 0.422 | −0.317 | 3, 2, 2 |
| O 6 | 4.177 | 3.975 | −5.237 | 0.041 | +0.010 | 3, 2, 2 |
| O 7 | 8.354 | 6.182 | −3.755 | 0.470 | −0.470 | 2, 2, 2 |
| O 8 | 2.633 | 2.137 | −4.140 | 0.125 | +0.088 | 3, 3, 3 |
| O 9 | 5.720 | 2.137 | −4.140 | 0.125 | +0.088 | 3, 3, 3 |
| O 10 | 11.108 | 5.871 | −3.826 | 0.234 | −0.203 | 3, 3, 3 |
| O 11 | 5.599 | 5.871 | −3.826 | 0.234 | −0.203 | 3, 3, 3 |
| O 12 | 8.354 | 1.828 | −3.871 | 0.150 | +0.015 | 2, 2, 2 |
| O 13 | 4.177 | 3.953 | −2.840 | 0.194 | −0.015 | 3, 3, 3 |
| O 14 | 1.559 | 0.240 | −2.652 | 0.049 | −0.045 | 3, 3, 3 |
| O 15 | 6.795 | 0.240 | −2.652 | 0.049 | −0.045 | 3, 3, 3 |
| O 16 | 6.778 | 3.829 | −2.775 | 0.115 | +0.097 | 2, 2, 2 |
| O 17 | 9.929 | 3.829 | −2.775 | 0.115 | +0.097 | 2, 2, 2 |
| O 18 | 4.177 | 0.050 | −2.586 | 0.008 | +0.001 | 3, 3, 3 |
| O 19 | 8.354 | 2.118 | −1.456 | held |  | 3, 3, 3 |
| O 20 | 9.953 | 6.997 | −1.363 | held |  | 2, 2, 2 |
| O 21 | 6.754 | 6.997 | −1.363 | held |  | 2, 2, 2 |
| O 22 | 2.614 | 1.902 | −1.343 | held |  | 3, 3, 3 |
| O 23 | 5.739 | 1.902 | −1.343 | held |  | 3, 3, 3 |
| O 24 | 4.177 | 6.735 | −1.186 | held |  | 3, 3, 3 |
| O 25 | 4.177 | 0.183 | −0.184 | held |  | 2, 2, 2 |
| O 26 | 2.660 | 4.942 | −0.011 | held |  | 3, 3, 3 |
| O 27 | 5.693 | 4.942 | −0.011 | held |  | 3, 3, 3 |
| O 28 | 11.014 | 8.660 | 0.011 | held |  | 3, 3, 3 |
| O 29 | 5.693 | 8.660 | 0.011 | held |  | 3, 3, 3 |
| O 30 | 8.354 | 4.698 | 0.184 | held |  | 2, 2, 2 |
| O 31 | 4.177 | 6.867 | 1.186 | held |  | 3, 3, 3 |
| O 32 | 6.791 | 2.979 | 1.343 | held |  | 3, 3, 3 |
| O 33 | 1.562 | 2.979 | 1.343 | held |  | 3, 3, 3 |
| O 34 | 6.754 | 6.605 | 1.363 | held |  | 2, 2, 2 |
| O 35 | 9.953 | 6.605 | 1.363 | held |  | 2, 2, 2 |
| O 36 | 4.177 | 2.763 | 1.456 | held |  | 3, 3, 3 |
| O 37 | 8.354 | 4.830 | 2.586 | 0.008 | +0.001 | 3, 3, 3 |
| O 38 | 5.752 | 1.052 | 2.775 | 0.115 | +0.097 | 2, 2, 2 |
| O 39 | 2.602 | 1.052 | 2.775 | 0.115 | +0.097 | 2, 2, 2 |
| O 40 | 2.618 | 4.641 | 2.652 | 0.049 | −0.045 | 3, 3, 3 |
| O 41 | 5.736 | 4.641 | 2.652 | 0.049 | −0.045 | 3, 3, 3 |
| O 42 | 8.354 | 0.927 | 2.840 | 0.194 | −0.015 | 3, 3, 3 |
| O 43 | 4.177 | 3.052 | 3.871 | 0.150 | +0.015 | 2, 2, 2 |
| O 44 | 11.108 | 7.731 | 3.826 | 0.234 | −0.203 | 3, 3, 3 |
| O 45 | 5.599 | 7.731 | 3.826 | 0.234 | −0.203 | 3, 3, 3 |
| O 46 | 6.810 | 2.744 | 4.140 | 0.125 | +0.088 | 3, 3, 3 |
| O 47 | 1.544 | 2.744 | 4.140 | 0.125 | +0.088 | 3, 3, 3 |
| O 48 | 8.354 | 7.420 | 3.755 | 0.470 | −0.470 | 2, 2, 2 |
| O 49 | 8.354 | 0.906 | 5.237 | 0.041 | +0.010 | 3, 2, 2 |
| O 50 | 10.188 | 5.757 | 5.066 | 0.422 | −0.317 | 3, 2, 2 |
| O 51 | 6.520 | 5.757 | 5.066 | 0.422 | −0.317 | 3, 2, 2 |
| O 52 | 2.535 | 0.365 | 5.415 | 0.243 | +0.011 | 2, 2, 2 |
| O 53 | 5.818 | 0.365 | 5.415 | 0.243 | +0.011 | 2, 2, 2 |
| O 54 | 8.354 | 7.208 | 6.185 | 0.562 | −0.440 | 3, 2, 2 |
| As 55 | 7.034 | 6.202 | −4.950 | 0.447 | −0.417 | 6, 5, 5 |
| As 56 | 9.673 | 6.202 | −4.950 | 0.447 | −0.417 | 6, 5, 5 |
| As 57 | 2.798 | 4.023 | −4.090 | 0.094 | +0.049 | 6, 6, 6 |
| As 58 | 5.556 | 4.023 | −4.090 | 0.094 | +0.049 | 6, 6, 6 |
| As 59 | 6.977 | 2.075 | −2.734 | 0.041 | +0.020 | 6, 6, 6 |
| As 60 | 1.377 | 2.075 | −2.734 | 0.041 | +0.020 | 6, 6, 6 |
| As 61 | 2.806 | 0.050 | −1.326 | held |  | 6, 6, 6 |
| As 62 | 5.548 | 0.050 | −1.326 | held |  | 6, 6, 6 |
| As 63 | 11.096 | 6.801 | 0.000 | held |  | 6, 6, 6 |
| As 64 | 5.611 | 6.801 | 0.000 | held |  | 6, 6, 6 |
| As 65 | 6.982 | 4.831 | 1.326 | held |  | 6, 6, 6 |
| As 66 | 9.725 | 4.831 | 1.326 | held |  | 6, 6, 6 |
| As 67 | 2.800 | 2.806 | 2.734 | 0.041 | +0.020 | 6, 6, 6 |
| As 68 | 5.553 | 2.806 | 2.734 | 0.041 | +0.020 | 6, 6, 6 |
| As 69 | 6.975 | 0.857 | 4.090 | 0.094 | +0.049 | 6, 6, 6 |
| As 70 | 1.379 | 0.857 | 4.090 | 0.094 | +0.049 | 6, 6, 6 |
| As 71 | 7.034 | 7.400 | 4.950 | 0.447 | −0.417 | 6, 5, 5 |
| As 72 | 9.673 | 7.400 | 4.950 | 0.447 | −0.417 | 6, 5, 5 |
| Er 73 | 4.177 | 0.466 | −4.669 | 0.249 | −0.066 | 6, 5, 5 |
| Er 74 | 4.177 | 7.512 | −3.394 | 0.075 | +0.048 | 6, 5, 5 |
| Er 75 | 4.177 | 3.426 | −0.694 | held |  | 6, 6, 6 |
| Er 76 | 8.354 | 1.454 | 0.694 | held |  | 6, 6, 6 |
| Er 77 | 4.177 | 6.090 | 3.394 | 0.075 | +0.048 | 6, 5, 5 |
| Er 78 | 8.354 | 4.415 | 4.669 | 0.249 | −0.066 | 6, 5, 5 |

These are the cut slab's bonds that have an atom within 2 Å of the outermost ones, with the same pairs of atoms after relaxing.

| Bond | Count | Mean and range as cut (Å) | Relaxed (Å) |
| --- | --- | --- | --- |
| As–O | 28 | 1.831 (1.79 to 1.86) | 1.796 (1.73 to 1.85) |
| Er–O | 10 | 2.261 (2.25 to 2.28) | 2.282 (2.12 to 2.34) |

No surface stress is taken from this slab, since a held atom is under more than 0.5 eV/Å or has lost a neighbour.

By Tersoff and Hamann's rule, an STM's current follows the density of the states between the Fermi level and the bias, at the tip. The tip is set to follow the density that those states have on average 2.5 Å above the outermost atom, or 8 times their largest near 5 Å if that is more. From VASP's partial densities the program returned:

| States | Window on the slab's zero (eV) | Levels in it | Density followed (e/Å³) | Lowest and highest tip (Å) | Corrugation (Å) |
| --- | --- | --- | --- | --- | --- |
| filled | −3.98 to −3.47 | 22 | 3.84e−05 | −0.80 and 2.58 | at least 3.38 |
| empty | 0.31 to 0.82 | 3 | 1.38e−05 | 1.47 and 3.00 | 1.53 |

The tip is kept between −2.0 and 5 Å. An image that rests on few levels depends on the k-mesh. A crystal with a gap would have to be doped, or be a thin film on a conductor, to be imaged.

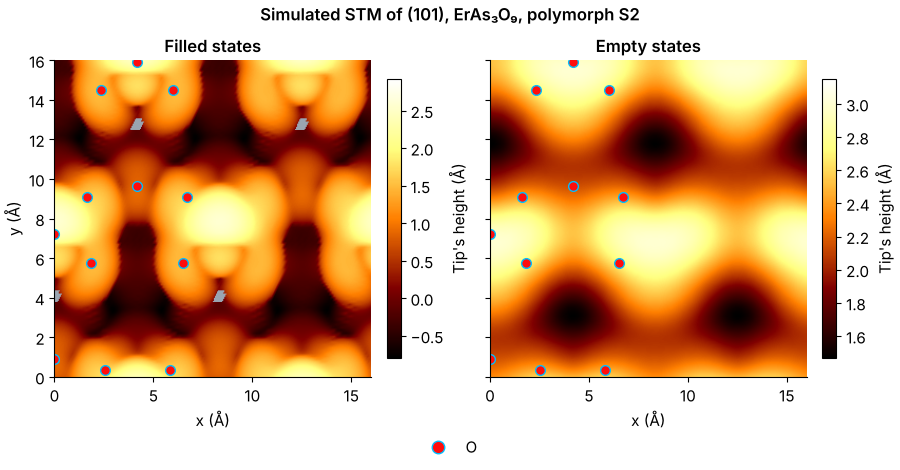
The (101) slab's upper side in a simulated constant-current STM, from its filled and empty states within 0.5 eV of the gap. Heights are from the outermost atom, and the atoms within 1.2 Å of that are marked in the left half. In the grey areas the tip came within 1.5 Å of an atom, or within 0.15 Å of its lowest allowed height, before it reached that current, and gaps of under about 1 Å between such areas are grey too.

#### The (111) face

The slab has 78 atoms in 3 repeats of the crystal, and as cut is 8.6 Å thick between its outermost atoms, with 15.3 Å of vacuum. Its surface cell is 9.670 by 9.670 Å at 96.9°, with an area of 92.84 Å², and its k-mesh is 2×2×1. The cut breaks 4 Er–O bonds and 6 As–O bonds in each surface cell. For speed the projectors are applied in real space, here and in the crystal's run. A symmetry turns one side into the other, so the slab has no dipole. The 26 atoms nearest the middle are held.

The crystal itself is calculated first, in a cell with the same surface vectors and a 2×2×5 mesh, so that errors of the mesh cancel. VASP printed:

```
  FREE ENERGIE OF THE ION-ELECTRON SYSTEM (eV)
  ---------------------------------------------------
  free  energy   TOTEN  =      -306.18890558 eV

  energy  without entropy=     -306.18890558  energy(sigma->0) =     -306.18890558

 POSITION                                       TOTAL-FORCE (eV/Angst)
 -----------------------------------------------------------------------------------
      0.90774      6.93243      1.32033        -0.002548     -0.000443      0.001944
      6.77445      2.64441      0.52167        -0.000136      0.002276     -0.002295
      7.87836      7.96719      2.50635         0.002276     -0.002293     -0.000176
     10.02924      1.79715      1.87953         0.003256      0.001225     -0.001065
      4.19497      6.12174      2.62120         0.000828     -0.001513      0.003204
      3.12348      0.73753      0.66501        -0.001601      0.003087      0.001070
      6.50611      5.02085      1.83328         0.001338      0.000578     -0.000277
     10.26984      9.26434      2.70136         0.000414     -0.000464      0.001347
      9.12643      4.01637      0.68197        -0.000510      0.001286      0.000535
      4.54785      3.73550      1.29117        -0.003256     -0.001225      0.001065
     -0.44242      9.01167      0.54950        -0.000828      0.001513     -0.003204
      1.78367      4.79512      2.50569         0.001601     -0.003087     -0.001070
      3.15264      5.86908      0.46934        -0.000414      0.000464     -0.001347
      4.29606     11.11704      2.48873         0.000510     -0.001286     -0.000535
      6.91638     10.11257      1.33742        -0.001338     -0.000578      0.000277
      2.84481      8.20098      1.85037         0.002548      0.000443     -0.001944
      7.80264      2.88825      2.64903         0.000136     -0.002276      0.002295
      5.54412      7.16623      0.66435        -0.002276      0.002293      0.000176
      2.49585      6.39315      2.12980         0.002375     -0.004499      0.002087
      6.04940      3.24134      2.12980        -0.004751      0.001821      0.002087
      8.55760      9.64842      2.08180         0.002375      0.002678     -0.004175
      4.86488      5.48500      1.08890        -0.002375     -0.002678      0.004175
      1.25670      8.74027      1.04090        -0.002375      0.004499     -0.002087
      8.52769      2.29131      1.04090         0.004751     -0.001821     -0.002087
      8.52802      5.98088      1.60175        -0.001486     -0.001675     -0.001920
      4.89447      9.15253      1.56895         0.001486      0.001675      0.001920
 -----------------------------------------------------------------------------------
    total drift:                               -0.118894     -0.038183      0.056673
```

Its 26 atoms have −306.1889 eV, or −11.77650 eV each, and its largest force is 0.005 eV/Å. Those leftover forces are taken off the slab's, and the work that they do is added back to its energy, so that only the face moves the atoms.

The slab's point 1:

```
       N       E                     dE             d eps       ncg     rms          rms(c)
DAV:   1    -0.906402846317E+03   -0.90640E+03   -0.15603E+01  5325   0.181E+01    0.447E+00
DAV:   2    -0.906520505496E+03   -0.11766E+00   -0.16392E+00  5985   0.446E+00    0.343E+00
DAV:   3    -0.906479553967E+03    0.40952E-01   -0.19746E-01  6390   0.217E+00    0.186E+00
DAV:   4    -0.906490575111E+03   -0.11021E-01   -0.11256E-01  6210   0.109E+00    0.938E-01
DAV:   5    -0.906476571847E+03    0.14003E-01   -0.49412E-02  5580   0.109E+00    0.430E-01
DAV:   6    -0.906477779437E+03   -0.12076E-02   -0.22614E-02  6060   0.561E-01    0.191E-01
DAV:   7    -0.906477429243E+03    0.35019E-03   -0.27699E-03  5565   0.278E-01    0.115E-01
DAV:   8    -0.906477528382E+03   -0.99139E-04   -0.14049E-03  5910   0.241E-01    0.690E-02
DAV:   9    -0.906477554321E+03   -0.25938E-04   -0.47568E-04  5415   0.872E-02    0.504E-02
DAV:  10    -0.906477528410E+03    0.25911E-04   -0.55930E-05  3300   0.600E-02    0.294E-02
DAV:  11    -0.906477555436E+03   -0.27026E-04   -0.87697E-05  3525   0.452E-02    0.146E-02
DAV:  12    -0.906477566940E+03   -0.11504E-04   -0.16169E-05  2745   0.336E-02
   1 F= -.90647757E+03 E0= -.90647757E+03  d E =-.514455E-16

  FREE ENERGIE OF THE ION-ELECTRON SYSTEM (eV)
  ---------------------------------------------------
  free  energy   TOTEN  =      -906.47756694 eV

  energy  without entropy=     -906.47756694  energy(sigma->0) =     -906.47756694

 POSITION                                       TOTAL-FORCE (eV/Angst)
 -----------------------------------------------------------------------------------
      3.33282      6.03102      7.77810        -0.006430     -0.081598      0.144943
      6.80232      2.57030      7.74434         0.084023     -0.022379      0.185754
     -0.26926      9.10311      7.68938         0.032836      0.011627      0.016904
      5.66642      7.17263      7.95575        -0.056170      0.062574      0.108118
      2.49050      9.59405      7.36225         0.121102     -0.022824     -0.000555
      9.05382      3.91722      7.76687        -0.022193      0.087191      0.248388
      4.64562      3.93787      8.36923        -0.032381      0.020651     -0.089664
      1.02746      7.02884      8.41727        -0.171760     -0.104067      0.043230
      8.15256      0.53772      8.36800        -0.141257     -0.160176      0.091627
      6.62617      5.03582      9.05383         0.184843      0.124584      0.064760
      2.90487      8.20969      9.34879         0.157456     -0.053670      0.006863
      0.38293      1.82230      9.00832        -0.026511      0.085294     -0.024641
      5.39465      1.53457      9.63184         0.022439     -0.090134      0.024005
      1.73037      4.83351      9.64823        -0.123666     -0.011851      0.026133
      7.98612      7.96402      9.65203        -0.001634     -0.090395     -0.009144
      4.20810      6.06220     10.06643         0.020266     -0.004564      0.088214
      7.79089      2.88293      9.92771         0.093013     -0.021145      0.129897
      0.66282      9.39449      9.87027        -0.020445      0.004334      0.044750
      5.60622      8.63541     10.81070         0.063117      0.119045     -0.794917
     -0.44192      5.41073     10.86303         0.030384      0.004083     -0.176025
      3.16576      2.17724     10.89086        -0.151425      0.166927      0.054978
      9.15230      0.33179     11.00571         0.153040      0.073173     -0.646567
      5.57706      3.50386     11.00637        -0.123998      0.035394     -0.580438
      1.91006      6.78270     11.02333        -0.813375     -0.689466      0.827695
      7.00142      6.50183     11.63253         0.127524      0.125287      0.076465
      4.51592      0.09800     11.66169         0.078233      0.203380      0.324794
      0.85462      3.27813     11.67878        -0.110897      0.135273     -0.138455
     -0.71025      7.78717     12.17464         0.110897     -0.135273      0.138455
      6.45299      1.36655     12.19173        -0.078233     -0.203380     -0.324794
      2.81288      4.56348     12.22089        -0.127524     -0.125287     -0.076465
      7.90424      4.28261     12.83009         0.813375      0.689466     -0.827695
      4.23725      7.56145     12.84705         0.123998     -0.035394      0.580438
      1.81661      1.13276     12.84771        -0.153040     -0.073173      0.646567
      6.64855      8.88807     12.96256         0.151425     -0.166927     -0.054978
      0.58628      5.65457     12.99040        -0.030384     -0.004083      0.176025
      4.20809      2.42990     13.04272        -0.063117     -0.119045      0.794917
      9.15148      1.67082     13.98316         0.020445     -0.004334     -0.044750
      2.02341      8.18237     13.92571        -0.093013      0.021145     -0.129897
      5.60621      5.00311     13.78699        -0.020266      0.004564     -0.088214
      1.82818      3.10129     14.20139         0.001634      0.090395      0.009144
      8.08394      6.23179     14.20519         0.123666      0.011851     -0.026133
      4.41966      9.53074     14.22158        -0.022439      0.090134     -0.024005
     -0.23856      9.24301     14.84510         0.026511     -0.085294      0.024641
      6.90943      2.85562     14.50463        -0.157456      0.053670     -0.006863
      3.18814      6.02949     14.79959        -0.184843     -0.124584     -0.064760
      2.81635      0.92683     15.48542         0.141257      0.160176     -0.091627
      8.78684      4.03647     15.43615         0.171760      0.104067     -0.043230
      5.16868      7.12744     15.48419         0.032381     -0.020651      0.089664
      0.76048      7.14809     16.08655         0.022193     -0.087191     -0.248388
      7.32381      1.47126     16.49118        -0.121102      0.022824      0.000555
      4.14789      3.89268     15.89767         0.056170     -0.062574     -0.108118
      0.41363      1.96220     16.16404        -0.032836     -0.011627     -0.016904
      3.01199      8.49501     16.10908        -0.084023      0.022379     -0.185754
      6.48148      5.03429     16.07532         0.006430      0.081598     -0.144943
      1.40833      8.80288      8.32972         0.039509      0.048122     -0.106244
      8.49779      2.42542      8.37738        -0.100308      0.223298     -0.160929
      4.96640      5.71469      8.53961        -0.115816      0.145346     -0.122760
      0.06888      0.05050      9.20265        -0.025913     -0.094407     -0.001715
      2.57140      6.40609      9.34713         0.249441      0.090367     -0.128601
      6.01887      3.25518      9.26032         0.107273     -0.111503     -0.121047
      4.86488      1.90584     11.38226         0.189366     -0.113595      0.091838
      1.31133      5.05764     11.38226         0.612197      0.074307     -0.134367
      7.31846      8.25132     11.43026         0.003116      0.247207     -0.635647
      2.49585      2.81398     12.42316        -0.003116     -0.247207      0.635647
      4.94942      9.15947     12.47116        -0.189366      0.113595     -0.091838
      8.50298      6.00767     12.47116        -0.612197     -0.074307      0.134367
      7.24291      4.65922     14.50629        -0.249441     -0.090367      0.128601
      3.79543      7.81013     14.59310        -0.107273      0.111503      0.121047
      1.23010      1.41405     14.65077         0.025913      0.094407      0.001715
      4.84791      5.35061     15.31381         0.115816     -0.145346      0.122760
      8.40597      2.26242     15.52370        -0.039509     -0.048122      0.106244
      1.31651      8.63988     15.47604         0.100308     -0.223298      0.160929
      4.80363      9.13479      8.63160        -0.124742     -0.054274      0.199942
      8.70863      5.82503      8.76398         0.151069     -0.165056      0.261939
      8.50265      2.31810     11.91031        -0.261365     -0.226429      0.693144
      1.31166      8.74721     11.94311         0.261365      0.226429     -0.693144
      1.10568      5.24028     15.08944        -0.151069      0.165056     -0.261939
      5.01068      1.93052     15.22182         0.124742      0.054274     -0.199942
 -----------------------------------------------------------------------------------
    total drift:                               -0.000274      0.000013      0.000014
```

The slab's point 2, which is its lowest:

```
       N       E                     dE             d eps       ncg     rms          rms(c)
DAV:   1    -0.902381424733E+03   -0.90238E+03   -0.34153E+02  4830   0.563E+01    0.538E+00
DAV:   2    -0.906422369684E+03   -0.40409E+01   -0.40860E+01  5775   0.220E+01    0.387E+00
DAV:   3    -0.906568775074E+03   -0.14641E+00   -0.17250E+00  6285   0.561E+00    0.325E+00
DAV:   4    -0.906549223323E+03    0.19552E-01   -0.19625E-01  6240   0.202E+00    0.153E+00
DAV:   5    -0.906559172986E+03   -0.99497E-02   -0.83656E-02  6060   0.101E+00    0.424E-01
DAV:   6    -0.906560052427E+03   -0.87944E-03   -0.19134E-02  6135   0.642E-01    0.275E-01
DAV:   7    -0.906561050103E+03   -0.99768E-03   -0.41992E-03  6255   0.303E-01    0.137E-01
DAV:   8    -0.906561157244E+03   -0.10714E-03   -0.77279E-04  5850   0.159E-01    0.990E-02
DAV:   9    -0.906561580231E+03   -0.42299E-03   -0.61317E-04  5445   0.131E-01    0.371E-02
DAV:  10    -0.906561591447E+03   -0.11216E-04   -0.15898E-04  4515   0.647E-02
   1 F= -.90656159E+03 E0= -.90656159E+03  d E =-.320979E-42

  FREE ENERGIE OF THE ION-ELECTRON SYSTEM (eV)
  ---------------------------------------------------
  free  energy   TOTEN  =      -906.56159145 eV

  energy  without entropy=     -906.56159145  energy(sigma->0) =     -906.56159145

 POSITION                                       TOTAL-FORCE (eV/Angst)
 -----------------------------------------------------------------------------------
      3.33961      6.00390      7.79668         0.005656      0.005282      0.005796
      6.83110      2.57228      7.75934        -0.003433      0.014008      0.002487
     -0.25780      9.10206      7.68514         0.015445     -0.005711      0.002008
      5.64455      7.20400      8.00049        -0.007052     -0.084721     -0.013114
      2.52465      9.57825      7.38051        -0.008640      0.002971      0.002098
      9.07771      3.92983      7.81823        -0.014547     -0.066794     -0.006217
      4.68456      3.94539      8.34845        -0.002636      0.002428      0.002448
      1.03209      7.02485      8.42369         0.028822      0.016073      0.001085
      8.14026      0.51772      8.40199         0.026456      0.016761      0.034231
      6.65222      5.05636      9.07296        -0.037936     -0.031631      0.016406
      2.92163      8.19166      9.35983        -0.030419     -0.018745      0.020973
      0.39014      1.81051      8.99272         0.004663     -0.008394      0.014355
      5.40644      1.53899      9.63640        -0.011392      0.041016      0.029601
      1.70999      4.83710      9.64706        -0.014897      0.008054      0.006187
      7.99627      7.94844      9.65756         0.005564      0.018916      0.028124
      4.21126      6.03411     10.08805        -0.004843     -0.001188      0.016702
      7.80702      2.88622      9.94347         0.002586     -0.000794      0.010420
      0.66607      9.38787      9.86933         0.014721      0.002581      0.003496
      5.60622      8.63541     10.81070         0.052983      0.098989     -0.665044
     -0.44192      5.41073     10.86303         0.093524     -0.047177      0.241409
      3.16576      2.17724     10.89086        -0.128567      0.161373      0.035669
      9.15230      0.33179     11.00571         0.185476     -0.017648     -0.661706
      5.57706      3.50386     11.00637        -0.079304      0.110026     -0.549844
      1.91006      6.78270     11.02333        -0.826255     -0.771357      0.893579
      7.00142      6.50183     11.63253         0.134743      0.130487      0.142758
      4.51592      0.09800     11.66169         0.092726      0.217026      0.276302
      0.85462      3.27813     11.67878        -0.134240      0.154350     -0.168735
     -0.71025      7.78717     12.17464         0.134240     -0.154350      0.168735
      6.45299      1.36655     12.19173        -0.092726     -0.217026     -0.276302
      2.81288      4.56348     12.22089        -0.134743     -0.130487     -0.142758
      7.90424      4.28261     12.83009         0.826255      0.771357     -0.893579
      4.23725      7.56145     12.84705         0.079304     -0.110026      0.549844
      1.81661      1.13276     12.84771        -0.185476      0.017648      0.661706
      6.64855      8.88807     12.96256         0.128567     -0.161373     -0.035669
      0.58628      5.65457     12.99040        -0.093524      0.047177     -0.241409
      4.20809      2.42990     13.04272        -0.052983     -0.098989      0.665044
      9.14823      1.67744     13.98410        -0.014721     -0.002581     -0.003496
      2.00728      8.17908     13.90996        -0.002586      0.000794     -0.010420
      5.60304      5.03119     13.76537         0.004843      0.001188     -0.016702
      1.81803      3.11686     14.19586        -0.005564     -0.018916     -0.028124
      8.10432      6.22821     14.20637         0.014897     -0.008054     -0.006187
      4.40787      9.52632     14.21702         0.011392     -0.041016     -0.029601
     -0.24577      9.25480     14.86070        -0.004663      0.008394     -0.014355
      6.89267      2.87365     14.49359         0.030419      0.018745     -0.020973
      3.16208      6.00895     14.78046         0.037936      0.031631     -0.016406
      2.82865      0.94683     15.45144        -0.026456     -0.016761     -0.034231
      8.78222      4.04046     15.42974        -0.028822     -0.016073     -0.001085
      5.12975      7.11992     15.50497         0.002636     -0.002428     -0.002448
      0.73659      7.13548     16.03520         0.014547      0.066794      0.006217
      7.28965      1.48706     16.47291         0.008640     -0.002971     -0.002098
      4.16976      3.86131     15.85293         0.007052      0.084721      0.013114
      0.40217      1.96325     16.16829        -0.015445      0.005711     -0.002008
      2.98320      8.49303     16.09408         0.003433     -0.014008     -0.002487
      6.47470      5.06141     16.05675        -0.005656     -0.005282     -0.005796
      1.41581      8.79669      8.32944        -0.009868     -0.000205     -0.012492
      8.51141      2.43051      8.38960         0.060978      0.007740     -0.027283
      4.98012      5.72423      8.55532         0.043171      0.026956     -0.022411
      0.06420      0.03322      9.19933        -0.027850      0.014547     -0.024361
      2.58789      6.39973      9.35436        -0.013492      0.028144     -0.014190
      6.04172      3.26430      9.26565        -0.013558      0.017497     -0.018775
      4.86488      1.90584     11.38226         0.191620     -0.047928      0.021676
      1.31133      5.05764     11.38226         0.685539      0.043987     -0.077643
      7.31846      8.25132     11.43026         0.057950      0.233487     -0.646188
      2.49585      2.81398     12.42316        -0.057950     -0.233487      0.646188
      4.94942      9.15947     12.47116        -0.191620      0.047928     -0.021676
      8.50298      6.00767     12.47116        -0.685539     -0.043987      0.077643
      7.22641      4.66558     14.49906         0.013492     -0.028144      0.014190
      3.77259      7.80101     14.58777         0.013558     -0.017497      0.018775
      1.23477      1.43133     14.65409         0.027850     -0.014547      0.024361
      4.83418      5.34108     15.29811        -0.043171     -0.026956      0.022411
      8.39850      2.26862     15.52399         0.009868      0.000205      0.012492
      1.30290      8.63480     15.46383        -0.060978     -0.007740      0.027283
      4.78777      9.14355      8.66839         0.027589     -0.001223     -0.047752
      8.75472      5.81193      8.79989         0.008632      0.035747     -0.072373
      8.50265      2.31810     11.91031        -0.192219     -0.285950      0.846935
      1.31166      8.74721     11.94311         0.192219      0.285950     -0.846935
      1.05959      5.25338     15.05354        -0.008632     -0.035747      0.072373
      5.02654      1.92176     15.18503        -0.027589      0.001223      0.047752
 -----------------------------------------------------------------------------------
    total drift:                               -0.000146     -0.000043      0.000501
```

For each point the relaxation's driver returned the following. Its force is the largest on a free atom, after the crystal's are taken off.

| Point | Energy (eV) | Work added back (eV) | Largest force (eV/Å) | Surface energy (J/m²) | Expected further fall (J/m²) | Electronic cycles |
| --- | --- | --- | --- | --- | --- | --- |
| 1 | −906.4776 | −0.0037 | 0.346 | 1.0428 | 0.0082 | 12 |
| 2 | −906.5616 | −0.0035 | 0.088 | 1.0356 | 0.0003 | 10 |

At the lowest point, γ = (E_slab + W − N e_crystal)/2A = (−906.5616 + (−0.0035) − 78 × (−11.77650))/(2 × 92.84) = 0.06464 eV/Å², or 1.036 J/m². PET-MAD gave 0.990. The largest force on a held atom is 1.44 eV/Å. The relaxation ends here, since a further step is expected to gain under 0.004 J/m².

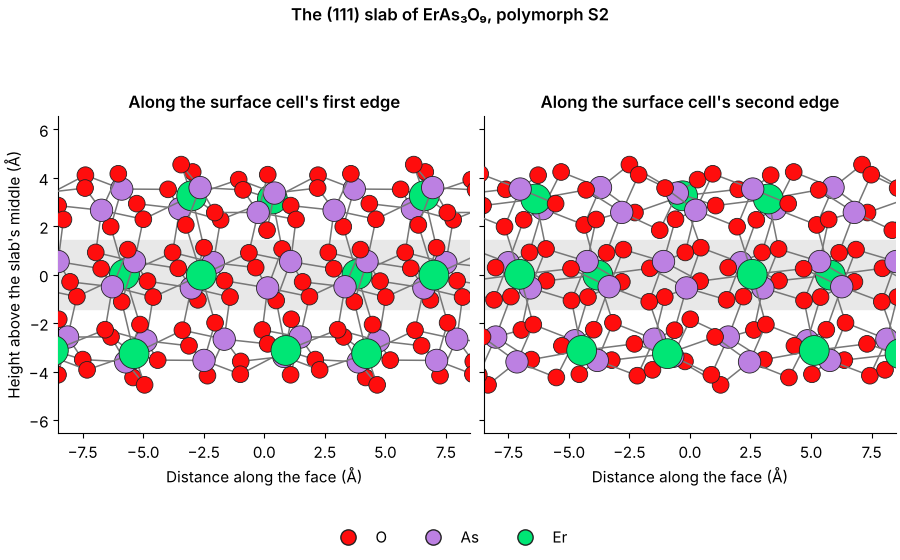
The (111) slab at its lowest point in DFT, seen edge on from two directions, with vacuum above and below. The grey band spans the atoms that were held where the crystal has them.

To test the thickness, the same cut is relaxed in PET-MAD with more repeats and a deeper skin of free atoms, in the cut's own symmetry. It returned:

| Atoms | Thickness (Å) | Energy (eV) | Crystal's energy per atom (eV) | γ (J/m²) |
| --- | --- | --- | --- | --- |
| 78 | 8.57 | −542.1860 | −7.098254 | 0.9904 |
| 104 | 11.74 | −726.7608 | −7.098254 | 0.9887 |

Once relaxed it has O outermost. The atom that moved most is O 5, by 1.05 Å. The atoms are numbered in the order of VASP's output. In the table x and y lie in the face and z is the height above the slab's middle, all in Å. The move is from the atom's place in the crystal, and a positive outward move is away from the middle. Neighbours are counted out to the bonds' cutoffs.

| Atom | x | y | z | Move | Outward | Neighbours in the crystal, as cut and relaxed |
| --- | --- | --- | --- | --- | --- | --- |
| O 1 | 3.340 | 6.004 | −4.130 | 0.279 | −0.157 | 3, 2, 2 |
| O 2 | 6.831 | 2.572 | −4.167 | 0.114 | −0.067 | 3, 2, 2 |
| O 3 | −0.258 | 9.102 | −4.242 | 0.209 | +0.035 | 2, 2, 2 |
| O 4 | 5.645 | 7.204 | −3.926 | 0.197 | −0.165 | 3, 2, 2 |
| O 5 | 3.679 | −0.023 | −4.546 | 1.046 | +0.455 | 2, 1, 2 |
| O 6 | 9.078 | 3.930 | −4.108 | 0.105 | +0.034 | 3, 2, 2 |
| O 7 | 4.685 | 3.945 | −3.578 | 0.275 | +0.113 | 2, 2, 2 |
| O 8 | 1.032 | 7.025 | −3.503 | 0.169 | +0.067 | 3, 3, 3 |
| O 9 | 8.140 | 0.518 | −3.525 | 0.127 | +0.106 | 3, 3, 3 |
| O 10 | 6.652 | 5.056 | −2.854 | 0.165 | −0.069 | 3, 3, 3 |
| O 11 | 2.922 | 8.192 | −2.567 | 0.348 | −0.339 | 3, 3, 3 |
| O 12 | 0.390 | 1.811 | −2.934 | 0.067 | +0.057 | 2, 2, 2 |
| O 13 | 5.406 | 1.539 | −2.290 | 0.055 | +0.023 | 3, 3, 3 |
| O 14 | 1.710 | 4.837 | −2.280 | 0.090 | +0.029 | 2, 2, 2 |
| O 15 | 7.996 | 7.948 | −2.269 | 0.121 | +0.019 | 3, 3, 3 |
| O 16 | 4.211 | 6.034 | −1.839 | 0.309 | −0.296 | 2, 2, 2 |
| O 17 | 7.807 | 2.886 | −1.983 | 0.124 | −0.124 | 3, 3, 3 |
| O 18 | 0.666 | 9.388 | −2.057 | 0.140 | +0.003 | 3, 3, 3 |
| O 19 | 5.606 | 8.635 | −1.116 | held |  | 3, 3, 3 |
| O 20 | −0.442 | 5.411 | −1.064 | held |  | 3, 3, 3 |
| O 21 | 3.166 | 2.177 | −1.036 | held |  | 2, 2, 2 |
| O 22 | 9.152 | 0.332 | −0.921 | held |  | 3, 3, 3 |
| O 23 | 5.577 | 3.504 | −0.920 | held |  | 2, 2, 2 |
| O 24 | 1.910 | 6.783 | −0.903 | held |  | 3, 3, 3 |
| O 25 | 7.001 | 6.502 | −0.294 | held |  | 2, 2, 2 |
| O 26 | 4.516 | 0.098 | −0.265 | held |  | 3, 3, 3 |
| O 27 | 0.855 | 3.278 | −0.248 | held |  | 3, 3, 3 |
| O 28 | −0.710 | 7.787 | 0.248 | held |  | 3, 3, 3 |
| O 29 | 6.453 | 1.367 | 0.265 | held |  | 3, 3, 3 |
| O 30 | 2.813 | 4.563 | 0.294 | held |  | 2, 2, 2 |
| O 31 | 7.904 | 4.283 | 0.903 | held |  | 3, 3, 3 |
| O 32 | 4.237 | 7.561 | 0.920 | held |  | 2, 2, 2 |
| O 33 | 1.817 | 1.133 | 0.921 | held |  | 3, 3, 3 |
| O 34 | 6.649 | 8.888 | 1.036 | held |  | 2, 2, 2 |
| O 35 | 0.586 | 5.655 | 1.064 | held |  | 3, 3, 3 |
| O 36 | 4.208 | 2.430 | 1.116 | held |  | 3, 3, 3 |
| O 37 | 9.148 | 1.677 | 2.057 | 0.140 | +0.003 | 3, 3, 3 |
| O 38 | 2.007 | 8.179 | 1.983 | 0.124 | −0.124 | 3, 3, 3 |
| O 39 | 5.603 | 5.031 | 1.839 | 0.309 | −0.296 | 2, 2, 2 |
| O 40 | 1.818 | 3.117 | 2.269 | 0.121 | +0.019 | 3, 3, 3 |
| O 41 | 8.104 | 6.228 | 2.280 | 0.090 | +0.029 | 2, 2, 2 |
| O 42 | 4.408 | 9.526 | 2.290 | 0.055 | +0.023 | 3, 3, 3 |
| O 43 | −0.246 | 9.255 | 2.934 | 0.067 | +0.057 | 2, 2, 2 |
| O 44 | 6.893 | 2.874 | 2.567 | 0.348 | −0.339 | 3, 3, 3 |
| O 45 | 3.162 | 6.009 | 2.854 | 0.165 | −0.069 | 3, 3, 3 |
| O 46 | 2.829 | 0.947 | 3.525 | 0.127 | +0.106 | 3, 3, 3 |
| O 47 | 8.782 | 4.040 | 3.503 | 0.169 | +0.067 | 3, 3, 3 |
| O 48 | 5.130 | 7.120 | 3.578 | 0.275 | +0.113 | 2, 2, 2 |
| O 49 | 0.737 | 7.135 | 4.108 | 0.105 | +0.034 | 3, 2, 2 |
| O 50 | 7.290 | 1.487 | 4.546 | 1.046 | +0.455 | 2, 1, 2 |
| O 51 | 4.170 | 3.861 | 3.926 | 0.197 | −0.165 | 3, 2, 2 |
| O 52 | 0.402 | 1.963 | 4.242 | 0.209 | +0.035 | 2, 2, 2 |
| O 53 | 2.983 | 8.493 | 4.167 | 0.114 | −0.067 | 3, 2, 2 |
| O 54 | 6.475 | 5.061 | 4.130 | 0.279 | −0.157 | 3, 2, 2 |
| As 55 | 1.416 | 8.797 | −3.597 | 0.206 | −0.118 | 6, 5, 5 |
| As 56 | 8.511 | 2.431 | −3.537 | 0.227 | −0.178 | 6, 5, 5 |
| As 57 | 4.980 | 5.724 | −3.371 | 0.397 | −0.296 | 6, 5, 5 |
| As 58 | 0.064 | 0.033 | −2.727 | 0.059 | +0.053 | 6, 6, 6 |
| As 59 | 2.588 | 6.400 | −2.572 | 0.107 | −0.054 | 6, 6, 6 |
| As 60 | 6.042 | 3.264 | −2.661 | 0.042 | +0.035 | 6, 6, 6 |
| As 61 | 4.865 | 1.906 | −0.544 | held |  | 6, 6, 6 |
| As 62 | 1.311 | 5.058 | −0.544 | held |  | 6, 6, 6 |
| As 63 | 7.318 | 8.251 | −0.496 | held |  | 6, 6, 6 |
| As 64 | 2.496 | 2.814 | 0.496 | held |  | 6, 6, 6 |
| As 65 | 4.949 | 9.159 | 0.544 | held |  | 6, 6, 6 |
| As 66 | 8.503 | 6.008 | 0.544 | held |  | 6, 6, 6 |
| As 67 | 7.226 | 4.666 | 2.572 | 0.107 | −0.054 | 6, 6, 6 |
| As 68 | 3.773 | 7.801 | 2.661 | 0.042 | +0.035 | 6, 6, 6 |
| As 69 | 1.235 | 1.431 | 2.727 | 0.059 | +0.053 | 6, 6, 6 |
| As 70 | 4.834 | 5.341 | 3.371 | 0.397 | −0.296 | 6, 5, 5 |
| As 71 | 8.399 | 2.269 | 3.597 | 0.206 | −0.118 | 6, 5, 5 |
| As 72 | 1.303 | 8.635 | 3.537 | 0.227 | −0.178 | 6, 5, 5 |
| Er 73 | 4.788 | 9.144 | −3.258 | 0.129 | +0.071 | 6, 5, 6 |
| Er 74 | 8.755 | 5.812 | −3.127 | 0.284 | −0.027 | 6, 5, 5 |
| Er 75 | 8.503 | 2.318 | −0.016 | held |  | 6, 6, 6 |
| Er 76 | 1.312 | 8.747 | 0.016 | held |  | 6, 6, 6 |
| Er 77 | 1.060 | 5.253 | 3.127 | 0.284 | −0.027 | 6, 5, 5 |
| Er 78 | 5.027 | 1.922 | 3.258 | 0.129 | +0.071 | 6, 5, 6 |

These are the cut slab's bonds that have an atom within 2 Å of the outermost ones, with the same pairs of atoms after relaxing.

| Bond | Count | Mean and range as cut (Å) | Relaxed (Å) |
| --- | --- | --- | --- |
| As–O | 66 | 1.838 (1.79 to 1.86) | 1.826 (1.66 to 1.95) |
| Er–O | 20 | 2.264 (2.25 to 2.28) | 2.278 (2.15 to 2.42) |

No surface stress is taken from this slab, since a held atom is under more than 0.5 eV/Å or has lost a neighbour.

By Tersoff and Hamann's rule, an STM's current follows the density of the states between the Fermi level and the bias, at the tip. The tip is set to follow the density that those states have on average 2.5 Å above the outermost atom, or 8 times their largest near 5 Å if that is more. From VASP's partial densities the program returned:

| States | Window on the slab's zero (eV) | Levels in it | Density followed (e/Å³) | Lowest and highest tip (Å) | Corrugation (Å) |
| --- | --- | --- | --- | --- | --- |
| filled | −4.18 to −3.67 | 32 | 7.40e−05 | −1.77 and 2.70 | at least 4.47 |
| empty | −0.42 to 0.09 | 8 | 2.55e−05 | 0.69 and 3.35 | 2.66 |

The tip is kept between −2.0 and 5 Å. An image that rests on few levels depends on the k-mesh. A crystal with a gap would have to be doped, or be a thin film on a conductor, to be imaged.

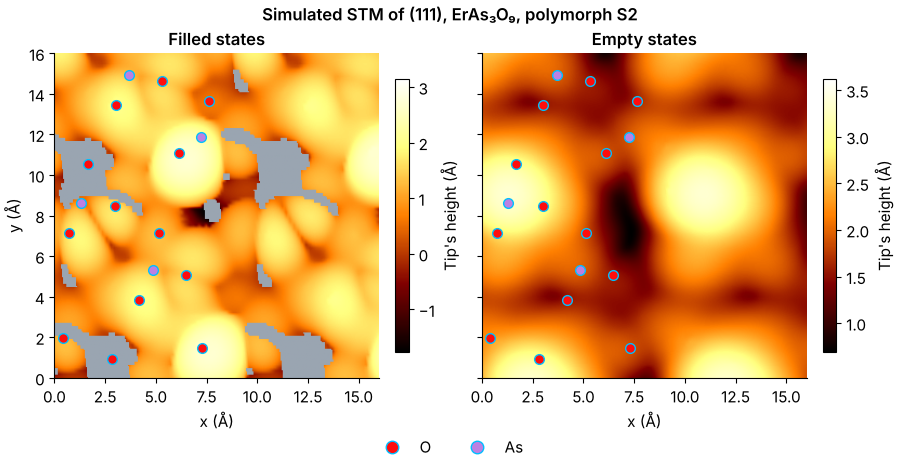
The (111) slab's upper side in a simulated constant-current STM, from its filled and empty states within 0.5 eV of the gap. Heights are from the outermost atom, and the atoms within 1.2 Å of that are marked in the left half. In the grey areas the tip came within 1.5 Å of an atom, or within 0.15 Å of its lowest allowed height, before it reached that current, and gaps of under about 1 Å between such areas are grey too.

#### The (100) face

The slab has 52 atoms in 2 repeats of the crystal, and as cut is 13.9 Å thick between its outermost atoms, with 15.3 Å of vacuum. Its surface cell is 4.871 by 8.354 Å at 90.0°, with an area of 40.69 Å², and its k-mesh is 3×2×1. The cut breaks 4 As–O bonds and 2 Er–O bonds in each surface cell. For speed the projectors are applied in real space, here and in the crystal's run. A symmetry turns one side into the other, so the slab has no dipole. The 18 atoms nearest the middle are held.

The crystal itself is calculated first, in a cell with the same surface vectors and a 3×2×2 mesh, so that errors of the mesh cancel. VASP printed:

```
  FREE ENERGIE OF THE ION-ELECTRON SYSTEM (eV)
  ---------------------------------------------------
  free  energy   TOTEN  =      -306.18448953 eV

  energy  without entropy=     -306.18448953  energy(sigma->0) =     -306.18448953

 POSITION                                       TOTAL-FORCE (eV/Angst)
 -----------------------------------------------------------------------------------
      1.41486      6.79121      1.17933         0.004940      0.000834      0.000482
      1.41486      8.35355      3.88539         0.004940      0.000000     -0.000963
      1.41486      1.56235      1.17933         0.004940     -0.000834      0.000482
      3.45708      5.77666      5.41651        -0.003418     -0.000837     -0.000483
      3.45708      4.17677      2.64543        -0.003418     -0.000000      0.000966
      3.45708     10.93044      5.41651        -0.003418      0.000837     -0.000483
      3.48312      9.87017      2.95698        -0.004293      0.002286      0.001320
      3.48312      8.35355      0.33011        -0.004293      0.000000     -0.002639
      3.48312      6.83693      2.95698        -0.004293     -0.002286      0.001320
      1.41385      2.57689      3.56912         0.003418      0.000837      0.000483
      1.41385      4.17677      6.34020         0.003418      0.000000     -0.000966
      1.41385      5.77666      3.56912         0.003418     -0.000837      0.000483
      1.38780      4.17677      1.42113         0.004293     -0.000000      0.002639
      1.38780      9.87016      6.02865         0.004293      0.002286     -0.001320
      1.38780      6.83692      6.02865         0.004293     -0.002286     -0.001320
      3.45606      5.73911      0.57191        -0.004940     -0.000834     -0.000482
      3.45606      8.35354      5.10023        -0.004940     -0.000000      0.000963
      3.45606      2.61443      0.57191        -0.004940      0.000834     -0.000482
      2.43546      5.54795      2.11786         0.000000     -0.000256      0.000443
      2.43546      9.78796      4.49281         0.000000      0.000511      0.000000
      2.43546      5.54795      6.86777         0.000000     -0.000256     -0.000443
      2.43546      2.80559      2.11786        -0.000000      0.000256      0.000443
      2.43546     11.15914      6.86777         0.000000      0.000256     -0.000443
      2.43546      6.91914      4.49281         0.000000     -0.000511      0.000000
      0.02519      8.35355      2.08135         0.000638      0.000000     -0.000000
      4.84574      8.35354      6.90427        -0.000638      0.000000      0.000000
 -----------------------------------------------------------------------------------
    total drift:                               -0.004988      0.109293      0.050623
```

Its 26 atoms have −306.1845 eV, or −11.77633 eV each, and its largest force is 0.005 eV/Å. Those leftover forces are taken off the slab's, and the work that they do is added back to its energy, so that only the face moves the atoms.

The slab's point 1:

```
       N       E                     dE             d eps       ncg     rms          rms(c)
DAV:   1    -0.605912290370E+03   -0.60591E+03   -0.10273E+01  3660   0.173E+01    0.370E+00
DAV:   2    -0.605958455088E+03   -0.46165E-01   -0.87985E-01  3870   0.342E+00    0.289E+00
DAV:   3    -0.605928467160E+03    0.29988E-01   -0.17387E-01  4200   0.200E+00    0.120E+00
DAV:   4    -0.605933298028E+03   -0.48309E-02   -0.39818E-02  3915   0.759E-01    0.745E-01
DAV:   5    -0.605925205358E+03    0.80927E-02   -0.28309E-02  3900   0.103E+00    0.891E-02
DAV:   6    -0.605925878088E+03   -0.67273E-03   -0.75766E-03  3480   0.361E-01    0.916E-02
DAV:   7    -0.605925841504E+03    0.36584E-04   -0.63140E-04  4245   0.168E-01    0.501E-02
DAV:   8    -0.605925837081E+03    0.44228E-05   -0.13480E-04  3450   0.851E-02
   1 F= -.60592584E+03 E0= -.60592584E+03  d E =-.774904E-37

  FREE ENERGIE OF THE ION-ELECTRON SYSTEM (eV)
  ---------------------------------------------------
  free  energy   TOTEN  =      -605.92583708 eV

  energy  without entropy=     -605.92583708  energy(sigma->0) =     -605.92583708

 POSITION                                       TOTAL-FORCE (eV/Angst)
 -----------------------------------------------------------------------------------
      1.08315      1.56601      7.67354        -0.012365      0.059334      0.061682
      1.08315      6.78754      7.67354        -0.012365     -0.059334      0.061682
      0.61535      4.17677      8.09505         0.034791      0.000000      0.096964
      2.92502      4.17677      8.55529         0.212737     -0.000000     -0.053236
      3.19787      1.60482      9.30055         0.109387     -0.028193      0.056160
      3.19787      6.74872      9.30055         0.109387      0.028193      0.056160
      1.16754      2.61078     10.22915         0.002657     -0.002425      0.073158
      1.16754      5.74277     10.22915         0.002657      0.002425      0.073158
      1.31340      8.35355     10.39117        -0.134731     -0.000000     -0.102874
      3.45710      8.35355     11.43727        -0.015490     -0.000000     -0.037216
      3.43069      5.77268     11.84914         0.012743     -0.008280     -0.039158
      3.43069      2.58087     11.84914         0.012743      0.008280     -0.039158
      1.38780      1.51662     12.48932         0.004113     -0.233874      0.517659
      1.38780      6.83693     12.48932         0.004113      0.233874      0.517659
      1.41385      4.17677     12.80087         0.001833      0.000000      0.147350
      3.48312      4.17677     14.02516         0.107398      0.000000      0.013123
      3.45606      1.56234     14.26696         0.039058      0.007336     -0.137357
      3.45606      6.79120     14.26696         0.039058     -0.007336     -0.137357
      1.41486      2.61443     14.87438        -0.039058     -0.007336      0.137357
      1.41486      5.73912     14.87438        -0.039058      0.007336      0.137357
      1.38780      8.35355     15.11618        -0.107398     -0.000000     -0.013123
      3.45708      8.35355     16.34048        -0.001833     -0.000000     -0.147350
      3.48312      5.69339     16.65203        -0.004113     -0.233874     -0.517659
      3.48312      2.66015     16.65203        -0.004113      0.233874     -0.517659
      1.44024      6.75764     17.29221        -0.012743      0.008280      0.039158
      1.44024      1.59591     17.29221        -0.012743     -0.008280      0.039158
      1.41382      4.17677     17.70407         0.015490     -0.000000      0.037216
      3.55753      4.17677     18.75017         0.134731     -0.000000      0.102874
      3.70339      1.56600     18.91219        -0.002657      0.002425     -0.073158
      3.70339      6.78755     18.91219        -0.002657     -0.002425     -0.073158
      1.67305      5.78160     19.84079        -0.109387     -0.028193     -0.056160
      1.67305      2.57195     19.84079        -0.109387      0.028193     -0.056160
      1.94591      8.35355     20.58606        -0.212737      0.000000      0.053236
      4.25557      8.35355     21.04629        -0.034791     -0.000000     -0.096964
      3.78777      5.74278     21.46780         0.012365      0.059334     -0.061682
      3.78777      2.61076     21.46780         0.012365     -0.059334     -0.061682
      1.69925      5.51445      8.59267        -0.213232      0.135858     -0.088417
      1.69925      2.83910      8.59267        -0.213232     -0.135858     -0.088417
      2.38641      1.45694     10.91613         0.034923      0.093336     -0.111279
      2.38641      6.89661     10.91613         0.034923     -0.093336     -0.111279
      2.43546      5.54795     13.32843        -0.099720      0.204756     -0.339086
      2.43546      2.80559     13.32843        -0.099720     -0.204756     -0.339086
      2.43546      1.37118     15.81291         0.099720      0.204756      0.339086
      2.43546      6.98237     15.81291         0.099720     -0.204756      0.339086
      2.48451      5.63371     18.22521        -0.034923      0.093336      0.111279
      2.48451      2.71984     18.22521        -0.034923     -0.093336      0.111279
      3.17168      1.33768     20.54867         0.213232      0.135858      0.088417
      3.17168      7.01587     20.54867         0.213232     -0.135858      0.088417
      4.76352      8.35355      8.71570         0.207832      0.000000      0.238162
      4.84574      8.35355     13.36494        -0.005291      0.000000     -0.360178
      0.02519      4.17677     15.77640         0.005291     -0.000000      0.360178
      0.10741      4.17677     20.42564        -0.207832      0.000000     -0.238162
 -----------------------------------------------------------------------------------
    total drift:                               -0.001483      0.015919     -0.004034
```

The slab's point 2, which is its lowest:

```
       N       E                     dE             d eps       ncg     rms          rms(c)
DAV:   1    -0.598565240497E+03   -0.59857E+03   -0.49573E+02  2910   0.779E+01    0.840E+00
DAV:   2    -0.605835170779E+03   -0.72699E+01   -0.72883E+01  3855   0.385E+01    0.329E+00
DAV:   3    -0.605978801830E+03   -0.14363E+00   -0.19251E+00  4140   0.639E+00    0.278E+00
DAV:   4    -0.605955675916E+03    0.23126E-01   -0.14267E-01  4215   0.207E+00    0.148E+00
DAV:   5    -0.605968131054E+03   -0.12455E-01   -0.90760E-02  4140   0.116E+00    0.639E-01
DAV:   6    -0.605967620828E+03    0.51023E-03   -0.33779E-02  3315   0.129E+00    0.250E-01
DAV:   7    -0.605969279060E+03   -0.16582E-02   -0.92471E-03  4020   0.362E-01    0.209E-01
DAV:   8    -0.605969762642E+03   -0.48358E-03   -0.90923E-04  3600   0.213E-01    0.156E-01
DAV:   9    -0.605970455281E+03   -0.69264E-03   -0.11568E-03  3450   0.219E-01    0.293E-02
DAV:  10    -0.605970516974E+03   -0.61692E-04   -0.35785E-04  3990   0.794E-02    0.241E-02
DAV:  11    -0.605970633233E+03   -0.11626E-03   -0.30215E-05  2250   0.309E-02    0.181E-02
DAV:  12    -0.605970767159E+03   -0.13393E-03   -0.38758E-05  2385   0.264E-02    0.872E-03
DAV:  13    -0.605970846436E+03   -0.79277E-04   -0.11849E-05  2025   0.207E-02    0.465E-03
DAV:  14    -0.605970882052E+03   -0.35615E-04   -0.10026E-05  1905   0.209E-02    0.425E-03
DAV:  15    -0.605970876476E+03    0.55756E-05   -0.60862E-06  1890   0.195E-02
   1 F= -.60597088E+03 E0= -.60597088E+03  d E =-.859175E-18

  FREE ENERGIE OF THE ION-ELECTRON SYSTEM (eV)
  ---------------------------------------------------
  free  energy   TOTEN  =      -605.97087648 eV

  energy  without entropy=     -605.97087648  energy(sigma->0) =     -605.97087648

 POSITION                                       TOTAL-FORCE (eV/Angst)
 -----------------------------------------------------------------------------------
      1.03372      1.56799      7.68937         0.020289      0.026409     -0.018632
      1.03372      6.78556      7.68937         0.020289     -0.026409     -0.018632
      0.52682      4.17677      8.16862         0.003784     -0.000000     -0.018364
      2.86764      4.17677      8.48330        -0.029289     -0.000000     -0.028629
      3.19976      1.60562      9.30980        -0.022826      0.015862      0.011333
      3.19976      6.74792      9.30980        -0.022826     -0.015862      0.011333
      1.16324      2.61297     10.24735        -0.004455     -0.002932      0.008535
      1.16324      5.74058     10.24735        -0.004455      0.002932      0.008535
      1.31634      8.35355     10.40125         0.033272     -0.000000      0.034111
      3.46678      8.35355     11.43295         0.011115     -0.000000     -0.006863
      3.43357      5.76733     11.84833        -0.010102     -0.001238      0.016217
      3.43357      2.58622     11.84833        -0.010102      0.001238      0.016217
      1.38780      1.51662     12.48932         0.113589     -0.208425      0.515104
      1.38780      6.83693     12.48932         0.113589      0.208425      0.515104
      1.41385      4.17677     12.80087         0.002763     -0.000000      0.153986
      3.48312      4.17677     14.02516         0.102375     -0.000000      0.017184
      3.45606      1.56234     14.26696         0.047605      0.004797     -0.156663
      3.45606      6.79120     14.26696         0.047605     -0.004797     -0.156663
      1.41486      2.61443     14.87438        -0.047605     -0.004797      0.156663
      1.41486      5.73912     14.87438        -0.047605      0.004797      0.156663
      1.38780      8.35355     15.11618        -0.102375     -0.000000     -0.017184
      3.45708      8.35355     16.34048        -0.002763     -0.000000     -0.153986
      3.48312      5.69339     16.65203        -0.113589     -0.208425     -0.515104
      3.48312      2.66015     16.65203        -0.113589      0.208425     -0.515104
      1.43735      6.76300     17.29301         0.010102      0.001238     -0.016217
      1.43735      1.59055     17.29301         0.010102     -0.001238     -0.016217
      1.40414      4.17677     17.70839        -0.011115     -0.000000      0.006863
      3.55458      4.17677     18.74009        -0.033272     -0.000000     -0.034111
      3.70768      1.56381     18.89399         0.004455      0.002932     -0.008535
      3.70768      6.78974     18.89399         0.004455     -0.002932     -0.008535
      1.67117      5.78240     19.83154         0.022826      0.015862     -0.011333
      1.67117      2.57115     19.83154         0.022826     -0.015862     -0.011333
      2.00329      8.35355     20.65804         0.029289     -0.000000      0.028629
      4.34411      8.35355     20.97272        -0.003784     -0.000000      0.018364
      3.83721      5.74476     21.45197        -0.020289      0.026409      0.018632
      3.83721      2.60879     21.45197        -0.020289     -0.026409      0.018632
      1.63389      5.50945      8.59535         0.013211     -0.005544      0.037519
      1.63389      2.84410      8.59535         0.013211      0.005544      0.037519
      2.39574      1.46266     10.91373        -0.002060     -0.004743     -0.023149
      2.39574      6.89088     10.91373        -0.002060      0.004743     -0.023149
      2.43546      5.54795     13.32843        -0.113378      0.218932     -0.334063
      2.43546      2.80559     13.32843        -0.113378     -0.218932     -0.334063
      2.43546      1.37118     15.81291         0.113378      0.218932      0.334063
      2.43546      6.98237     15.81291         0.113378     -0.218932      0.334063
      2.47518      5.63944     18.22761         0.002060     -0.004743      0.023149
      2.47518      2.71411     18.22761         0.002060      0.004743      0.023149
      3.23703      1.33268     20.54599        -0.013211     -0.005544     -0.037519
      3.23703      7.02087     20.54599        -0.013211      0.005544     -0.037519
      4.75310      8.35355      8.78329        -0.082977     -0.000000      0.030615
      4.84574      8.35355     13.36494         0.027025     -0.000000     -0.356873
      0.02519      4.17677     15.77640        -0.027025     -0.000000      0.356873
      0.11783      4.17677     20.35805         0.082977     -0.000000     -0.030615
 -----------------------------------------------------------------------------------
    total drift:                               -0.001491      0.015945     -0.004129
```

For each point the relaxation's driver returned the following. Its force is the largest on a free atom, after the crystal's are taken off.

| Point | Energy (eV) | Work added back (eV) | Largest force (eV/Å) | Surface energy (J/m²) | Expected further fall (J/m²) | Electronic cycles |
| --- | --- | --- | --- | --- | --- | --- |
| 1 | −605.9258 | −0.0051 | 0.316 | 1.2675 | 0.0086 | 8 |
| 2 | −605.9709 | −0.0052 | 0.089 | 1.2586 | 0.0006 | 15 |

At the lowest point, γ = (E_slab + W − N e_crystal)/2A = (−605.9709 + (−0.0052) − 52 × (−11.77633))/(2 × 40.69) = 0.07856 eV/Å², or 1.259 J/m². PET-MAD gave 1.214. The largest force on a held atom is 0.57 eV/Å. The relaxation ends here, since a further step is expected to gain under 0.004 J/m².

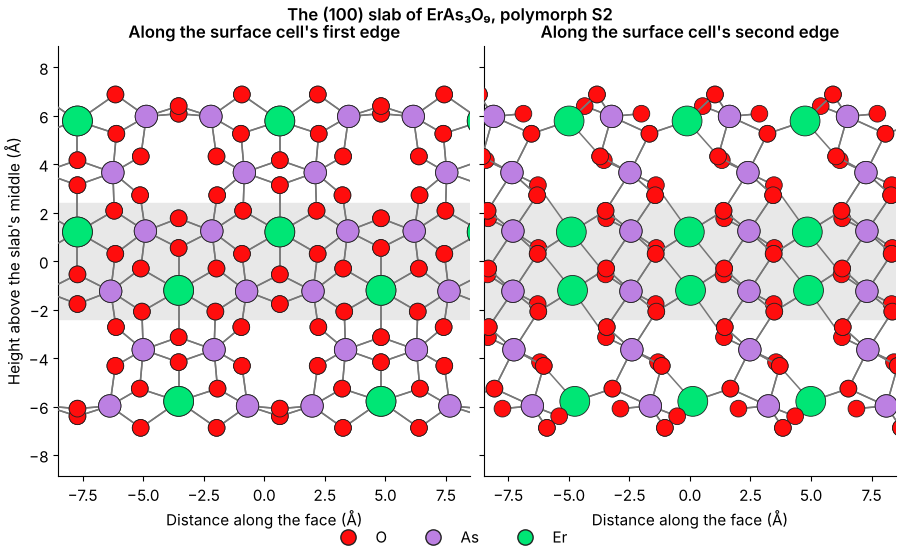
The (100) slab at its lowest point in DFT, seen edge on from two directions, with vacuum above and below. The grey band spans the atoms that were held where the crystal has them.

To test the thickness, the same cut is relaxed in PET-MAD with more repeats and a deeper skin of free atoms, in the cut's own symmetry. It returned:

| Atoms | Thickness (Å) | Energy (eV) | Crystal's energy per atom (eV) | γ (J/m²) |
| --- | --- | --- | --- | --- |
| 52 | 13.86 | −362.9478 | −7.098373 | 1.2143 |
| 78 | 21.10 | −547.5850 | −7.098373 | 1.1986 |
| 104 | 28.33 | −732.1541 | −7.098373 | 1.1964 |

To test the mesh, the first point is run again on 4×3×1, with the crystal on 4×3×3. The crystal's energy and then the slab's:

```
  FREE ENERGIE OF THE ION-ELECTRON SYSTEM (eV)
  ---------------------------------------------------
  free  energy   TOTEN  =      -306.19020325 eV

  energy  without entropy=     -306.19020325  energy(sigma->0) =     -306.19020325

  FREE ENERGIE OF THE ION-ELECTRON SYSTEM (eV)
  ---------------------------------------------------
  free  energy   TOTEN  =      -605.93264479 eV

  energy  without entropy=     -605.93264479  energy(sigma->0) =     -605.93264479
```

With −0.0043 eV of work added back, they give 1.2686 J/m² against 1.2675, a change of +0.0011.

Once relaxed it has O outermost. The atom that moved most is O 34, by 0.91 Å. The atoms are numbered in the order of VASP's output. In the table x and y lie in the face and z is the height above the slab's middle, all in Å. The move is from the atom's place in the crystal, and a positive outward move is away from the middle. Neighbours are counted out to the bonds' cutoffs.

| Atom | x | y | z | Move | Outward | Neighbours in the crystal, as cut and relaxed |
| --- | --- | --- | --- | --- | --- | --- |
| O 1 | 1.034 | 1.568 | −6.881 | 0.384 | −0.049 | 3, 2, 2 |
| O 2 | 1.034 | 6.786 | −6.881 | 0.384 | −0.049 | 3, 2, 2 |
| O 3 | 0.527 | 4.177 | −6.402 | 0.908 | −0.287 | 3, 2, 2 |
| O 4 | 2.868 | 4.177 | −6.087 | 0.857 | +0.623 | 2, 2, 2 |
| O 5 | 3.200 | 1.606 | −5.261 | 0.316 | +0.108 | 3, 3, 3 |
| O 6 | 3.200 | 6.748 | −5.261 | 0.316 | +0.108 | 3, 3, 3 |
| O 7 | 1.163 | 2.613 | −4.323 | 0.334 | −0.218 | 2, 2, 2 |
| O 8 | 1.163 | 5.741 | −4.323 | 0.334 | −0.218 | 2, 2, 2 |
| O 9 | 1.316 | 0.000 | −4.169 | 0.113 | −0.055 | 3, 3, 3 |
| O 10 | 3.467 | 0.000 | −3.138 | 0.128 | +0.128 | 3, 3, 3 |
| O 11 | 3.434 | 5.767 | −2.722 | 0.038 | +0.029 | 2, 2, 2 |
| O 12 | 3.434 | 2.586 | −2.722 | 0.038 | +0.029 | 2, 2, 2 |
| O 13 | 1.388 | 1.517 | −2.081 | held |  | 3, 3, 3 |
| O 14 | 1.388 | 6.837 | −2.081 | held |  | 3, 3, 3 |
| O 15 | 1.414 | 4.177 | −1.770 | held |  | 2, 2, 2 |
| O 16 | 3.483 | 4.177 | −0.546 | held |  | 3, 3, 3 |
| O 17 | 3.456 | 1.562 | −0.304 | held |  | 3, 3, 3 |
| O 18 | 3.456 | 6.791 | −0.304 | held |  | 3, 3, 3 |
| O 19 | 1.415 | 2.614 | 0.304 | held |  | 3, 3, 3 |
| O 20 | 1.415 | 5.739 | 0.304 | held |  | 3, 3, 3 |
| O 21 | 1.388 | 0.000 | 0.546 | held |  | 3, 3, 3 |
| O 22 | 3.457 | 0.000 | 1.770 | held |  | 2, 2, 2 |
| O 23 | 3.483 | 5.693 | 2.081 | held |  | 3, 3, 3 |
| O 24 | 3.483 | 2.660 | 2.081 | held |  | 3, 3, 3 |
| O 25 | 1.437 | 6.763 | 2.722 | 0.038 | +0.029 | 2, 2, 2 |
| O 26 | 1.437 | 1.591 | 2.722 | 0.038 | +0.029 | 2, 2, 2 |
| O 27 | 1.404 | 4.177 | 3.138 | 0.128 | +0.128 | 3, 3, 3 |
| O 28 | 3.555 | 4.177 | 4.169 | 0.113 | −0.055 | 3, 3, 3 |
| O 29 | 3.708 | 1.564 | 4.323 | 0.334 | −0.218 | 2, 2, 2 |
| O 30 | 3.708 | 6.790 | 4.323 | 0.334 | −0.218 | 2, 2, 2 |
| O 31 | 1.671 | 5.782 | 5.261 | 0.316 | +0.108 | 3, 3, 3 |
| O 32 | 1.671 | 2.571 | 5.261 | 0.316 | +0.108 | 3, 3, 3 |
| O 33 | 2.003 | 0.000 | 6.087 | 0.858 | +0.623 | 2, 2, 2 |
| O 34 | 4.344 | 0.000 | 6.402 | 0.908 | −0.287 | 3, 2, 2 |
| O 35 | 3.837 | 5.745 | 6.881 | 0.384 | −0.049 | 3, 2, 2 |
| O 36 | 3.837 | 2.609 | 6.881 | 0.384 | −0.049 | 3, 2, 2 |
| As 37 | 1.634 | 5.509 | −5.975 | 0.803 | −0.017 | 6, 5, 5 |
| As 38 | 1.634 | 2.844 | −5.975 | 0.803 | −0.017 | 6, 5, 5 |
| As 39 | 2.396 | 1.463 | −3.657 | 0.063 | +0.040 | 6, 6, 6 |
| As 40 | 2.396 | 6.891 | −3.657 | 0.063 | +0.040 | 6, 6, 6 |
| As 41 | 2.435 | 5.548 | −1.242 | held |  | 6, 6, 6 |
| As 42 | 2.435 | 2.806 | −1.242 | held |  | 6, 6, 6 |
| As 43 | 2.435 | 1.371 | 1.242 | held |  | 6, 6, 6 |
| As 44 | 2.435 | 6.982 | 1.242 | held |  | 6, 6, 6 |
| As 45 | 2.475 | 5.639 | 3.657 | 0.063 | +0.040 | 6, 6, 6 |
| As 46 | 2.475 | 2.714 | 3.657 | 0.063 | +0.040 | 6, 6, 6 |
| As 47 | 3.237 | 1.333 | 5.975 | 0.803 | −0.017 | 6, 5, 5 |
| As 48 | 3.237 | 7.021 | 5.975 | 0.803 | −0.017 | 6, 5, 5 |
| Er 49 | −0.118 | 0.000 | −5.787 | 0.280 | −0.241 | 6, 5, 5 |
| Er 50 | 4.846 | 0.000 | −1.206 | held |  | 6, 6, 6 |
| Er 51 | 0.025 | 4.177 | 1.206 | held |  | 6, 6, 6 |
| Er 52 | 4.989 | 4.177 | 5.787 | 0.280 | −0.241 | 6, 5, 5 |

These are the cut slab's bonds that have an atom within 2 Å of the outermost ones, with the same pairs of atoms after relaxing.

| Bond | Count | Mean and range as cut (Å) | Relaxed (Å) |
| --- | --- | --- | --- |
| As–O | 24 | 1.837 (1.79 to 1.86) | 1.822 (1.68 to 2.12) |
| Er–O | 10 | 2.266 (2.25 to 2.28) | 2.243 (2.16 to 2.30) |

No surface stress is taken from this slab, since a held atom is under more than 0.5 eV/Å or has lost a neighbour.

By Tersoff and Hamann's rule, an STM's current follows the density of the states between the Fermi level and the bias, at the tip. The tip is set to follow the density that those states have on average 2.5 Å above the outermost atom, or 8 times their largest near 5 Å if that is more. From VASP's partial densities the program returned:

| States | Window on the slab's zero (eV) | Levels in it | Density followed (e/Å³) | Lowest and highest tip (Å) | Corrugation (Å) |
| --- | --- | --- | --- | --- | --- |
| filled | −3.08 to −2.57 | 13 | 7.79e−06 | 0.19 and 2.74 | 2.55 |
| empty | 0.68 to 1.19 | 2 | 2.17e−05 | 2.12 and 2.80 | 0.68 |

The tip is kept between −2.0 and 5 Å. An image that rests on few levels depends on the k-mesh. A crystal with a gap would have to be doped, or be a thin film on a conductor, to be imaged.

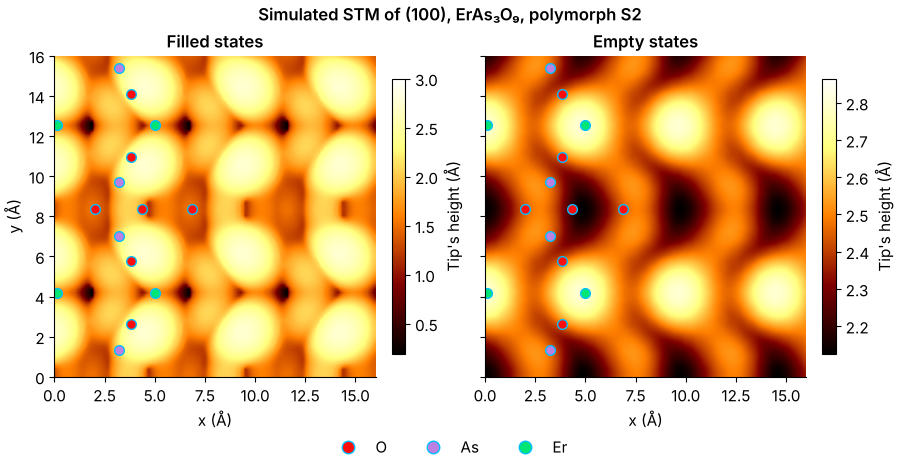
The (100) slab's upper side in a simulated constant-current STM, from its filled and empty states within 0.5 eV of the gap. Heights are from the outermost atom, and the atoms within 1.2 Å of that are marked in the left half.

### What the slabs give

| Face | DFT (J/m²) | PET-MAD (J/m²) | Ratio | 2γ in DFT (meV/Å²) |
| --- | --- | --- | --- | --- |
| (101) | 0.989 | 0.920 | 1.08 | 123.4 |
| (111) | 1.036 | 0.990 | 1.05 | 129.3 |
| (100) | 1.259 | 1.214 | 1.04 | 157.1 |

The errors of (101) in J/m² are 0.000 for further relaxation, 0.014 for the thickness and 0.001 for the mesh, which combine as √(0.000² + 0.014² + 0.001²) = 0.014. The errors of (111) in J/m² are 0.000 for further relaxation, 0.002 for the thickness and 0.001 for the mesh, which combine as √(0.000² + 0.002² + 0.001²) = 0.002 (rounded up to 0.01). The errors of (100) in J/m² are 0.001 for further relaxation, 0.018 for the thickness and 0.001 for the mesh, which combine as √(0.001² + 0.018² + 0.001²) = 0.018. The mesh's was found on (100), and is taken for every face. The error bars cover further relaxation, the thickness and the mesh. They don't cover the functional's own error.

The least work that parts the crystal along (101) is that of making two faces, 2γ = 1.978 J/m². A real crack takes more.

### Result

Of the 3 faces calculated in r²SCAN+rVV10, the lowest is (101) at 0.99 ± 0.01 J/m², with O outermost. Its cut breaks 4 Er–O bonds and 4 As–O bonds in each surface cell. Making two such faces takes 2γ = 1.98 J/m², or 123 meV/Å². Next come (111) at 1.04 ± 0.01 and (100) at 1.26 ± 0.02 J/m². PET-MAD gives 0.92, 0.99 and 1.21 for these. The error bars cover further relaxation, the thickness and the mesh. They don't cover the functional's own error. In PET-MAD the 11 faces run from 0.92 to 1.70 J/m².

By PET-MAD's energies the equilibrium crystal has the most area on (111) (46% of its area), (101) (27%) and (100) (9%), with a mean of 1.01 J/m².

### Limits

The faces are clean, in vacuum and at 0 K, and have the crystal's own composition. A rearrangement that one shake missed, a reconstruction in a larger cell, another termination or adsorbed molecules could lower them. The 4f shell of Er is frozen in the core, without spin. On the crystal as DFT relaxed it, the largest force was 0.23 eV/Å in PET-MAD and 0.77 in PET-OMat.

Further known sources of error: the slab's atoms that were held still.

## Band edges against the vacuum of ErAs₃O₉, polymorph S2

### Set-up

The slabs are cut from polymorph S2, as DFT relaxed it. The slabs are those of the surface energies, with the same indices.

A crystal's levels have no zero of their own, so a slab ties them to the vacuum. A thin slab's own levels are moved by its faces and by confinement, so the crystal's edges are carried into it instead, by the potential at the cores of the atoms in its middle. The ionisation energy runs from the valence top to the vacuum, and the electron affinity from the conduction bottom. Both depend on the face, through its dipole.

### The crystal

In r²SCAN+rVV10 on a 5×3×3 mesh, VASP printed the potential at each atom's core, and the levels at the k-points of the two edges:

```
 average (electrostatic) potential at core
       1-120.8195       2-120.8200       3-120.8200       4-120.2238       5-120.2236
       6-120.2236       7-120.6737       8-120.6735       9-120.6735      10-120.2238
      11-120.2236      12-120.2236      13-120.6735      14-120.6735      15-120.6737
      16-120.8195      17-120.8200      18-120.8200      19 -39.8391      20 -39.8396
      21 -39.8396      22 -39.8396      23 -39.8391      24 -39.8396      25 -37.8779
      26 -37.8779

 k-point     9 :       0.0000    0.3333    0.3333
  band No.  band energies     occupation 
    106       1.8217      2.00000
    107       1.8218      2.00000
    108       2.0387      2.00000
    109       6.9962      0.00000
    110       7.1736      0.00000
    111       7.1737      0.00000

 k-point     1 :       0.0000    0.0000    0.0000
  band No.  band energies     occupation 
    106       1.7781      2.00000
    107       1.8451      2.00000
    108       1.8453      2.00000
    109       6.1082      0.00000
    110       6.8796      0.00000
    111       6.8797      0.00000
```

The highest filled level is 2.039 eV and the lowest empty one 6.108, on the crystal's own zero. The band structure of this state, which has more k-points and is given with its DFT results, found its top 0.000 eV above the mesh's, so at 2.039 eV, and a gap of 4.069.

### The (101) face

The slab has 78 atoms in 3 repeats of the crystal, and as cut is 13.3 Å thick. No thicker one was run in DFT.

This is VASP's electrostatic energy of an electron, averaged over planes, on the slab's own zero. Each pair is a height above the slab's middle in Å and the energy in eV.

```
−13.77 4.294; −13.27 4.294; −12.77 4.295; −12.27 4.295; −11.77 4.295; −11.27 4.296; −10.77 4.297; −10.27 4.297; −9.77 4.298; −9.27 4.298; −8.77 4.299; −8.27 4.297; −7.77 4.288; −7.27 4.233; −6.77 3.885; −6.27 2.169; −5.77 −0.535; −5.27 −6.430; −4.77 −5.601; −4.27 −7.856; −3.77 −8.942; −3.27 −4.679; −2.77 −7.872; −2.27 −3.335; −1.77 −3.614; −1.27 −7.816; −0.77 −3.960; −0.27 −7.200; 0.23 −7.538; 0.73 −3.925; 1.23 −7.678; 1.73 −3.985; 2.23 −3.042; 2.73 −7.876; 3.23 −4.645; 3.73 −8.689; 4.23 −8.085; 4.73 −5.597; 5.23 −6.525; 5.73 −0.891; 6.23 2.064; 6.73 3.835; 7.23 4.225; 7.73 4.287; 8.23 4.297; 8.73 4.299; 9.23 4.298; 9.73 4.298; 10.23 4.297; 10.73 4.297; 11.23 4.296; 11.73 4.296; 12.23 4.295; 12.73 4.295; 13.23 4.294; 13.73 4.294
```

The vacuum level, read 1.5 Å from the cell's edge, is 4.295 eV. It changes by 0.000 eV over the next 0.7 Å inward.

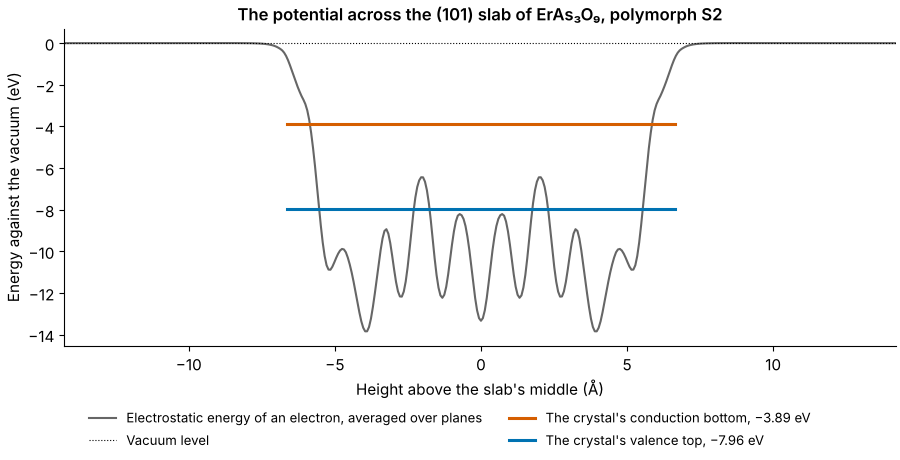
The potential across the (101) slab in r²SCAN+rVV10, with the crystal's band edges placed on it.

VASP printed the potential at each atom's core, and the levels at the k-points of the slab's highest filled one and its lowest empty one:

```
 average (electrostatic) potential at core
       1-125.6602       2-126.1244       3-126.1244       4-125.5985       5-125.5985
       6-125.9997       7-126.2853       8-126.2947       9-126.2947      10-126.3059
      11-126.3059      12-126.1412      13-126.1960      14-126.6836      15-126.6835
      16-126.0035      17-126.0035      18-126.8840      19-126.2787      20-125.9271
      21-125.9270      22-126.5273      23-126.5273      24-126.5090      25-126.0722
      26-126.3435      27-126.3437      28-126.3434      29-126.3433      30-126.0723
      31-126.5091      32-126.5272      33-126.5271      34-125.9272      35-125.9272
      36-126.2788      37-126.8840      38-126.0034      39-126.0033      40-126.6837
      41-126.6838      42-126.1958      43-126.1413      44-126.3060      45-126.3060
      46-126.2945      47-126.2945      48-126.2854      49-125.9996      50-125.5986
      51-125.5986      52-126.1244      53-126.1245      54-125.6605      55 -45.2898
      56 -45.2899      57 -45.4173      58 -45.4174      59 -45.5876      60 -45.5877
      61 -45.6592      62 -45.6592      63 -45.5265      64 -45.5266      65 -45.6594
      66 -45.6593      67 -45.5876      68 -45.5877      69 -45.4172      70 -45.4171
      71 -45.2900      72 -45.2900      73 -44.3540      74 -44.0865      75 -43.4150
      76 -43.4147      77 -44.0867      78 -44.3540

 k-point     3 :       0.0000    0.5000    0.0000
  band No.  band energies     occupation 
    322      -3.7426      2.00000
    323      -3.4808      2.00000
    324      -3.4760      2.00000
    325       0.8072      0.00000
    326       0.8309      0.00000
    327       1.1940      0.00000

 k-point     1 :       0.0000    0.0000    0.0000
  band No.  band energies     occupation 
    322      -3.6970      2.00000
    323      -3.5114      2.00000
    324      -3.5070      2.00000
    325       0.3197      0.00000
    326       0.5532      0.00000
    327       1.0128      0.00000
```

The potential at each atom's core, in eV, is compared with that at the same site of the crystal. The atoms marked as inner give the shift between the two zeros, and the others show how far the face's influence reaches.

| Atom | Height (Å) | In the slab | In the crystal | Shift | Inner |
| --- | --- | --- | --- | --- | --- |
| O 1 | −6.19 | −125.660 | −120.674 | −4.987 |  |
| O 2 | −5.41 | −126.124 | −120.224 | −5.901 |  |
| O 3 | −5.41 | −126.124 | −120.224 | −5.901 |  |
| O 6 | −5.24 | −126.000 | −120.820 | −5.180 |  |
| O 4 | −5.07 | −125.599 | −120.820 | −4.779 |  |
| O 5 | −5.07 | −125.599 | −120.820 | −4.779 |  |
| As 55 | −4.95 | −45.290 | −39.839 | −5.451 |  |
| As 56 | −4.95 | −45.290 | −39.840 | −5.450 |  |
| Er 73 | −4.67 | −44.354 | −37.878 | −6.476 |  |
| O 8 | −4.14 | −126.295 | −120.674 | −5.621 |  |
| O 9 | −4.14 | −126.295 | −120.674 | −5.621 |  |
| As 57 | −4.09 | −45.417 | −39.840 | −5.578 |  |
| As 58 | −4.09 | −45.417 | −39.840 | −5.578 |  |
| O 12 | −3.87 | −126.141 | −120.224 | −5.918 |  |
| O 10 | −3.83 | −126.306 | −120.674 | −5.632 |  |
| O 11 | −3.83 | −126.306 | −120.674 | −5.632 |  |
| O 7 | −3.75 | −126.285 | −120.224 | −6.062 |  |
| Er 74 | −3.39 | −44.087 | −37.878 | −6.209 |  |
| O 13 | −2.84 | −126.196 | −120.820 | −5.376 |  |
| O 16 | −2.77 | −126.004 | −120.224 | −5.780 |  |
| O 17 | −2.77 | −126.004 | −120.224 | −5.780 |  |
| As 59 | −2.73 | −45.588 | −39.840 | −5.748 |  |
| As 60 | −2.73 | −45.588 | −39.839 | −5.749 |  |
| O 14 | −2.65 | −126.684 | −120.820 | −5.864 |  |
| O 15 | −2.65 | −126.683 | −120.820 | −5.864 |  |
| O 18 | −2.59 | −126.884 | −120.674 | −6.210 |  |
| O 19 | −1.46 | −126.279 | −120.674 | −5.605 | yes |
| O 20 | −1.36 | −125.927 | −120.224 | −5.703 | yes |
| O 21 | −1.36 | −125.927 | −120.224 | −5.703 | yes |
| O 22 | −1.34 | −126.527 | −120.820 | −5.708 | yes |
| O 23 | −1.34 | −126.527 | −120.820 | −5.707 | yes |
| As 61 | −1.33 | −45.659 | −39.839 | −5.820 | yes |
| As 62 | −1.33 | −45.659 | −39.840 | −5.820 | yes |
| O 24 | −1.19 | −126.509 | −120.820 | −5.689 | yes |
| Er 75 | −0.69 | −43.415 | −37.878 | −5.537 | yes |
| O 25 | −0.18 | −126.072 | −120.224 | −5.849 | yes |
| O 26 | −0.01 | −126.344 | −120.674 | −5.670 | yes |
| O 27 | −0.01 | −126.344 | −120.674 | −5.670 | yes |
| As 63 | 0.00 | −45.526 | −39.840 | −5.687 | yes |
| As 64 | 0.00 | −45.527 | −39.840 | −5.687 | yes |
| O 28 | 0.01 | −126.343 | −120.674 | −5.670 | yes |
| O 29 | 0.01 | −126.343 | −120.674 | −5.670 | yes |
| O 30 | 0.18 | −126.072 | −120.224 | −5.849 | yes |
| Er 76 | 0.69 | −43.415 | −37.878 | −5.537 | yes |
| O 31 | 1.19 | −126.509 | −120.820 | −5.689 | yes |
| As 65 | 1.33 | −45.659 | −39.840 | −5.820 | yes |
| As 66 | 1.33 | −45.659 | −39.839 | −5.820 | yes |
| O 32 | 1.34 | −126.527 | −120.820 | −5.707 | yes |
| O 33 | 1.34 | −126.527 | −120.820 | −5.708 | yes |
| O 34 | 1.36 | −125.927 | −120.224 | −5.703 | yes |
| O 35 | 1.36 | −125.927 | −120.224 | −5.704 | yes |
| O 36 | 1.46 | −126.279 | −120.674 | −5.605 | yes |
| O 37 | 2.59 | −126.884 | −120.674 | −6.210 |  |
| O 40 | 2.65 | −126.684 | −120.820 | −5.864 |  |
| O 41 | 2.65 | −126.684 | −120.820 | −5.864 |  |
| As 67 | 2.73 | −45.588 | −39.839 | −5.748 |  |
| As 68 | 2.73 | −45.588 | −39.840 | −5.748 |  |
| O 38 | 2.77 | −126.003 | −120.224 | −5.780 |  |
| O 39 | 2.77 | −126.003 | −120.224 | −5.780 |  |
| O 42 | 2.84 | −126.196 | −120.820 | −5.376 |  |
| Er 77 | 3.39 | −44.087 | −37.878 | −6.209 |  |
| O 48 | 3.75 | −126.285 | −120.224 | −6.062 |  |
| O 44 | 3.83 | −126.306 | −120.674 | −5.632 |  |
| O 45 | 3.83 | −126.306 | −120.674 | −5.632 |  |
| O 43 | 3.87 | −126.141 | −120.224 | −5.918 |  |
| As 69 | 4.09 | −45.417 | −39.840 | −5.578 |  |
| As 70 | 4.09 | −45.417 | −39.840 | −5.578 |  |
| O 46 | 4.14 | −126.294 | −120.674 | −5.621 |  |
| O 47 | 4.14 | −126.294 | −120.674 | −5.621 |  |
| Er 78 | 4.67 | −44.354 | −37.878 | −6.476 |  |
| As 71 | 4.95 | −45.290 | −39.840 | −5.450 |  |
| As 72 | 4.95 | −45.290 | −39.839 | −5.451 |  |
| O 50 | 5.07 | −125.599 | −120.820 | −4.779 |  |
| O 51 | 5.07 | −125.599 | −120.820 | −4.779 |  |
| O 49 | 5.24 | −126.000 | −120.820 | −5.180 |  |
| O 52 | 5.41 | −126.124 | −120.224 | −5.901 |  |
| O 53 | 5.41 | −126.124 | −120.224 | −5.901 |  |
| O 54 | 6.19 | −125.660 | −120.674 | −4.987 |  |

The 26 inner atoms' mean shift is −5.705 eV, with a scatter of 0.082.

So the crystal's valence top lies at 2.039 + (−5.705) = −3.666 eV on the slab's zero. The ionisation energy is 4.295 − (−3.666) = 7.961 eV. The electron affinity is that less the gap, 7.961 − 4.069 = 3.892 eV.

At each point of the relaxation the driver returned the mean vacuum level and the held cores' mean potential, in eV.

| Point | Vacuum | Cores | Difference |
| --- | --- | --- | --- |
| 1 | 4.277 | −101.218 | 105.495 |
| 2 | 4.306 | −101.321 | 105.627 |
| 3 | 4.295 | −101.286 | 105.581 |

For both energies the error in eV is 0.082 for the inner cores' scatter, 0.046 for the last step of the relaxation and 0.007 for the mesh, which combine as √(0.082² + 0.046² + 0.007²) = 0.094, with the mesh's taken from (100). The slab's highest filled level lies 0.19 eV above the crystal's valence top. Within the atoms' spheres it is 95% O p, with 91% on the 44% of the atoms that lie within 2.5 Å of the outermost. The slab's lowest empty level lies 0.08 eV below the crystal's conduction bottom. Within the atoms' spheres it is 33% O p, 29% As s and 19% O s, with 59% on the 44% of the atoms that lie within 2.5 Å of the outermost.

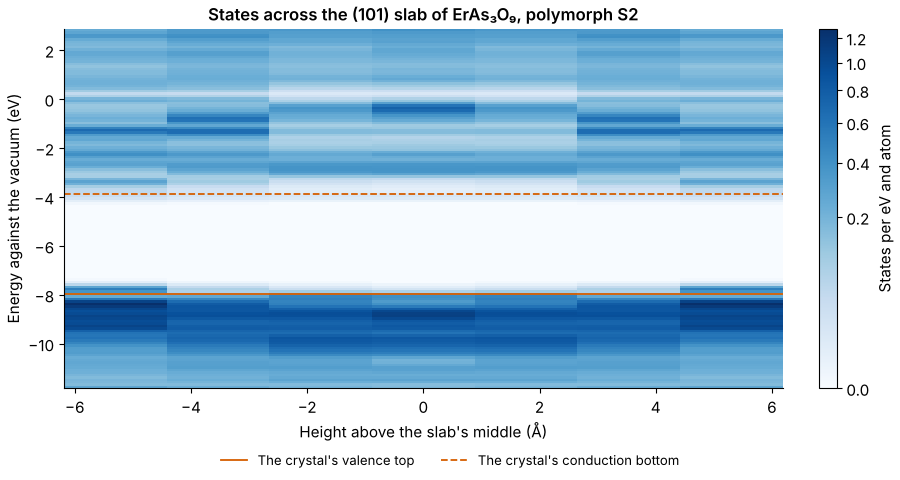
The density of states in slices across the (101) slab in r²SCAN+rVV10, counting only what lies within the atoms' spheres, with each atom shared between its two nearest slices. It comes from a 2×2×1 mesh with each level broadened by a Gaussian of 0.1 eV, so edges are blurred and a wide band can show false dips. The colour scale is stretched at its low end, so that faint states show.

These are the states per eV and atom near the edges, by slices of height in Å, for the upper half of the slab. Energies are in eV from the crystal's valence top.

| Energy | −0.9 to 0.9 | 0.9 to 2.7 | 2.7 to 4.4 | 4.4 to 6.2 |
| --- | --- | --- | --- | --- |
| −2.41 | 0.530 | 0.539 | 0.419 | 0.320 |
| −2.21 | 0.625 | 0.653 | 0.495 | 0.324 |
| −2.01 | 0.779 | 0.811 | 0.636 | 0.476 |
| −1.81 | 0.853 | 0.868 | 0.735 | 0.610 |
| −1.61 | 0.600 | 0.660 | 0.664 | 0.605 |
| −1.41 | 0.816 | 0.794 | 0.806 | 0.981 |
| −1.21 | 0.793 | 0.727 | 0.717 | 0.975 |
| −1.01 | 0.991 | 0.846 | 0.829 | 1.001 |
| −0.81 | 1.090 | 0.938 | 0.910 | 0.970 |
| −0.61 | 0.794 | 0.754 | 0.856 | 1.019 |
| −0.41 | 0.391 | 0.504 | 0.803 | 1.281 |
| −0.21 | 0.390 | 0.515 | 0.462 | 0.572 |
| −0.01 | 0.251 | 0.293 | 0.109 | 0.168 |
| 0.19 | 0.018 | 0.032 | 0.081 | 0.519 |
| 0.39 | 0.001 | 0.002 | 0.008 | 0.054 |
| 0.59 | 0.000 | 0.000 | 0.000 | 0.000 |
| 0.79 | 0.000 | 0.000 | 0.000 | 0.000 |
| 0.99 | 0.000 | 0.000 | 0.000 | 0.000 |
| 2.59 | 0.000 | 0.000 | 0.000 | 0.000 |
| 2.79 | 0.000 | 0.000 | 0.000 | 0.000 |
| 2.99 | 0.000 | 0.000 | 0.000 | 0.000 |
| 3.19 | 0.000 | 0.000 | 0.000 | 0.000 |
| 3.39 | 0.000 | 0.000 | 0.000 | 0.000 |
| 3.59 | 0.000 | 0.000 | 0.000 | 0.000 |
| 3.79 | 0.002 | 0.002 | 0.003 | 0.004 |
| 3.99 | 0.014 | 0.014 | 0.018 | 0.033 |
| 4.19 | 0.005 | 0.006 | 0.020 | 0.049 |
| 4.39 | 0.006 | 0.008 | 0.036 | 0.095 |
| 4.59 | 0.022 | 0.031 | 0.106 | 0.287 |
| 4.79 | 0.131 | 0.126 | 0.101 | 0.092 |
| 4.99 | 0.377 | 0.349 | 0.231 | 0.114 |
| 5.19 | 0.373 | 0.383 | 0.333 | 0.228 |
| 5.39 | 0.285 | 0.287 | 0.270 | 0.277 |
| 5.59 | 0.239 | 0.219 | 0.288 | 0.306 |
| 5.79 | 0.239 | 0.217 | 0.291 | 0.351 |
| 5.99 | 0.121 | 0.119 | 0.188 | 0.215 |
| 6.19 | 0.089 | 0.082 | 0.151 | 0.200 |
| 6.39 | 0.066 | 0.078 | 0.245 | 0.251 |

### The (111) face

The slab has 78 atoms in 3 repeats of the crystal, and as cut is 8.6 Å thick. No thicker one was run in DFT.

This is VASP's electrostatic energy of an electron, averaged over planes, on the slab's own zero. Each pair is a height above the slab's middle in Å and the energy in eV.

```
−11.43 4.075; −10.93 4.075; −10.43 4.075; −9.93 4.075; −9.43 4.076; −8.93 4.076; −8.43 4.076; −7.93 4.076; −7.43 4.076; −6.93 4.075; −6.43 4.070; −5.93 4.040; −5.43 3.861; −4.93 2.673; −4.43 −2.338; −3.93 −6.996; −3.43 −7.821; −2.93 −8.361; −2.43 −7.475; −1.93 −4.667; −1.43 −1.965; −0.93 −7.422; −0.43 −6.945; 0.07 −9.333; 0.57 −6.543; 1.07 −6.695; 1.57 −1.281; 2.07 −6.367; 2.57 −7.497; 3.07 −8.528; 3.57 −7.371; 4.07 −6.355; 4.57 −0.262; 5.07 3.286; 5.57 3.950; 6.07 4.054; 6.57 4.072; 7.07 4.076; 7.57 4.076; 8.07 4.076; 8.57 4.076; 9.07 4.076; 9.57 4.076; 10.07 4.075; 10.57 4.075; 11.07 4.075; 11.57 4.075
```

The vacuum level, read 1.5 Å from the cell's edge, is 4.075 eV. It changes by 0.001 eV over the next 0.7 Å inward.

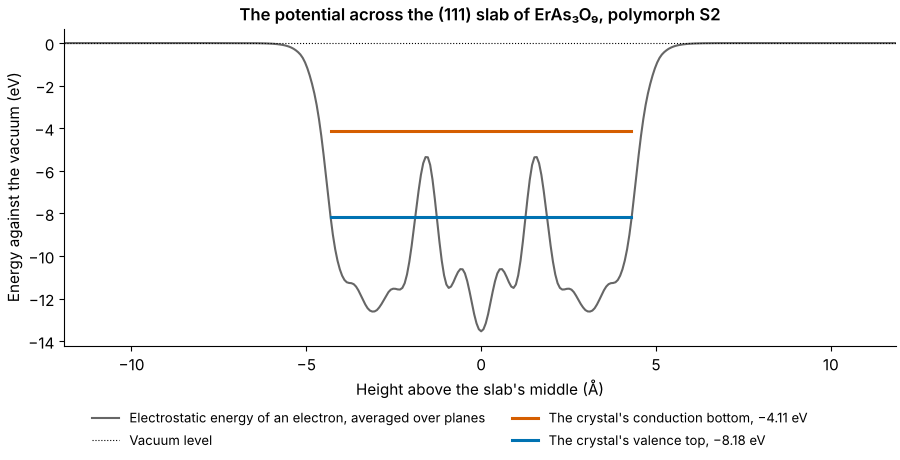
The potential across the (111) slab in r²SCAN+rVV10, with the crystal's band edges placed on it.

VASP printed the potential at each atom's core, and the levels at the k-points of the slab's highest filled one and its lowest empty one:

```
 average (electrostatic) potential at core
       1-125.9024       2-126.4763       3-126.4191       4-125.6939       5-125.4871
       6-125.8432       7-126.4645       8-127.0484       9-126.8759      10-126.7175
      11-126.4809      12-126.7301      13-126.7434      14-126.5124      15-126.8183
      16-126.1196      17-127.2336      18-127.1042      19-126.7360      20-127.3934
      21-126.3401      22-126.8909      23-126.2580      24-126.7439      25-126.4451
      26-126.7910      27-126.9297      28-126.9297      29-126.7909      30-126.4451
      31-126.7439      32-126.2580      33-126.8909      34-126.3401      35-127.3934
      36-126.7360      37-127.1042      38-127.2336      39-126.1196      40-126.8183
      41-126.5124      42-126.7434      43-126.7301      44-126.4809      45-126.7175
      46-126.8759      47-127.0484      48-126.4645      49-125.8432      50-125.4871
      51-125.6939      52-126.4191      53-126.4763      54-125.9024      55 -45.6918
      56 -45.9579      57 -45.4979      58 -46.0806      59 -45.6936      60 -45.9531
      61 -45.8612      62 -46.1488      63 -45.9910      64 -45.9910      65 -45.8612
      66 -46.1488      67 -45.6936      68 -45.9531      69 -46.0806      70 -45.4979
      71 -45.6917      72 -45.9579      73 -44.3866      74 -44.5281      75 -43.8814
      76 -43.8814      77 -44.5281      78 -44.3866

 k-point     4 :       0.5000    0.5000    0.0000
  band No.  band energies     occupation 
    322      -3.8041      2.00000
    323      -3.6853      2.00000
    324      -3.6751      2.00000
    325      -0.0190      0.00000
    326      -0.0123      0.00000
    327       0.6875      0.00000

 k-point     1 :       0.0000    0.0000    0.0000
  band No.  band energies     occupation 
    322      -3.8264      2.00000
    323      -3.6963      2.00000
    324      -3.6817      2.00000
    325      -0.4123      0.00000
    326      -0.1728      0.00000
    327       0.4253      0.00000
```

The potential at each atom's core, in eV, is compared with that at the same site of the crystal. The atoms marked as inner give the shift between the two zeros, and the others show how far the face's influence reaches.

| Atom | Height (Å) | In the slab | In the crystal | Shift | Inner |
| --- | --- | --- | --- | --- | --- |
| O 5 | −4.55 | −125.487 | −120.224 | −5.263 |  |
| O 3 | −4.24 | −126.419 | −120.224 | −6.195 |  |
| O 2 | −4.17 | −126.476 | −120.820 | −5.656 |  |
| O 1 | −4.13 | −125.902 | −120.674 | −5.229 |  |
| O 6 | −4.11 | −125.843 | −120.674 | −5.170 |  |
| O 4 | −3.93 | −125.694 | −120.820 | −4.874 |  |
| As 55 | −3.60 | −45.692 | −39.839 | −5.853 |  |
| O 7 | −3.58 | −126.465 | −120.224 | −6.241 |  |
| As 56 | −3.54 | −45.958 | −39.840 | −6.118 |  |
| O 9 | −3.52 | −126.876 | −120.674 | −6.202 |  |
| O 8 | −3.50 | −127.048 | −120.820 | −6.229 |  |
| As 57 | −3.37 | −45.498 | −39.840 | −5.658 |  |
| Er 73 | −3.26 | −44.387 | −37.878 | −6.509 |  |
| Er 74 | −3.13 | −44.528 | −37.878 | −6.650 |  |
| O 12 | −2.93 | −126.730 | −120.224 | −6.506 |  |
| O 10 | −2.85 | −126.718 | −120.674 | −6.044 |  |
| As 58 | −2.73 | −46.081 | −39.840 | −6.241 |  |
| As 60 | −2.66 | −45.953 | −39.840 | −6.114 |  |
| As 59 | −2.57 | −45.694 | −39.839 | −5.855 |  |
| O 11 | −2.57 | −126.481 | −120.820 | −5.661 |  |
| O 13 | −2.29 | −126.743 | −120.674 | −6.070 |  |
| O 14 | −2.28 | −126.512 | −120.224 | −6.289 |  |
| O 15 | −2.27 | −126.818 | −120.820 | −5.998 |  |
| O 18 | −2.06 | −127.104 | −120.674 | −6.431 |  |
| O 17 | −1.98 | −127.234 | −120.820 | −6.414 |  |
| O 16 | −1.84 | −126.120 | −120.224 | −5.896 |  |
| O 19 | −1.12 | −126.736 | −120.674 | −6.062 | yes |
| O 20 | −1.06 | −127.393 | −120.820 | −6.573 | yes |
| O 21 | −1.04 | −126.340 | −120.224 | −6.117 | yes |
| O 22 | −0.92 | −126.891 | −120.820 | −6.071 | yes |
| O 23 | −0.92 | −126.258 | −120.224 | −6.034 | yes |
| O 24 | −0.90 | −126.744 | −120.674 | −6.070 | yes |
| As 61 | −0.54 | −45.861 | −39.839 | −6.022 | yes |
| As 62 | −0.54 | −46.149 | −39.840 | −6.309 | yes |
| As 63 | −0.50 | −45.991 | −39.840 | −6.151 | yes |
| O 25 | −0.29 | −126.445 | −120.224 | −6.221 | yes |
| O 26 | −0.27 | −126.791 | −120.820 | −5.971 | yes |
| O 27 | −0.25 | −126.930 | −120.674 | −6.256 | yes |
| Er 75 | −0.02 | −43.881 | −37.878 | −6.004 | yes |
| Er 76 | 0.02 | −43.881 | −37.878 | −6.004 | yes |
| O 28 | 0.25 | −126.930 | −120.674 | −6.256 | yes |
| O 29 | 0.27 | −126.791 | −120.820 | −5.971 | yes |
| O 30 | 0.29 | −126.445 | −120.224 | −6.221 | yes |
| As 64 | 0.50 | −45.991 | −39.840 | −6.151 | yes |
| As 65 | 0.54 | −45.861 | −39.839 | −6.022 | yes |
| As 66 | 0.54 | −46.149 | −39.840 | −6.309 | yes |
| O 31 | 0.90 | −126.744 | −120.674 | −6.070 | yes |
| O 32 | 0.92 | −126.258 | −120.224 | −6.034 | yes |
| O 33 | 0.92 | −126.891 | −120.820 | −6.071 | yes |
| O 34 | 1.04 | −126.340 | −120.224 | −6.117 | yes |
| O 35 | 1.06 | −127.393 | −120.820 | −6.573 | yes |
| O 36 | 1.12 | −126.736 | −120.674 | −6.062 | yes |
| O 39 | 1.84 | −126.120 | −120.224 | −5.896 |  |
| O 38 | 1.98 | −127.234 | −120.820 | −6.414 |  |
| O 37 | 2.06 | −127.104 | −120.674 | −6.431 |  |
| O 40 | 2.27 | −126.818 | −120.820 | −5.998 |  |
| O 41 | 2.28 | −126.512 | −120.224 | −6.289 |  |
| O 42 | 2.29 | −126.743 | −120.674 | −6.070 |  |
| O 44 | 2.57 | −126.481 | −120.820 | −5.661 |  |
| As 67 | 2.57 | −45.694 | −39.839 | −5.855 |  |
| As 68 | 2.66 | −45.953 | −39.840 | −6.114 |  |
| As 69 | 2.73 | −46.081 | −39.840 | −6.241 |  |
| O 45 | 2.85 | −126.718 | −120.674 | −6.044 |  |
| O 43 | 2.93 | −126.730 | −120.224 | −6.506 |  |
| Er 77 | 3.13 | −44.528 | −37.878 | −6.650 |  |
| Er 78 | 3.26 | −44.387 | −37.878 | −6.509 |  |
| As 70 | 3.37 | −45.498 | −39.840 | −5.658 |  |
| O 47 | 3.50 | −127.048 | −120.820 | −6.229 |  |
| O 46 | 3.52 | −126.876 | −120.674 | −6.202 |  |
| As 72 | 3.54 | −45.958 | −39.840 | −6.118 |  |
| O 48 | 3.58 | −126.465 | −120.224 | −6.241 |  |
| As 71 | 3.60 | −45.692 | −39.839 | −5.853 |  |
| O 51 | 3.93 | −125.694 | −120.820 | −4.874 |  |
| O 49 | 4.11 | −125.843 | −120.674 | −5.170 |  |
| O 54 | 4.13 | −125.902 | −120.674 | −5.229 |  |
| O 53 | 4.17 | −126.476 | −120.820 | −5.656 |  |
| O 52 | 4.24 | −126.419 | −120.224 | −6.195 |  |
| O 50 | 4.55 | −125.487 | −120.224 | −5.263 |  |

The 26 inner atoms' mean shift is −6.143 eV, with a scatter of 0.158.

So the crystal's valence top lies at 2.039 + (−6.143) = −4.104 eV on the slab's zero. The ionisation energy is 4.075 − (−4.104) = 8.179 eV. The electron affinity is that less the gap, 8.179 − 4.069 = 4.110 eV.

At each point of the relaxation the driver returned the mean vacuum level and the held cores' mean potential, in eV.

| Point | Vacuum | Cores | Difference |
| --- | --- | --- | --- |
| 1 | 4.075 | −101.694 | 105.769 |
| 2 | 4.075 | −101.724 | 105.799 |

For both energies the error in eV is 0.158 for the inner cores' scatter, 0.030 for the last step of the relaxation and 0.007 for the mesh, which combine as √(0.158² + 0.030² + 0.007²) = 0.161, with the mesh's taken from (100). The slab's highest filled level lies 0.43 eV above the crystal's valence top. Within the atoms' spheres it is 95% O p and 2% As d, with 88% on the 62% of the atoms that lie within 2.5 Å of the outermost. The slab's lowest empty level lies 0.38 eV below the crystal's conduction bottom. Within the atoms' spheres it is 37% O p, 25% As s and 14% O s, with 82% on the 62% of the atoms that lie within 2.5 Å of the outermost.

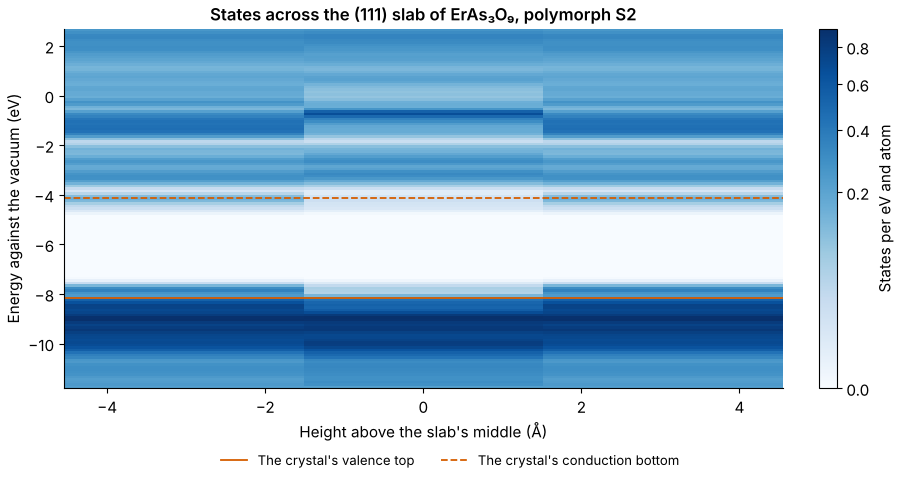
The density of states in slices across the (111) slab in r²SCAN+rVV10, counting only what lies within the atoms' spheres, with each atom shared between its two nearest slices. It comes from a 2×2×1 mesh with each level broadened by a Gaussian of 0.1 eV, so edges are blurred and a wide band can show false dips. The colour scale is stretched at its low end, so that faint states show.

These are the states per eV and atom near the edges, by slices of height in Å, for the upper half of the slab. Energies are in eV from the crystal's valence top.

| Energy | −1.5 to 1.5 | 1.5 to 4.5 |
| --- | --- | --- |
| −2.37 | 0.428 | 0.328 |
| −2.17 | 0.541 | 0.435 |
| −1.97 | 0.728 | 0.632 |
| −1.77 | 0.799 | 0.706 |
| −1.57 | 0.724 | 0.713 |
| −1.37 | 0.766 | 0.781 |
| −1.17 | 0.833 | 0.797 |
| −0.97 | 0.819 | 0.814 |
| −0.77 | 0.912 | 0.898 |
| −0.57 | 0.687 | 0.738 |
| −0.37 | 0.515 | 0.745 |
| −0.17 | 0.506 | 0.647 |
| 0.03 | 0.309 | 0.399 |
| 0.23 | 0.051 | 0.269 |
| 0.43 | 0.062 | 0.301 |
| 0.63 | 0.006 | 0.025 |
| 0.83 | 0.000 | 0.000 |
| 2.63 | 0.000 | 0.000 |
| 2.83 | 0.000 | 0.000 |
| 3.03 | 0.000 | 0.000 |
| 3.23 | 0.000 | 0.000 |
| 3.43 | 0.000 | 0.001 |
| 3.63 | 0.008 | 0.021 |
| 3.83 | 0.013 | 0.066 |
| 4.03 | 0.021 | 0.154 |
| 4.23 | 0.004 | 0.041 |
| 4.43 | 0.021 | 0.028 |
| 4.63 | 0.115 | 0.147 |
| 4.83 | 0.255 | 0.283 |
| 5.03 | 0.322 | 0.269 |
| 5.23 | 0.212 | 0.179 |
| 5.43 | 0.248 | 0.227 |
| 5.63 | 0.279 | 0.224 |
| 5.83 | 0.184 | 0.127 |
| 6.03 | 0.138 | 0.147 |
| 6.23 | 0.051 | 0.050 |
| 6.43 | 0.040 | 0.105 |

### The (100) face

The slab has 52 atoms in 2 repeats of the crystal, and as cut is 13.9 Å thick. No thicker one was run in DFT.

This is VASP's electrostatic energy of an electron, averaged over planes, on the slab's own zero. Each pair is a height above the slab's middle in Å and the energy in eV.

```
−14.07 4.957; −13.57 4.957; −13.07 4.957; −12.57 4.957; −12.07 4.957; −11.57 4.957; −11.07 4.958; −10.57 4.958; −10.07 4.958; −9.57 4.958; −9.07 4.954; −8.57 4.932; −8.07 4.791; −7.57 3.932; −7.07 −1.215; −6.57 −6.728; −6.07 −6.754; −5.57 −6.465; −5.07 −3.900; −4.57 −3.062; −4.07 −5.858; −3.57 −1.484; −3.07 −4.253; −2.57 −2.888; −2.07 −6.126; −1.57 −6.234; −1.07 −4.625; −0.57 −7.657; −0.07 −5.386; 0.43 −7.529; 0.93 −5.356; 1.43 −5.211; 1.93 −7.412; 2.43 −3.080; 2.93 −4.397; 3.43 −2.189; 3.93 −4.022; 4.43 −5.181; 4.93 −2.069; 5.43 −6.860; 5.93 −6.055; 6.43 −7.208; 6.93 −3.139; 7.43 3.219; 7.93 4.678; 8.43 4.913; 8.93 4.951; 9.43 4.958; 9.93 4.958; 10.43 4.958; 10.93 4.958; 11.43 4.957; 11.93 4.957; 12.43 4.957; 12.93 4.957; 13.43 4.957; 13.93 4.957
```

The vacuum level, read 1.5 Å from the cell's edge, is 4.957 eV. It changes by 0.000 eV over the next 0.7 Å inward.

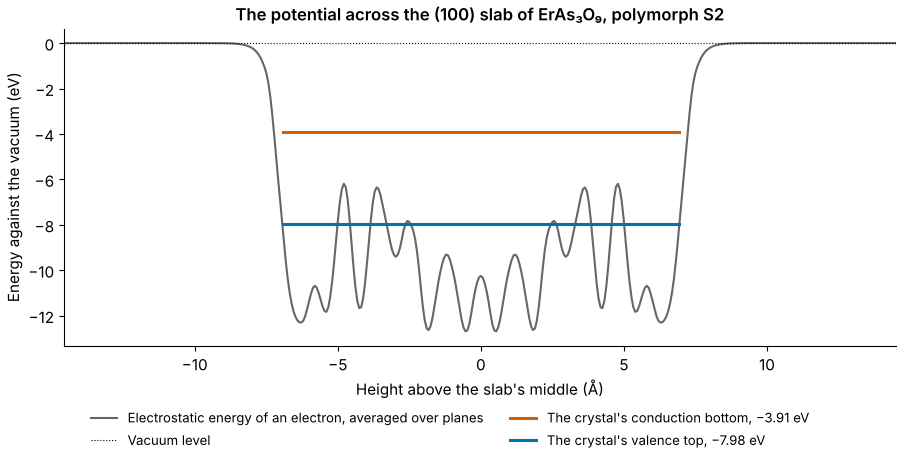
The potential across the (100) slab in r²SCAN+rVV10, with the crystal's band edges placed on it.

VASP printed the potential at each atom's core, and the levels at the k-points of the slab's highest filled one and its lowest empty one:

```
 average (electrostatic) potential at core
       1-124.8987       2-124.8987       3-125.1487       4-125.9002       5-125.1381
       6-125.1381       7-125.5494       8-125.5494       9-125.8078      10-125.8761
      11-125.2712      12-125.2712      13-125.6017      14-125.6017      15-125.2760
      16-125.8108      17-125.9255      18-125.9255      19-125.9255      20-125.9255
      21-125.8108      22-125.2760      23-125.6017      24-125.6017      25-125.2712
      26-125.2712      27-125.8761      28-125.8078      29-125.5494      30-125.5494
      31-125.1381      32-125.1381      33-125.9002      34-125.1487      35-124.8987
      36-124.8987      37 -44.6373      38 -44.6373      39 -44.8198      40 -44.8198
      41 -44.9102      42 -44.9102      43 -44.9102      44 -44.9102      45 -44.8198
      46 -44.8198      47 -44.6373      48 -44.6373      49 -42.9835      50 -43.0541
      51 -43.0541      52 -42.9835

 k-point     3 :       0.0000    0.5000    0.0000
  band No.  band energies     occupation 
    214      -3.0023      2.00000
    215      -2.5774      2.00000
    216      -2.5774      2.00000
    217       1.2717      0.00000
    218       1.2717      0.00000
    219       1.7973      0.00000

 k-point     1 :       0.0000    0.0000    0.0000
  band No.  band energies     occupation 
    214      -2.9606      2.00000
    215      -2.5814      2.00000
    216      -2.5806      2.00000
    217       0.6942      0.00000
    218       0.8309      0.00000
    219       1.5089      0.00000
```

The potential at each atom's core, in eV, is compared with that at the same site of the crystal. The atoms marked as inner give the shift between the two zeros, and the others show how far the face's influence reaches.

| Atom | Height (Å) | In the slab | In the crystal | Shift | Inner |
| --- | --- | --- | --- | --- | --- |
| O 1 | −6.88 | −124.899 | −120.820 | −4.079 |  |
| O 2 | −6.88 | −124.899 | −120.820 | −4.079 |  |
| O 3 | −6.40 | −125.149 | −120.674 | −4.475 |  |
| O 4 | −6.09 | −125.900 | −120.224 | −5.677 |  |
| As 37 | −5.98 | −44.637 | −39.839 | −4.798 |  |
| As 38 | −5.98 | −44.637 | −39.840 | −4.798 |  |
| Er 49 | −5.79 | −42.983 | −37.878 | −5.106 |  |
| O 5 | −5.26 | −125.138 | −120.674 | −4.464 |  |
| O 6 | −5.26 | −125.138 | −120.674 | −4.465 |  |
| O 7 | −4.32 | −125.549 | −120.224 | −5.326 |  |
| O 8 | −4.32 | −125.549 | −120.224 | −5.326 |  |
| O 9 | −4.17 | −125.808 | −120.820 | −4.988 |  |
| As 39 | −3.66 | −44.820 | −39.840 | −4.980 |  |
| As 40 | −3.66 | −44.820 | −39.840 | −4.980 |  |
| O 10 | −3.14 | −125.876 | −120.820 | −5.056 |  |
| O 11 | −2.72 | −125.271 | −120.224 | −5.047 |  |
| O 12 | −2.72 | −125.271 | −120.224 | −5.048 |  |
| O 13 | −2.08 | −125.602 | −120.674 | −4.928 | yes |
| O 14 | −2.08 | −125.602 | −120.674 | −4.928 | yes |
| O 15 | −1.77 | −125.276 | −120.224 | −5.052 | yes |
| As 41 | −1.24 | −44.910 | −39.840 | −5.071 | yes |
| As 42 | −1.24 | −44.910 | −39.839 | −5.071 | yes |
| Er 50 | −1.21 | −43.054 | −37.878 | −5.176 | yes |
| O 16 | −0.55 | −125.811 | −120.674 | −5.137 | yes |
| O 17 | −0.30 | −125.925 | −120.820 | −5.106 | yes |
| O 18 | −0.30 | −125.925 | −120.820 | −5.106 | yes |
| O 19 | 0.30 | −125.925 | −120.820 | −5.106 | yes |
| O 20 | 0.30 | −125.925 | −120.820 | −5.106 | yes |
| O 21 | 0.55 | −125.811 | −120.674 | −5.137 | yes |
| Er 51 | 1.21 | −43.054 | −37.878 | −5.176 | yes |
| As 43 | 1.24 | −44.910 | −39.839 | −5.071 | yes |
| As 44 | 1.24 | −44.910 | −39.840 | −5.071 | yes |
| O 22 | 1.77 | −125.276 | −120.224 | −5.052 | yes |
| O 23 | 2.08 | −125.602 | −120.674 | −4.928 | yes |
| O 24 | 2.08 | −125.602 | −120.674 | −4.928 | yes |
| O 25 | 2.72 | −125.271 | −120.224 | −5.047 |  |
| O 26 | 2.72 | −125.271 | −120.224 | −5.048 |  |
| O 27 | 3.14 | −125.876 | −120.820 | −5.056 |  |
| As 45 | 3.66 | −44.820 | −39.840 | −4.980 |  |
| As 46 | 3.66 | −44.820 | −39.840 | −4.980 |  |
| O 28 | 4.17 | −125.808 | −120.820 | −4.988 |  |
| O 29 | 4.32 | −125.549 | −120.224 | −5.326 |  |
| O 30 | 4.32 | −125.549 | −120.224 | −5.326 |  |
| O 31 | 5.26 | −125.138 | −120.674 | −4.465 |  |
| O 32 | 5.26 | −125.138 | −120.674 | −4.464 |  |
| Er 52 | 5.79 | −42.983 | −37.878 | −5.106 |  |
| As 47 | 5.98 | −44.637 | −39.840 | −4.798 |  |
| As 48 | 5.98 | −44.637 | −39.839 | −4.798 |  |
| O 33 | 6.09 | −125.900 | −120.224 | −5.677 |  |
| O 34 | 6.40 | −125.149 | −120.674 | −4.475 |  |
| O 35 | 6.88 | −124.899 | −120.820 | −4.079 |  |
| O 36 | 6.88 | −124.899 | −120.820 | −4.079 |  |

The 18 inner atoms' mean shift is −5.064 eV, with a scatter of 0.081.

So the crystal's valence top lies at 2.039 + (−5.064) = −3.025 eV on the slab's zero. The ionisation energy is 4.957 − (−3.025) = 7.982 eV. The electron affinity is that less the gap, 7.982 − 4.069 = 3.913 eV.

To test the mesh, the slab's starting geometry is run on 3×2×1 and on 4×3×1. The cores' potentials and the planar averages, on each in turn:

```
 average (electrostatic) potential at core
       1-124.7960       2-124.7960       3-125.0480       4-125.8140       5-125.2014
       6-125.2014       7-125.4769       8-125.4769       9-125.8113      10-125.8751
      11-125.2538      12-125.2537      13-125.6212      14-125.6212      15-125.2737
      16-125.8142      17-125.9259      18-125.9259      19-125.9259      20-125.9259
      21-125.8142      22-125.2737      23-125.6212      24-125.6212      25-125.2537
      26-125.2538      27-125.8751      28-125.8113      29-125.4769      30-125.4769
      31-125.2014      32-125.2014      33-125.8140      34-125.0480      35-124.7960
      36-124.7960      37 -44.5724      38 -44.5724      39 -44.8244      40 -44.8244
      41 -44.9078      42 -44.9078      43 -44.9078      44 -44.9078      45 -44.8244
      46 -44.8244      47 -44.5724      48 -44.5724      49 -43.1274      50 -43.0588
      51 -43.0588      52 -43.1274

−13.07 4.954; −11.57 4.951; −10.07 4.948; −8.57 4.918; −7.07 −1.549; −5.57 −6.704; −4.07 −5.591; −2.57 −2.904; −1.07 −4.631; 0.43 −7.534; 1.93 −7.414; 3.43 −2.116; 4.93 −1.867; 6.43 −6.865; 7.93 4.643; 9.43 4.946; 10.93 4.950; 12.43 4.953

 average (electrostatic) potential at core
       1-124.7954       2-124.7954       3-125.0503       4-125.8098       5-125.2016
       6-125.2016       7-125.4767       8-125.4767       9-125.8142      10-125.8789
      11-125.2579      12-125.2579      13-125.6251      14-125.6251      15-125.2805
      16-125.8199      17-125.9334      18-125.9334      19-125.9334      20-125.9334
      21-125.8199      22-125.2805      23-125.6251      24-125.6251      25-125.2579
      26-125.2579      27-125.8789      28-125.8142      29-125.4767      30-125.4767
      31-125.2016      32-125.2016      33-125.8097      34-125.0503      35-124.7954
      36-124.7954      37 -44.5725      38 -44.5726      39 -44.8278      40 -44.8278
      41 -44.9155      42 -44.9155      43 -44.9155      44 -44.9155      45 -44.8278
      46 -44.8278      47 -44.5725      48 -44.5726      49 -43.1277      50 -43.0665
      51 -43.0665      52 -43.1277

−13.07 4.955; −11.57 4.952; −10.07 4.950; −8.57 4.920; −7.07 −1.548; −5.57 −6.704; −4.07 −5.591; −2.57 −2.906; −1.07 −4.634; 0.43 −7.538; 1.93 −7.417; 3.43 −2.117; 4.93 −1.868; 6.43 −6.865; 7.93 4.645; 9.43 4.948; 10.93 4.951; 12.43 4.954
```

The vacuum level less the inner cores' mean is 4.954 − (−98.562) = 103.516 eV on the first, and 4.955 − (−98.568) = 103.523 on the second.

At each point of the relaxation the driver returned the mean vacuum level and the held cores' mean potential, in eV.

| Point | Vacuum | Cores | Difference |
| --- | --- | --- | --- |
| 1 | 4.954 | −98.562 | 103.516 |
| 2 | 4.957 | −98.557 | 103.514 |

For both energies the error in eV is 0.081 for the inner cores' scatter, 0.002 for the last step of the relaxation and 0.007 for the mesh, which combine as √(0.081² + 0.002² + 0.007²) = 0.081. The slab's highest filled level lies 0.45 eV above the crystal's valence top. Within the atoms' spheres it is 92% O p, 4% As d and 2% As p, with 99% on the 35% of the atoms that lie within 2.5 Å of the outermost. The slab's lowest empty level lies 0.35 eV below the crystal's conduction bottom. Within the atoms' spheres it is 35% O p, 26% As s and 17% O s, with 67% on the 35% of the atoms that lie within 2.5 Å of the outermost.

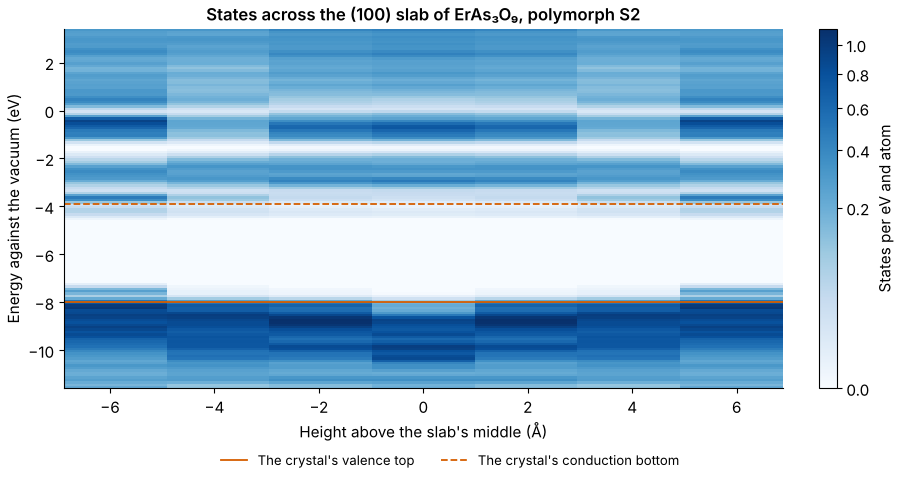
The density of states in slices across the (100) slab in r²SCAN+rVV10, counting only what lies within the atoms' spheres, with each atom shared between its two nearest slices. It comes from a 3×2×1 mesh with each level broadened by a Gaussian of 0.1 eV, so edges are blurred and a wide band can show false dips. The colour scale is stretched at its low end, so that faint states show.

These are the states per eV and atom near the edges, by slices of height in Å, for the upper half of the slab. Energies are in eV from the crystal's valence top.

| Energy | −1.0 to 1.0 | 1.0 to 2.9 | 2.9 to 4.9 | 4.9 to 6.9 |
| --- | --- | --- | --- | --- |
| −2.35 | 0.866 | 0.482 | 0.523 | 0.284 |
| −2.15 | 0.740 | 0.531 | 0.518 | 0.337 |
| −1.95 | 0.940 | 0.823 | 0.661 | 0.477 |
| −1.75 | 0.818 | 0.717 | 0.749 | 0.579 |
| −1.55 | 0.611 | 0.552 | 0.750 | 0.658 |
| −1.35 | 0.854 | 0.722 | 0.738 | 0.850 |
| −1.15 | 0.729 | 0.823 | 0.741 | 0.880 |
| −0.95 | 0.816 | 1.048 | 0.853 | 0.871 |
| −0.75 | 0.926 | 1.121 | 0.889 | 0.840 |
| −0.55 | 0.494 | 0.889 | 0.978 | 0.958 |
| −0.35 | 0.215 | 0.570 | 0.697 | 0.856 |
| −0.15 | 0.217 | 0.645 | 0.719 | 0.998 |
| 0.05 | 0.087 | 0.229 | 0.277 | 0.513 |
| 0.25 | 0.002 | 0.006 | 0.014 | 0.075 |
| 0.45 | 0.000 | 0.000 | 0.002 | 0.264 |
| 0.65 | 0.000 | 0.000 | 0.000 | 0.034 |
| 0.85 | 0.000 | 0.000 | 0.000 | 0.000 |
| 2.65 | 0.000 | 0.000 | 0.000 | 0.000 |
| 2.85 | 0.000 | 0.000 | 0.000 | 0.000 |
| 3.05 | 0.000 | 0.000 | 0.000 | 0.000 |
| 3.25 | 0.000 | 0.000 | 0.000 | 0.000 |
| 3.45 | 0.000 | 0.000 | 0.000 | 0.001 |
| 3.65 | 0.006 | 0.007 | 0.012 | 0.034 |
| 3.85 | 0.005 | 0.007 | 0.018 | 0.062 |
| 4.05 | 0.001 | 0.001 | 0.005 | 0.020 |
| 4.25 | 0.017 | 0.027 | 0.092 | 0.368 |
| 4.45 | 0.031 | 0.034 | 0.066 | 0.251 |
| 4.65 | 0.039 | 0.034 | 0.022 | 0.021 |
| 4.85 | 0.202 | 0.177 | 0.106 | 0.064 |
| 5.05 | 0.496 | 0.433 | 0.277 | 0.208 |
| 5.25 | 0.248 | 0.263 | 0.286 | 0.320 |
| 5.45 | 0.298 | 0.297 | 0.255 | 0.379 |
| 5.65 | 0.312 | 0.335 | 0.325 | 0.259 |
| 5.85 | 0.193 | 0.210 | 0.204 | 0.084 |
| 6.05 | 0.146 | 0.124 | 0.071 | 0.022 |
| 6.25 | 0.015 | 0.012 | 0.005 | 0.002 |
| 6.45 | 0.000 | 0.000 | 0.000 | 0.000 |

### The hybrid's correction

A semilocal functional usually puts a crystal's filled levels too high and its gap too narrow. The effect of the hybrid HSE06 is found on a thin slab of 26 atoms cut on (100) and relaxed in PET-MAD, and on the crystal. Each is run in both functionals at one geometry, cutoff (500 eV) and mesh, so that those errors cancel. The slab gives the move of the valence top against the vacuum, and the crystal the change of the gap.

The thin slab in r²SCAN+rVV10, with its cycles, its levels at the two edges and its planar average:

```
       N       E                     dE             d eps       ncg     rms          rms(c)
DAV:   1    -0.300245665644E+03   -0.30025E+03   -0.56658E+00  1740   0.177E+01    0.303E+00
DAV:   2    -0.300213044393E+03    0.32621E-01   -0.54321E-01  1425   0.502E+00    0.233E+00
DAV:   3    -0.300182900017E+03    0.30144E-01   -0.46302E-01  2130   0.449E+00    0.126E+00
DAV:   4    -0.300180283124E+03    0.26169E-02   -0.76700E-02  1365   0.158E+00    0.110E+00
DAV:   5    -0.300172962475E+03    0.73206E-02   -0.79670E-02  2010   0.194E+00    0.427E-01
DAV:   6    -0.300171433564E+03    0.15289E-02   -0.14310E-02  1515   0.766E-01    0.224E-01
DAV:   7    -0.300171026259E+03    0.40730E-03   -0.44765E-03  1860   0.394E-01    0.837E-02
DAV:   8    -0.300171183876E+03   -0.15762E-03   -0.91363E-04  1695   0.131E-01    0.503E-02
DAV:   9    -0.300171184875E+03   -0.99882E-06   -0.15988E-04  1740   0.850E-02    0.366E-02
DAV:  10    -0.300171546384E+03   -0.36151E-03   -0.17591E-04  1665   0.712E-02    0.218E-02
DAV:  11    -0.300171556552E+03   -0.10168E-04   -0.31216E-05  1200   0.536E-02    0.122E-02
DAV:  12    -0.300171664111E+03   -0.10756E-03   -0.78223E-05  1335   0.436E-02    0.136E-02
DAV:  13    -0.300171672148E+03   -0.80374E-05   -0.27982E-05  1095   0.314E-02    0.957E-03
DAV:  14    -0.300171661525E+03    0.10623E-04   -0.69582E-05  1335   0.346E-02    0.801E-03
DAV:  15    -0.300171729897E+03   -0.68372E-04   -0.14564E-05   990   0.216E-02    0.686E-03
DAV:  16    -0.300171774970E+03   -0.45073E-04   -0.49645E-06   855   0.207E-02    0.412E-03
DAV:  17    -0.300171780851E+03   -0.58814E-05   -0.17152E-05  1065   0.209E-02
   1 F= -.30017178E+03 E0= -.30017178E+03  d E =-.659557E-39

 k-point     1 :       0.0000    0.0000    0.0000
  band No.  band energies     occupation 
    106      -4.5140      2.00000
    107      -4.1070      2.00000
    108      -4.0993      2.00000
    109      -1.0420      0.00000
    110      -0.4371      0.00000
    111       0.0404      0.00000

−10.45 3.310; −9.95 3.310; −9.45 3.311; −8.95 3.312; −8.45 3.313; −7.95 3.314; −7.45 3.316; −6.95 3.317; −6.45 3.319; −5.95 3.320; −5.45 3.318; −4.95 3.301; −4.45 3.193; −3.95 2.516; −3.45 −1.858; −2.95 −7.705; −2.45 −9.231; −1.95 −8.935; −1.45 −5.739; −0.95 −3.252; −0.45 −8.583; 0.05 −5.556; 0.55 −8.481; 1.05 −2.449; 1.55 −7.235; 2.05 −8.456; 2.55 −9.417; 3.05 −6.851; 3.55 −0.561; 4.05 2.752; 4.55 3.229; 5.05 3.307; 5.55 3.319; 6.05 3.320; 6.55 3.319; 7.05 3.317; 7.55 3.315; 8.05 3.314; 8.55 3.313; 9.05 3.312; 9.55 3.311; 10.05 3.310; 10.55 3.310
```

The crystal in r²SCAN+rVV10:

```
       N       E                     dE             d eps       ncg     rms          rms(c)
DAV:   1    -0.306180233233E+03   -0.30618E+03   -0.52184E+00  1515   0.171E+01    0.278E+00
DAV:   2    -0.306186646327E+03   -0.64131E-02   -0.37579E-01  1425   0.308E+00    0.163E+00
DAV:   3    -0.306183319290E+03    0.33270E-02   -0.78889E-02  1815   0.165E+00    0.417E-01
DAV:   4    -0.306182222424E+03    0.10969E-02   -0.68343E-03  1605   0.640E-01    0.217E-01
DAV:   5    -0.306182071681E+03    0.15074E-03   -0.18469E-03  1920   0.255E-01    0.544E-02
DAV:   6    -0.306182089637E+03   -0.17955E-04   -0.17951E-04  1620   0.813E-02    0.250E-02
DAV:   7    -0.306182097931E+03   -0.82939E-05   -0.24972E-05  1200   0.369E-02    0.844E-03
DAV:   8    -0.306182104447E+03   -0.65166E-05   -0.62541E-06   750   0.280E-02
   1 F= -.30618210E+03 E0= -.30618210E+03  d E =-.547956E-11

 k-point     3 :       0.0000    0.5000    0.0000
  band No.  band energies     occupation 
    106       1.6573      2.00000
    107       1.9754      2.00000
    108       2.0157      2.00000
    109       6.9129      0.00000
    110       6.9918      0.00000
    111       7.2910      0.00000

 k-point     1 :       0.0000    0.0000    0.0000
  band No.  band energies     occupation 
    106       1.7805      2.00000
    107       1.8474      2.00000
    108       1.8477      2.00000
    109       6.1074      0.00000
    110       6.8805      0.00000
    111       6.8806      0.00000
```

The thin slab in HSE06, with its cycles, its levels at the two edges and its planar average:

```
       N       E                     dE             d eps       ncg     rms          rms(c)
DAV:   1    -0.211824439049E+03   -0.21182E+03   -0.71763E+00  1740   0.244E+01    0.321E+00
DAV:   2    -0.211970500440E+03   -0.14606E+00   -0.10228E+00  1780   0.472E+00    0.372E+00
DAV:   3    -0.212080506113E+03   -0.11001E+00   -0.13098E-01  1960   0.157E+00    0.525E+00
DAV:   4    -0.211884409068E+03    0.19610E+00   -0.20009E-01  1860   0.277E+00    0.856E-01
DAV:   5    -0.211894311404E+03   -0.99023E-02   -0.70642E-02  1860   0.103E+00    0.449E-01
DAV:   6    -0.211898778335E+03   -0.44669E-02   -0.11223E-02  2100   0.504E-01    0.664E-01
DAV:   7    -0.211896400917E+03    0.23774E-02   -0.20588E-03  1900   0.394E-01    0.452E-01
DAV:   8    -0.211895112556E+03    0.12884E-02   -0.47276E-03  2060   0.377E-01    0.235E-01
DAV:   9    -0.211895790579E+03   -0.67802E-03   -0.15363E-03  1820   0.177E-01    0.276E-01
DAV:  10    -0.211895075243E+03    0.71534E-03   -0.12615E-03  1960   0.231E-01    0.154E-01
DAV:  11    -0.211895020435E+03    0.54807E-04   -0.74805E-04  1920   0.123E-01    0.949E-02
DAV:  12    -0.211895051052E+03   -0.30617E-04   -0.80445E-05  1860   0.349E-02    0.883E-02
DAV:  13    -0.211895012933E+03    0.38120E-04   -0.83996E-05  1780   0.555E-02    0.634E-02
DAV:  14    -0.211895003555E+03    0.93777E-05   -0.11518E-04  1820   0.537E-02    0.431E-02
DAV:  15    -0.211895024901E+03   -0.21346E-04   -0.68489E-05  1900   0.419E-02    0.477E-02
DAV:  16    -0.211895023523E+03    0.13783E-05   -0.12194E-05  1400   0.215E-02
   1 F= -.21189502E+03 E0= -.21189502E+03  d E =-.244785E-16

 k-point     1 :       0.0000    0.0000    0.0000
  band No.  band energies     occupation 
    106      -5.3518      2.00000
    107      -4.9299      2.00000
    108      -4.9228      2.00000
    109      -0.6175      0.00000
    110       0.0119      0.00000
    111       0.5108      0.00000

−10.45 3.321; −9.95 3.321; −9.45 3.321; −8.95 3.321; −8.45 3.320; −7.95 3.320; −7.45 3.320; −6.95 3.320; −6.45 3.320; −5.95 3.319; −5.45 3.316; −4.95 3.298; −4.45 3.190; −3.95 2.514; −3.45 −1.861; −2.95 −7.711; −2.45 −9.258; −1.95 −8.964; −1.45 −5.740; −0.95 −3.239; −0.45 −8.583; 0.05 −5.567; 0.55 −8.478; 1.05 −2.435; 1.55 −7.243; 2.05 −8.488; 2.55 −9.438; 3.05 −6.856; 3.55 −0.563; 4.05 2.749; 4.55 3.226; 5.05 3.304; 5.55 3.317; 6.05 3.319; 6.55 3.320; 7.05 3.320; 7.55 3.320; 8.05 3.320; 8.55 3.320; 9.05 3.321; 9.55 3.321; 10.05 3.321; 10.55 3.321
```

The crystal in HSE06:

```
       N       E                     dE             d eps       ncg     rms          rms(c)
DAV:   1    -0.216145655014E+03   -0.21615E+03   -0.59000E+00  1620   0.240E+01    0.322E+00
DAV:   2    -0.216341046475E+03   -0.19539E+00   -0.15326E+00  1560   0.652E+00    0.361E+00
DAV:   3    -0.216436466219E+03   -0.95420E-01   -0.24191E-01  2010   0.287E+00    0.527E+00
DAV:   4    -0.216309829919E+03    0.12664E+00   -0.62175E-02  1800   0.164E+00    0.233E+00
DAV:   5    -0.216294841254E+03    0.14989E-01   -0.57390E-02  1840   0.113E+00    0.673E-01
DAV:   6    -0.216298175615E+03   -0.33344E-02   -0.85526E-03  1850   0.382E-01    0.860E-01
DAV:   7    -0.216297330350E+03    0.84527E-03   -0.30284E-03  2020   0.366E-01    0.359E-01
DAV:   8    -0.216297243728E+03    0.86622E-04   -0.56712E-04  1800   0.108E-01    0.265E-01
DAV:   9    -0.216297389955E+03   -0.14623E-03   -0.11481E-04  1930   0.609E-02    0.288E-01
DAV:  10    -0.216296769828E+03    0.62013E-03   -0.35826E-04  1590   0.140E-01    0.206E-01
DAV:  11    -0.216296646935E+03    0.12289E-03   -0.32107E-04  1760   0.773E-02    0.161E-01
DAV:  12    -0.216296607621E+03    0.39314E-04   -0.93171E-05  1770   0.505E-02    0.151E-01
DAV:  13    -0.216296500992E+03    0.10663E-03   -0.22781E-04  1920   0.111E-01    0.659E-02
DAV:  14    -0.216296510537E+03   -0.95451E-05   -0.12609E-04  1750   0.585E-02    0.201E-02
DAV:  15    -0.216296514289E+03   -0.37522E-05   -0.10038E-05  1020   0.194E-02    0.177E-02
DAV:  16    -0.216296512892E+03    0.13972E-05   -0.10735E-06   700   0.151E-02
   1 F= -.21629651E+03 E0= -.21629651E+03  d E =-.325636E-27

 k-point     3 :       0.0000    0.5000    0.0000
  band No.  band energies     occupation 
    106       0.8320      2.00000
    107       1.1518      2.00000
    108       1.1915      2.00000
    109       7.4016      0.00000
    110       7.5126      0.00000
    111       7.8423      0.00000

 k-point     1 :       0.0000    0.0000    0.0000
  band No.  band energies     occupation 
    106       0.9603      2.00000
    107       1.0094      2.00000
    108       1.0095      2.00000
    109       6.6016      0.00000
    110       7.3601      0.00000
    111       7.3601      0.00000
```

| eV | r²SCAN+rVV10 | HSE06 |
| --- | --- | --- |
| Slab (3×2×1): vacuum level | 3.311 | 3.321 |
| Slab: highest filled level | −4.099 | −4.923 |
| Slab: their difference | 7.410 | 8.244 |
| Crystal (3×2×2): highest filled level | 2.016 | 1.192 |
| Crystal: lowest empty level | 6.107 | 6.602 |
| Crystal: gap on that mesh | 4.091 | 5.410 |

HSE06 changes the ionisation energy by 8.244 − 7.410 = +0.834 eV, and the gap by +1.319 eV, to 5.39. The electron affinity therefore changes by −0.485 eV. These changes are applied to every face, which assumes that the thin slab's levels respond as the crystal's do. As a test, the thin slab's own gap goes from 3.057 to 4.305 eV, a change that differs from the crystal's by 0.071 eV. That is taken as the error of the shift, though it tests the gap and not the valence top alone.

### The alignment

| Face | Ionisation energy, r²SCAN+rVV10 (eV) | Electron affinity (eV) | Ionisation energy, shifted by HSE06 (eV) | Electron affinity (eV) |
| --- | --- | --- | --- | --- |
| (101) | 7.96 | 3.89 | 8.79 | 3.41 |
| (111) | 8.18 | 4.11 | 9.01 | 3.62 |
| (100) | 7.98 | 3.91 | 8.82 | 3.43 |

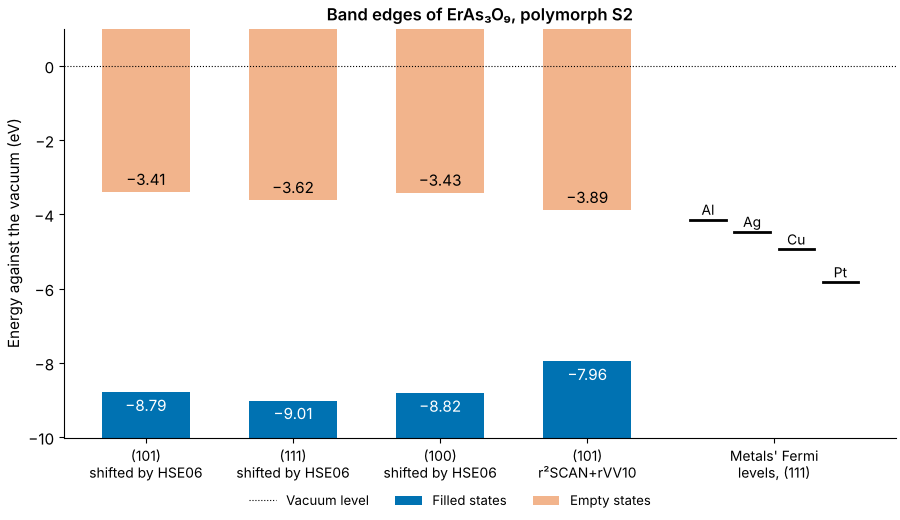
The band edges against the vacuum, face by face, beside the Fermi levels of metals as calculated in r²SCAN+rVV10.

In r²SCAN+rVV10 the (101) slab has a filled level 0.19 eV above the valence top, with 91% of it on the outer 44% of the atoms.

By the Schottky–Mott rule a metal of work function Φ has a barrier of Φ less the affinity for electrons, and of the ionisation energy less Φ for holes. A negative barrier means that carriers spill in. Real interfaces have states of their own, which draw the barriers toward a common value. The metals' work functions come from (111) slabs, calculated in r²SCAN+rVV10 by the same method. For each, the Fermi level and the planar average were:

```
Al, 9 layers, 20×20×1 mesh

 E-fermi :   4.0038     XC(G=0):  -7.6679     alpha+bet : -9.9940

−14.64 8.146; −13.14 8.146; −11.64 8.032; −10.14 3.371; −8.64 −3.695; −7.14 −11.490; −5.64 3.044; −4.14 −6.661; −2.64 −9.401; −1.14 3.188; 0.36 −9.142; 1.86 −6.858; 3.36 3.047; 4.86 −11.383; 6.36 −4.547; 7.86 2.814; 9.36 −13.411; 10.86 7.278; 12.36 8.130; 13.86 8.147; 15.36 8.145
```

So Al has 8.146 − (4.004) = 4.14 eV.

```
Ag, 9 layers, 20×20×1 mesh

 E-fermi :   3.0705     XC(G=0):  -8.9833     alpha+bet : -6.3007

−15.12 7.538; −13.62 7.537; −12.12 7.489; −10.62 5.384; −9.12 −10.134; −7.62 −4.396; −6.12 2.654; −4.62 −13.264; −3.12 0.235; −1.62 −0.237; −0.12 −13.071; 1.38 2.918; 2.88 −5.026; 4.38 −9.917; 5.88 3.656; 7.38 −9.875; 8.88 −4.741; 10.38 3.585; 11.88 7.450; 13.38 7.536; 14.88 7.538
```

So Ag has 7.538 − (3.070) = 4.47 eV.

```
Cu, 10 layers, 22×22×1 mesh

 E-fermi :   1.7365     XC(G=0):  -9.4817     alpha+bet : -7.3724

−14.81 6.679; −13.31 6.674; −11.81 6.627; −10.31 4.255; −8.81 −5.879; −7.31 −8.695; −5.81 −1.137; −4.31 0.255; −2.81 −7.567; −1.31 −7.301; 0.19 0.661; 1.69 −1.623; 3.19 −9.003; 4.69 −5.147; 6.19 1.355; 7.69 −3.765; 9.19 −9.046; 10.69 5.743; 12.19 6.656; 13.69 6.675; 15.19 6.680
```

So Cu has 6.679 − (1.736) = 4.94 eV.

```
Pt, 9 layers, 20×20×1 mesh

 E-fermi :   4.3449     XC(G=0): -10.1580     alpha+bet : -9.2344

−14.69 10.172; −13.19 10.170; −11.69 10.127; −10.19 6.765; −8.69 −10.223; −7.19 −10.721; −5.69 3.965; −4.19 −12.144; −2.69 −10.215; −1.19 3.995; 0.31 −12.902; 1.81 −9.117; 3.31 3.831; 4.81 −13.684; 6.31 −8.427; 7.81 4.113; 9.31 −14.334; 10.81 9.616; 12.31 10.164; 13.81 10.171; 15.31 10.172
```

So Pt has 10.172 − (4.345) = 5.83 eV.

The barriers are those on (101) in the HSE06-shifted levels, whose ionisation energy is 8.79 eV and affinity 3.41 eV. Another face's differ as its edges do.

| Metal | Φ on (111) (eV) | Barrier for electrons (eV) | Barrier for holes (eV) |
| --- | --- | --- | --- |
| Al | 4.14 | 0.74 | 4.65 |
| Ag | 4.47 | 1.06 | 4.33 |
| Cu | 4.94 | 1.54 | 3.85 |
| Pt | 5.83 | 2.42 | 2.97 |



### Result

On (101), the lowest of the faces that give band edges in DFT, the ionisation energy is 8.79 ± 0.12 eV and the electron affinity 3.41 ± 0.12 eV in the HSE06-shifted levels, with a gap of 5.39 eV. The error in eV is 0.082 for the inner cores' scatter, 0.046 for the last step of the relaxation, 0.007 for the mesh and 0.071 for the hybrid's shift, which combine as √(0.082² + 0.046² + 0.007² + 0.071²) = 0.118, and leaves out the functional's own. In r²SCAN+rVV10 they are 7.96 and 3.89 eV, which shows how much the functional matters. In the HSE06-shifted levels they are 9.01 and 3.62 eV on (111) and 8.82 and 3.43 eV on (100).

By the Schottky–Mott rule, which ignores the interface's own states, the barrier for electrons from Al is 0.74 eV, and that for holes from Pt is 2.97 eV. Water's redox levels weren't simulated, so nothing is claimed about splitting it.

### Limits

The faces are clean and in vacuum. Water, adsorbates or another termination add dipoles, which would move these levels. Spin–orbit coupling is left out, and would move an edge that lies on a heavy element. The 4f shell of Er is frozen in the core, so its levels are missing, though they could lie in the gap and set an edge.

Further known sources of error: the slab's atoms that were held still.

## Adsorption of small molecules on ErAs₃O₉, polymorph S2

### Set-up

The slabs are cut from polymorph S2, as DFT relaxed it. Its indices are those of the surface energies.

The adsorption energy is E = E_both − E_slab − E_molecule, which is negative where the molecule binds. It bears on how the crystal takes to air, and on its use as a sensor or a catalyst.

The face is (101), on its best cut. It is in a slab of 78 atoms whose surface cell is 8.35 by 9.67 Å at 64.4°, with one molecule in it. The sites are searched in PET-MAD, an open machine-learned potential trained on r²SCAN, with the D3 dispersion correction added. In each try the molecule is turned at random, lowered at a random place until it touches, and relaxed together with 26 of the slab's atoms. Those over 4 Å under the top are held. Water is also started split, as OH and H. A molecule counts as split if its own bonds have changed. After each try the molecule is taken away and the face relaxed again. If that lies over 0.05 eV under the clean face, the molecule has also set off a change of the face, and E_slab is the changed face's energy. A try doesn't count if it gains over 6 eV, if it only swaps an H with the slab, or if the molecule or a piece of it ends over 4.5 Å from the slab.

### The search

PET-MAD returned −545.3480 eV for the clean slab, and the following for the molecules alone.

| Molecule | Energy (eV) | Bonds (Å) |
| --- | --- | --- |
| H₂O | −15.3019 | O–H 0.96, O–H 0.96 |
| CO₂ | −24.7570 | C–O 1.16, C–O 1.16 |
| CO | −16.0395 | O–C 1.13 |
| NH₃ | −20.7768 | N–H 1.01, N–H 1.01, N–H 1.01 |

#### H₂O

The contacts are the shortest distance from each of the molecule's elements to the slab, and name the molecule's atom first. The height is its mean above the face's outermost atom.

| Started | Ended | Energy (eV) | E_slab (eV) | Adsorption energy (eV) | Its bonds (Å) | Closest contacts (Å) | Height (Å) | Face's largest move (Å) | Counts |
| --- | --- | --- | --- | --- | --- | --- | --- | --- | --- |
| split | whole | −562.0412 | −545.3480 | −1.391 | O–H 0.96, O–H 1.00 | H–O 1.68, O–Er 2.31 | 0.38 | 0.10 | yes |
| whole | whole | −562.0410 | −545.3480 | −1.391 | O–H 0.96, O–H 0.99 | H–O 1.69, O–Er 2.31 | 0.39 | 0.10 | yes |
| whole | whole | −562.0407 | −545.3480 | −1.391 | O–H 0.96, O–H 0.99 | H–O 1.70, O–Er 2.31 | 0.42 | 0.09 | yes |
| whole | whole | −562.0406 | −545.3480 | −1.391 | O–H 0.96, O–H 1.00 | H–O 1.68, O–Er 2.31 | 0.37 | 0.11 | yes |
| whole | whole | −562.0399 | −545.3480 | −1.390 | O–H 0.96, O–H 1.00 | H–O 1.68, O–Er 2.31 | 0.40 | 0.09 | yes |
| whole | whole | −562.0393 | −545.3480 | −1.389 | O–H 0.96, O–H 1.00 | H–O 1.68, O–Er 2.30 | 0.40 | 0.10 | yes |
| whole | whole | −562.0391 | −545.3480 | −1.389 | O–H 0.96, O–H 1.00 | H–O 1.68, O–Er 2.31 | 0.47 | 0.10 | yes |
| whole | whole | −562.0388 | −545.3480 | −1.389 | O–H 0.96, O–H 1.00 | H–O 1.66, O–Er 2.31 | 0.46 | 0.09 | yes |
| split | whole | −562.0384 | −545.3480 | −1.388 | O–H 0.96, O–H 1.00 | H–O 1.69, O–Er 2.31 | 0.43 | 0.08 | yes |
| split | whole | −561.8611 | −545.3480 | −1.211 | O–H 0.96, O–H 0.99 | H–O 1.77, O–Er 2.33 | 0.89 | 0.12 | yes |
| whole | whole | −561.8291 | −545.3480 | −1.179 | O–H 0.97, O–H 1.00 | H–O 1.53, O–Er 2.28 | −0.97 | 0.46 | yes |
| split | split | −561.4422 | −545.3480 | −0.792 | O–H 0.96 | H–O 0.98, O–As 1.77 | −0.98 | 0.46 | yes |
| split | split | −561.3740 | −545.3480 | −0.724 | O–H 0.96 | H–O 0.98, O–As 1.77 | −0.11 | 0.48 | yes |
| whole | whole | −561.3197 | −545.3480 | −0.670 | O–H 0.96, O–H 0.99 | H–O 1.85, O–As 2.22 | 0.50 | 0.25 | yes |
| whole | whole | −561.3140 | −545.3480 | −0.664 | O–H 0.96, O–H 0.99 | H–O 1.85, O–As 2.21 | 0.49 | 0.25 | yes |
| whole | whole | −561.3132 | −545.3480 | −0.663 | O–H 0.97, O–H 0.99 | H–O 1.87, O–As 2.22 | 0.52 | 0.26 | yes |
| split | split | −561.2447 | −545.3480 | −0.595 | O–H 0.96 | H–O 0.99, O–As 1.82 | 0.03 | 0.47 | yes |
| split | split | −561.0904 | −545.3480 | −0.441 | O–H 0.96 | H–O 0.98, O–Er 2.00 | −0.09 | 0.23 | yes |
| whole | whole | −560.9787 | −545.3480 | −0.329 | O–H 0.96, O–H 0.96 | H–O 2.16, O–O 2.95 | 1.74 | 0.08 | yes |
| whole | whole | −560.9131 | −545.3480 | −0.263 | O–H 0.96, O–H 0.97 | H–O 1.99, O–O 2.94 | 2.49 | 0.08 | yes |
| whole | whole | −560.8902 | −545.3480 | −0.240 | O–H 0.96, O–H 0.97 | H–O 2.26, O–O 3.15 | 2.43 | 0.11 | yes |
| split | split | −559.6370 | −545.3480 | 1.013 | O–H 0.97 | H–O 0.98, O–O 1.42 | −1.04 | 0.48 | yes |
| split | split | −559.1668 | −545.3480 | 1.483 | O–H 0.97 | H–O 0.98, O–O 1.45 | −0.36 | 0.44 | yes |
| split | split | −559.0432 | −545.3480 | 1.607 | O–H 0.98 | H–O 0.99, O–O 1.45 | −0.33 | 0.67 | yes |
| split | split | −558.8573 | −545.3480 | 1.793 | O–H 0.98 | H–O 0.97, O–O 1.44 | −0.69 | 0.24 | yes |
| split | split | −558.0434 | −545.3480 | 2.606 | O–H 0.97 | H–O 0.97, O–O 3.06 | 0.79 | 0.34 | yes |
| split | split | −556.2823 | −545.3480 | 4.368 | O–H 0.99 | O–O 1.41, H–O 1.77 | −0.01 | 0.24 | yes |
| split | split | −555.9526 | −545.3480 | 4.697 | O–H 0.99 | O–O 1.41, H–O 1.80 | −0.50 | 0.12 | yes |

#### CO₂

| Started | Ended | Energy (eV) | E_slab (eV) | Adsorption energy (eV) | Its bonds (Å) | Closest contacts (Å) | Height (Å) | Face's largest move (Å) | Counts |
| --- | --- | --- | --- | --- | --- | --- | --- | --- | --- |
| whole | whole | −570.9866 | −545.3480 | −0.882 | C–O 1.15, C–O 1.17 | O–Er 2.42, C–O 2.66 | 1.24 | 0.05 | yes |
| whole | whole | −570.9815 | −545.3480 | −0.877 | C–O 1.15, C–O 1.17 | O–Er 2.41, C–O 2.64 | 1.23 | 0.04 | yes |
| whole | whole | −570.9673 | −545.3480 | −0.862 | C–O 1.15, C–O 1.17 | O–Er 2.42, C–O 2.79 | 1.29 | 0.05 | yes |
| whole | whole | −570.9522 | −545.3480 | −0.847 | C–O 1.15, C–O 1.17 | O–Er 2.41, C–O 2.89 | 1.22 | 0.04 | yes |
| whole | whole | −570.9032 | −545.3480 | −0.798 | C–O 1.15, C–O 1.17 | O–Er 2.44, C–O 2.78 | 1.33 | 0.05 | yes |
| whole | whole | −570.9016 | −545.3480 | −0.797 | C–O 1.15, C–O 1.17 | O–Er 2.43, C–O 2.91 | 0.89 | 0.07 | yes |
| whole | whole | −570.6924 | −545.3480 | −0.587 | C–O 1.15, C–O 1.16 | C–O 2.51, O–Er 2.61 | 0.02 | 0.22 | yes |
| whole | whole | −570.6161 | −545.3480 | −0.511 | C–O 1.15, C–O 1.16 | C–O 2.71, O–O 2.88 | 1.15 | 0.10 | yes |
| whole | whole | −570.6051 | −545.3480 | −0.500 | C–O 1.16, C–O 1.16 | O–O 2.85, C–O 3.01 | 0.56 | 0.07 | yes |
| whole | whole | −570.5768 | −545.3480 | −0.472 | C–O 1.16, C–O 1.16 | C–O 2.63, O–O 2.86 | 1.56 | 0.07 | yes |
| whole | whole | −570.4588 | −545.3480 | −0.354 | C–O 1.16, C–O 1.16 | C–O 2.91, O–O 2.95 | 2.03 | 0.08 | yes |
| whole | whole | −570.4541 | −545.3480 | −0.349 | C–O 1.16, C–O 1.16 | C–O 2.90, O–O 2.95 | 2.04 | 0.08 | yes |
| whole | whole | −570.4155 | −545.3480 | −0.311 | C–O 1.16, C–O 1.16 | C–O 2.76, O–O 2.92 | 2.27 | 0.06 | yes |
| whole | whole | −570.3749 | −545.3480 | −0.270 | C–O 1.16, C–O 1.16 | C–O 2.74, O–O 2.91 | 2.60 | 0.08 | yes |

#### CO

| Started | Ended | Energy (eV) | E_slab (eV) | Adsorption energy (eV) | Its bonds (Å) | Closest contacts (Å) | Height (Å) | Face's largest move (Å) | Counts |
| --- | --- | --- | --- | --- | --- | --- | --- | --- | --- |
| whole | whole | −561.9763 | −545.3480 | −0.589 | O–C 1.12 | C–Er 2.65, O–O 3.69 | 1.18 | 0.06 | yes |
| whole | whole | −561.9752 | −545.3480 | −0.588 | O–C 1.12 | C–Er 2.65, O–O 3.71 | 1.34 | 0.06 | yes |
| whole | whole | −561.9294 | −545.3480 | −0.542 | O–C 1.12 | C–Er 2.59, O–O 3.11 | −0.15 | 0.25 | yes |
| whole | whole | −561.8854 | −545.3480 | −0.498 | O–C 1.13 | O–Er 2.57, C–O 2.92 | 1.13 | 0.04 | yes |
| whole | whole | −561.8841 | −545.3480 | −0.497 | O–C 1.13 | O–Er 2.58, C–O 2.90 | 1.13 | 0.05 | yes |
| whole | whole | −561.8828 | −545.3480 | −0.495 | O–C 1.13 | O–Er 2.58, C–O 2.94 | 1.14 | 0.04 | yes |
| whole | whole | −561.8813 | −545.3480 | −0.494 | O–C 1.13 | O–Er 2.58, C–O 2.93 | 1.12 | 0.04 | yes |
| whole | whole | −561.8791 | −545.3480 | −0.492 | O–C 1.13 | O–Er 2.57, C–O 2.86 | 1.07 | 0.04 | yes |
| whole | whole | −561.6416 | −545.3480 | −0.254 | O–C 1.12 | O–O 2.96, C–O 3.03 | 0.44 | 0.03 | yes |
| whole | whole | −561.5965 | −545.3480 | −0.209 | O–C 1.13 | O–O 3.04, C–O 3.04 | 0.89 | 0.05 | yes |
| whole | whole | −561.5213 | −545.3480 | −0.134 | O–C 1.12 | C–O 3.11, O–O 3.39 | 2.33 | 0.07 | yes |
| whole | whole | −561.5017 | −545.3480 | −0.114 | O–C 1.12 | C–O 3.32, O–O 3.43 | 2.98 | 0.08 | yes |
| whole | whole | −561.4918 | −545.3480 | −0.104 | O–C 1.12 | C–O 3.20, O–O 3.38 | 3.03 | 0.06 | yes |
| whole | whole | −561.4655 | −545.3480 | −0.078 | O–C 1.12 | C–O 3.24, O–O 3.39 | 2.50 | 0.05 | yes |

#### NH₃

| Started | Ended | Energy (eV) | E_slab (eV) | Adsorption energy (eV) | Its bonds (Å) | Closest contacts (Å) | Height (Å) | Face's largest move (Å) | Counts |
| --- | --- | --- | --- | --- | --- | --- | --- | --- | --- |
| whole | whole | −567.6082 | −545.3480 | −1.483 | N–H 1.01, N–H 1.01, N–H 1.02 | H–O 1.99, N–Er 2.42 | 0.79 | 0.07 | yes |
| whole | whole | −567.6073 | −545.3480 | −1.483 | N–H 1.01, N–H 1.01, N–H 1.02 | H–O 1.98, N–Er 2.42 | 0.77 | 0.07 | yes |
| whole | whole | −567.6053 | −545.3480 | −1.481 | N–H 1.01, N–H 1.01, N–H 1.02 | H–O 1.98, N–Er 2.41 | 0.78 | 0.06 | yes |
| whole | whole | −567.6031 | −545.3480 | −1.478 | N–H 1.01, N–H 1.01, N–H 1.02 | H–O 1.98, N–Er 2.41 | 0.83 | 0.06 | yes |
| whole | whole | −567.6024 | −545.3480 | −1.478 | N–H 1.01, N–H 1.01, N–H 1.02 | H–O 1.97, N–Er 2.41 | 0.74 | 0.07 | yes |
| whole | whole | −567.5594 | −545.3480 | −1.435 | N–H 1.01, N–H 1.01, N–H 1.02 | H–O 2.38, N–Er 2.43 | 0.80 | 0.08 | yes |
| whole | whole | −567.3006 | −545.3480 | −1.176 | N–H 1.01, N–H 1.01, N–H 1.02 | H–O 1.82, N–Er 2.44 | −0.57 | 0.38 | yes |
| whole | whole | −567.3002 | −545.3480 | −1.175 | N–H 1.01, N–H 1.01, N–H 1.02 | H–O 2.03, N–As 2.08 | 0.62 | 0.31 | yes |
| whole | whole | −567.2951 | −545.3480 | −1.170 | N–H 1.01, N–H 1.01, N–H 1.02 | H–O 2.00, N–As 2.08 | 0.61 | 0.34 | yes |
| whole | whole | −566.5762 | −545.3480 | −0.451 | N–H 1.01, N–H 1.01, N–H 1.01 | H–O 2.19, N–O 3.01 | 0.63 | 0.07 | yes |
| whole | whole | −566.4333 | −545.3480 | −0.309 | N–H 1.01, N–H 1.01, N–H 1.01 | H–O 2.45, N–O 3.18 | 1.83 | 0.11 | yes |
| whole | whole | −566.4108 | −545.3480 | −0.286 | N–H 1.01, N–H 1.01, N–H 1.01 | H–O 2.50, N–O 3.33 | 2.31 | 0.10 | yes |
| whole | whole | −566.3966 | −545.3480 | −0.272 | N–H 1.01, N–H 1.01, N–H 1.01 | H–O 2.37, N–O 3.12 | 2.80 | 0.10 | yes |
| whole | whole | −566.3840 | −545.3480 | −0.259 | N–H 1.01, N–H 1.01, N–H 1.01 | H–O 2.84, N–O 3.32 | 2.77 | 0.10 | yes |

For the most strongly bound try, NH₃, E = −567.6082 − (−545.3480) − (−20.7768) = −1.483 eV.

### The check in DFT

These lowest tries are run as they are in r²SCAN+rVV10, with a dipole correction, a 600 eV cutoff and a 2×2×1 mesh. Forces remain, since DFT relaxes nothing here and the held atoms never moved. For the clean slab VASP printed:

```
       N       E                     dE             d eps       ncg     rms          rms(c)
DAV:   1    -0.909409762020E+03   -0.90941E+03   -0.15721E+01  5115   0.184E+01    0.462E+00
DAV:   2    -0.909474169596E+03   -0.64408E-01   -0.15484E+00  5340   0.561E+00    0.267E+00
DAV:   3    -0.909460908944E+03    0.13261E-01   -0.26353E-01  5640   0.370E+00    0.904E-01
DAV:   4    -0.909460412617E+03    0.49633E-03   -0.58265E-02  5400   0.170E+00    0.415E-01
DAV:   5    -0.909460731965E+03   -0.31935E-03   -0.27492E-02  5865   0.918E-01    0.948E-02
DAV:   6    -0.909460896785E+03   -0.16482E-03   -0.46156E-03  5010   0.806E-01    0.489E-02
DAV:   7    -0.909461285762E+03   -0.38898E-03   -0.33982E-03  5130   0.242E-01    0.321E-02
DAV:   8    -0.909461341532E+03   -0.55770E-04   -0.52095E-04  3315   0.163E-01
   1 F= -.90946134E+03 E0= -.90946134E+03  d E =-.103616E-27

  FREE ENERGIE OF THE ION-ELECTRON SYSTEM (eV)
  ---------------------------------------------------
  free  energy   TOTEN  =      -909.46134153 eV

  energy  without entropy=     -909.46134153  energy(sigma->0) =     -909.46134153

 dipolmoment           0.000000      0.000000      0.018742 electrons x Angstroem
```

With NH₃:

```
       N       E                     dE             d eps       ncg     rms          rms(c)
DAV:   1    -0.931242072638E+03   -0.93124E+03   -0.16161E+01  5160   0.191E+01    0.461E+00
DAV:   2    -0.931334836766E+03   -0.92764E-01   -0.17136E+00  5355   0.646E+00    0.262E+00
DAV:   3    -0.931318233721E+03    0.16603E-01   -0.25455E-01  5505   0.414E+00    0.946E-01
DAV:   4    -0.931320772942E+03   -0.25392E-02   -0.69274E-02  5535   0.170E+00    0.400E-01
DAV:   5    -0.931320820611E+03   -0.47669E-04   -0.29497E-02  5805   0.111E+00    0.105E-01
DAV:   6    -0.931321075079E+03   -0.25447E-03   -0.60130E-03  5055   0.911E-01    0.606E-02
DAV:   7    -0.931321726049E+03   -0.65097E-03   -0.62424E-03  5400   0.298E-01    0.353E-02
DAV:   8    -0.931321814443E+03   -0.88394E-04   -0.64604E-04  3465   0.210E-01    0.207E-02
DAV:   9    -0.931321838332E+03   -0.23889E-04   -0.18045E-04  3105   0.136E-01
   1 F= -.93132184E+03 E0= -.93132184E+03  d E =-.330541E-13

  FREE ENERGIE OF THE ION-ELECTRON SYSTEM (eV)
  ---------------------------------------------------
  free  energy   TOTEN  =      -931.32183833 eV

  energy  without entropy=     -931.32183833  energy(sigma->0) =     -931.32183833

 dipolmoment           0.000000      0.000000     -0.375800 electrons x Angstroem

 POSITION                                       TOTAL-FORCE (eV/Angst)
 -----------------------------------------------------------------------------------
      8.51037      2.33318     21.12018         0.011638     -0.092916      0.018237
      9.60872      3.44024     21.64524         0.100067     -0.024881      0.093468
      8.03988      3.57422     22.10970        -0.041297      0.003396      0.158929
      8.64923      3.32106     21.34408        -0.114462      0.165137     -0.353731
      8.35355      6.39058      8.29856         0.000580     -0.048655      0.088751
      9.97653      4.48542      9.08350        -0.005569      0.035565     -0.075670
      6.73057      4.48542      9.08350         0.001998      0.034736     -0.075961
      6.50637      7.81616      9.39916         0.021717      0.204796      0.111453
     10.20074      7.81616      9.39916        -0.025170      0.206202      0.110858
      4.17677      3.94780      9.23492        -0.000250      0.030431      0.220688
      8.35355      6.17470     10.72145         0.001627      0.063947      0.223448
      2.61911      2.12945     10.34483         0.109500     -0.211653     -0.001318
      5.73445      2.12945     10.34483        -0.109318     -0.211419     -0.000090
     11.11405      5.85309     10.64192         0.054200      0.102925      0.085959
      5.59304      5.85309     10.64192        -0.052954      0.100232      0.085213
      8.35355      1.83729     10.63067        -0.001915     -0.068426     -0.033780
      4.17678      3.93314     11.63913         0.000882      0.009808      0.018923
      1.55587      0.23963     11.84682        -0.009263     -0.087037     -0.039974
      6.79767      0.23963     11.84682         0.009459     -0.085621     -0.041695
      6.76770      3.82503     11.72690         0.030108     -0.034483     -0.040768
      9.93940      3.82503     11.72690        -0.032235     -0.032502     -0.039636
      4.17678      0.05756     11.92021        -0.002718     -0.018464     -0.403366
      8.35354      2.11781     13.04763        -0.001149      0.038703     -0.787210
      9.95343      6.99672     13.14017        -0.206745      0.080377      0.011986
      6.75366      6.99672     13.14017         0.204280      0.082163      0.012470
      2.61444      1.90213     13.16023        -0.012732     -0.151101     -0.286318
      5.73912      1.90213     13.16023         0.013519     -0.149363     -0.283672
      4.17677      6.73494     13.31765         0.000381      0.198149     -0.578210
      4.17677      0.18271     14.31914        -0.002559     -0.042841     -0.218359
      2.66016      4.94199     14.49222        -0.061145      0.011132     -0.067756
      5.69340      4.94199     14.49222         0.063899      0.004454     -0.047435
     11.01370      8.66019     14.51474        -0.086978     -0.017720      0.096023
      5.69339      8.66019     14.51474         0.089996     -0.018323      0.095765
      8.35355      4.69811     14.68783        -0.004030      0.012085     -0.043984
      4.17678      6.86725     15.68932        -0.002002     -0.206292      0.663076
      6.79120      2.97869     15.84674        -0.040762      0.059700      0.218419
      1.56234      2.97869     15.84674         0.030273      0.043769      0.194171
      6.75366      6.60546     15.86680         0.097311     -0.031379     -0.066556
      9.95343      6.60546     15.86680        -0.094609     -0.028364     -0.065387
      4.17678      2.76300     15.95934         0.010028      0.029113      0.669291
      8.35554      4.82990     17.06962         0.010518     -0.047907      0.335773
      5.75628      1.04512     17.26325        -0.017162     -0.009111      0.069922
      2.60012      1.04298     17.26380         0.016092     -0.011948      0.043140
      2.60687      4.63631     17.17298         0.147718      0.218239      0.071661
      5.75301      4.63729     17.17949        -0.168693      0.206232      0.080576
      8.35286      0.90904     17.36149        -0.012562      0.034232     -0.190219
      4.17594      3.03611     18.36942         0.024058      0.050998      0.033154
     11.08469      7.74329     18.36780         0.193362     -0.249054     -0.148641
      5.62095      7.74276     18.37228        -0.199431     -0.262336     -0.139055
      6.79167      2.72266     18.65136         0.173104      0.310993      0.054145
      1.56019      2.72298     18.64454        -0.158019      0.275059      0.026290
      8.34785      7.37309     18.34539         0.012792     -0.073150     -0.195401
      8.35311      0.89418     19.74937         0.005866     -0.094356     -0.055535
     10.22790      5.80413     19.70161        -0.081860     -0.167125     -0.150043
      6.47105      5.80964     19.71591         0.077619     -0.182376     -0.139011
      2.53549      0.40914     19.94118         0.055766     -0.083934      0.066606
      5.81484      0.40199     19.93964        -0.055815     -0.065910      0.050224
      8.35349      7.26597     20.76744        -0.007722     -0.049126     -0.007660
      7.02970      6.17797      9.53630         0.040564     -0.030924     -0.175302
      9.67740      6.17797      9.53630        -0.049609     -0.042847     -0.197224
      2.79388      3.99860     10.39341         0.296656      0.002131      0.001327
      5.55967      3.99860     10.39341        -0.307230      0.000874      0.012112
      6.97774      2.07185     11.76681        -0.025114      0.065073      0.100645
      1.37580      2.07185     11.76681         0.043388      0.062645      0.113470
      2.80559      0.04975     13.17706        -0.412478     -0.019714      0.787010
      5.54795      0.04975     13.17706         0.419504     -0.013969      0.767906
     11.09591      6.80109     14.50348         0.103533     -0.009381     -0.056219
      5.61119      6.80109     14.50348        -0.090471      0.005591     -0.053499
      6.98237      4.83106     15.82991         0.002488      0.078978     -0.692993
      9.72473      4.83106     15.82991         0.010279      0.047392     -0.679445
      2.79514      2.80409     17.23460         0.010137     -0.185531      0.073144
      5.55568      2.80392     17.23272        -0.074571     -0.157650      0.102023
      6.96542      0.86516     18.59322         0.042351      0.064964      0.010294
      1.38621      0.86462     18.58826        -0.020009      0.102903     -0.016081
      7.02244      7.42747     19.53091         0.037236      0.171626      0.112304
      9.68168      7.42174     19.52325        -0.038311      0.137023      0.127448
      4.17678      0.42393      9.79598         0.001944      0.064645      0.465404
      4.17677      7.51503     11.06955        -0.000922     -0.073414      0.176325
      4.17678      3.42650     13.80918        -0.004777      0.012949     -0.032588
      8.35354      1.45432     15.19779         0.009382      0.027897     -0.067036
      4.17112      6.10035     17.90786         0.015790      0.093225     -0.176435
      8.32713      4.49277     19.25337         0.031009     -0.159288     -0.134772
 -----------------------------------------------------------------------------------
    total drift:                               -0.011117     -0.057017     -0.002740
```

For NH₃ alone:

```
  FREE ENERGIE OF THE ION-ELECTRON SYSTEM (eV)
  ---------------------------------------------------
  free  energy   TOTEN  =       -20.19720939 eV

  energy  without entropy=      -20.19720939  energy(sigma->0) =      -20.19720939
```

So E = −931.3218 − (−909.4613) − (−20.1972) = −1.663 eV, against PET-MAD's −1.483. The largest force on the molecule's atoms is 0.41 eV/Å.

With H₂O:

```
       N       E                     dE             d eps       ncg     rms          rms(c)
DAV:   1    -0.925999503813E+03   -0.92600E+03   -0.16164E+01  5055   0.190E+01    0.463E+00
DAV:   2    -0.926087718263E+03   -0.88214E-01   -0.16526E+00  5340   0.619E+00    0.263E+00
DAV:   3    -0.926071709345E+03    0.16009E-01   -0.25128E-01  5580   0.389E+00    0.956E-01
DAV:   4    -0.926074035340E+03   -0.23260E-02   -0.63441E-02  5805   0.166E+00    0.410E-01
DAV:   5    -0.926073694344E+03    0.34100E-03   -0.24987E-02  6030   0.102E+00    0.953E-02
DAV:   6    -0.926073906947E+03   -0.21260E-03   -0.48934E-03  4980   0.819E-01    0.563E-02
DAV:   7    -0.926074311607E+03   -0.40466E-03   -0.37877E-03  5085   0.287E-01    0.298E-02
DAV:   8    -0.926074395834E+03   -0.84227E-04   -0.78249E-04  3195   0.254E-01    0.167E-02
DAV:   9    -0.926074447024E+03   -0.51191E-04   -0.39554E-04  3030   0.132E-01
   1 F= -.92607445E+03 E0= -.92607445E+03  d E =-.376547E-31

  FREE ENERGIE OF THE ION-ELECTRON SYSTEM (eV)
  ---------------------------------------------------
  free  energy   TOTEN  =      -926.07444702 eV

  energy  without entropy=     -926.07444702  energy(sigma->0) =     -926.07444702

 dipolmoment           0.000000      0.000000     -0.110686 electrons x Angstroem

 POSITION                                       TOTAL-FORCE (eV/Angst)
 -----------------------------------------------------------------------------------
      9.42710      3.18295     21.51132         0.060173     -0.035954      0.121577
      8.44154      2.21960     20.77989        -0.018309     -0.128613      0.003326
      8.35355      6.39058      8.29856         0.000334     -0.048638      0.089546
      9.97653      4.48542      9.08350        -0.005586      0.035320     -0.075497
      6.73057      4.48542      9.08350         0.001713      0.034377     -0.075225
      6.50637      7.81616      9.39916         0.021459      0.205186      0.112198
     10.20074      7.81616      9.39916        -0.025466      0.206485      0.111595
      4.17677      3.94780      9.23492        -0.000159      0.030456      0.221337
      8.35355      6.17470     10.72145         0.001240      0.063925      0.223343
      2.61911      2.12945     10.34483         0.107726     -0.210877      0.000938
      5.73445      2.12945     10.34483        -0.109888     -0.211040     -0.000444
     11.11405      5.85309     10.64192         0.053533      0.102440      0.086362
      5.59304      5.85309     10.64192        -0.052582      0.099592      0.086190
      8.35355      1.83729     10.63067         0.001309     -0.067593     -0.030383
      4.17678      3.93314     11.63913         0.001487      0.009730      0.019025
      1.55587      0.23963     11.84682        -0.010860     -0.084624     -0.039904
      6.79767      0.23963     11.84682         0.008267     -0.085393     -0.039214
      6.76770      3.82503     11.72690         0.030732     -0.032484     -0.038954
      9.93940      3.82503     11.72690        -0.033431     -0.036148     -0.038999
      4.17678      0.05756     11.92021        -0.000682     -0.018018     -0.401850
      8.35354      2.11781     13.04763        -0.002018      0.036660     -0.772949
      9.95343      6.99672     13.14017        -0.206981      0.087734      0.012099
      6.75366      6.99672     13.14017         0.205318      0.079104      0.015031
      2.61444      1.90213     13.16023        -0.014687     -0.149070     -0.287097
      5.73912      1.90213     13.16023         0.013176     -0.151561     -0.281973
      4.17677      6.73494     13.31765         0.000873      0.199361     -0.586613
      4.17677      0.18271     14.31914         0.001163     -0.041961     -0.217605
      2.66016      4.94199     14.49222        -0.063858      0.009445     -0.079578
      5.69340      4.94199     14.49222         0.072115      0.001983     -0.040225
     11.01370      8.66019     14.51474        -0.086678     -0.008964      0.097151
      5.69339      8.66019     14.51474         0.087275     -0.016908      0.093985
      8.35355      4.69811     14.68783        -0.014546      0.021616     -0.009155
      4.17678      6.86725     15.68932         0.012978     -0.208871      0.676290
      6.79120      2.97869     15.84674        -0.056852      0.000820      0.212760
      1.56234      2.97869     15.84674         0.007881      0.087975      0.133017
      6.75366      6.60546     15.86680         0.098498     -0.044155     -0.046293
      9.95343      6.60546     15.86680        -0.115709     -0.022105     -0.072576
      4.17678      2.76300     15.95934         0.009155      0.035541      0.615706
      8.35395      4.82373     17.07473        -0.013548     -0.027142      0.403331
      5.74376      1.03862     17.25929        -0.005970     -0.004663      0.046518
      2.59160      1.04527     17.24824         0.010584     -0.007949      0.061637
      2.61051      4.63864     17.16994         0.171858      0.215270      0.075728
      5.75321      4.63326     17.17872        -0.187452      0.223714      0.097450
      8.33708      0.90588     17.36521        -0.022079      0.044246     -0.209898
      4.17275      3.03303     18.36853         0.015593      0.051814      0.023143
     11.07872      7.73152     18.37851         0.203566     -0.251563     -0.140549
      5.60902      7.75874     18.36188        -0.215997     -0.258450     -0.140177
      6.78180      2.71427     18.64895         0.185396      0.291129      0.065389
      1.55119      2.72458     18.62830        -0.137847      0.268782      0.023714
      8.33404      7.37731     18.33913        -0.000249     -0.042082     -0.217260
      8.34292      0.89291     19.75139        -0.005322     -0.022965     -0.020920
     10.18529      5.79065     19.70130        -0.080964     -0.168429     -0.130746
      6.44269      5.82674     19.69196         0.012774     -0.196826     -0.144843
      2.52435      0.42615     19.92920         0.051127     -0.091880      0.044584
      5.79827      0.39849     19.93509        -0.048670     -0.087683      0.030091
      8.32617      7.27048     20.75970         0.002109     -0.062011     -0.001986
      8.54436      3.14661     21.12886        -0.061530      0.260663     -0.220935
      7.02970      6.17797      9.53630         0.039892     -0.030571     -0.174903
      9.67740      6.17797      9.53630        -0.049651     -0.042720     -0.196284
      2.79388      3.99860     10.39341         0.296752      0.002757      0.002148
      5.55967      3.99860     10.39341        -0.308433      0.001691      0.012717
      6.97774      2.07185     11.76681        -0.029153      0.064729      0.098735
      1.37580      2.07185     11.76681         0.048428      0.062717      0.111556
      2.80559      0.04975     13.17706        -0.412166     -0.018621      0.790071
      5.54795      0.04975     13.17706         0.417251     -0.018288      0.769342
     11.09591      6.80109     14.50348         0.112884     -0.026602     -0.032859
      5.61119      6.80109     14.50348        -0.119386      0.009773     -0.049290
      6.98237      4.83106     15.82991         0.046908      0.049950     -0.645499
      9.72473      4.83106     15.82991         0.000425      0.057326     -0.587253
      2.79275      2.80725     17.23260         0.014071     -0.177453      0.041517
      5.55136      2.80053     17.22992        -0.051497     -0.161812      0.081067
      6.94555      0.85454     18.58954         0.035111      0.059490      0.009175
      1.38027      0.87556     18.57341         0.012151      0.034199     -0.044260
      7.00614      7.44266     19.52205         0.050066      0.178449      0.109172
      9.66188      7.41569     19.52290        -0.043275      0.144426      0.137686
      4.17678      0.42393      9.79598         0.001851      0.064585      0.466199
      4.17677      7.51503     11.06955        -0.001524     -0.074502      0.179561
      4.17678      3.42650     13.80918        -0.009829      0.018894     -0.035143
      8.35354      1.45432     15.19779         0.020866      0.034488     -0.082635
      4.18153      6.09385     17.91526         0.022616      0.087535     -0.186686
      8.28344      4.50526     19.27552         0.054150     -0.199190     -0.215342
 -----------------------------------------------------------------------------------
    total drift:                                0.003427     -0.067743     -0.076006
```

For H₂O alone:

```
  FREE ENERGIE OF THE ION-ELECTRON SYSTEM (eV)
  ---------------------------------------------------
  free  energy   TOTEN  =       -15.06444121 eV

  energy  without entropy=      -15.06444121  energy(sigma->0) =      -15.06444121
```

So E = −926.0744 − (−909.4613) − (−15.0644) = −1.549 eV, against PET-MAD's −1.391. The largest force on the molecule's atoms is 0.35 eV/Å.

With CO₂:

```
       N       E                     dE             d eps       ncg     rms          rms(c)
DAV:   1    -0.935440138517E+03   -0.93544E+03   -0.16501E+01  5115   0.191E+01    0.469E+00
DAV:   2    -0.935506219186E+03   -0.66081E-01   -0.16508E+00  5370   0.565E+00    0.268E+00
DAV:   3    -0.935491660136E+03    0.14559E-01   -0.27496E-01  5670   0.379E+00    0.918E-01
DAV:   4    -0.935491917590E+03   -0.25745E-03   -0.57955E-02  5265   0.167E+00    0.419E-01
DAV:   5    -0.935491761690E+03    0.15590E-03   -0.24257E-02  5760   0.104E+00    0.940E-02
DAV:   6    -0.935492007629E+03   -0.24594E-03   -0.55963E-03  4860   0.877E-01    0.530E-02
DAV:   7    -0.935492711183E+03   -0.70355E-03   -0.68017E-03  5625   0.326E-01    0.368E-02
DAV:   8    -0.935492744312E+03   -0.33129E-04   -0.63187E-04  3285   0.186E-01
   1 F= -.93549274E+03 E0= -.93549274E+03  d E =-.250401E-15

  FREE ENERGIE OF THE ION-ELECTRON SYSTEM (eV)
  ---------------------------------------------------
  free  energy   TOTEN  =      -935.49274431 eV

  energy  without entropy=     -935.49274431  energy(sigma->0) =     -935.49274431

 dipolmoment           0.000000      0.000000     -0.163639 electrons x Angstroem

 POSITION                                       TOTAL-FORCE (eV/Angst)
 -----------------------------------------------------------------------------------
      8.32293      2.33654     21.98160        -0.085487     -0.636646      0.322538
      8.35355      6.39058      8.29856         0.000346     -0.048982      0.089188
      9.97653      4.48542      9.08350        -0.005225      0.034140     -0.075497
      6.73057      4.48542      9.08350         0.004180      0.034568     -0.078545
      6.50637      7.81616      9.39916         0.021704      0.203906      0.111184
     10.20074      7.81616      9.39916        -0.025872      0.205648      0.110417
      4.17677      3.94780      9.23492        -0.003876      0.029823      0.219240
      8.35355      6.17470     10.72145         0.001400      0.063135      0.225587
      2.61911      2.12945     10.34483         0.106933     -0.208764      0.000922
      5.73445      2.12945     10.34483        -0.110216     -0.212649     -0.001842
     11.11405      5.85309     10.64192         0.052754      0.100639      0.085890
      5.59304      5.85309     10.64192        -0.052149      0.100999      0.085542
      8.35355      1.83729     10.63067         0.002062     -0.067983     -0.033586
      4.17678      3.93314     11.63913        -0.002713      0.009537      0.018982
      1.55587      0.23963     11.84682        -0.010764     -0.084999     -0.042589
      6.79767      0.23963     11.84682         0.006547     -0.089059     -0.040550
      6.76770      3.82503     11.72690         0.032225     -0.030951     -0.038310
      9.93940      3.82503     11.72690        -0.032310     -0.035103     -0.040817
      4.17678      0.05756     11.92021         0.000240     -0.019385     -0.403085
      8.35354      2.11781     13.04763         0.001644      0.044903     -0.796509
      9.95343      6.99672     13.14017        -0.210864      0.077397      0.015322
      6.75366      6.99672     13.14017         0.206672      0.075375      0.013032
      2.61444      1.90213     13.16023        -0.014612     -0.145772     -0.287164
      5.73912      1.90213     13.16023         0.011493     -0.150116     -0.282425
      4.17677      6.73494     13.31765        -0.000382      0.196366     -0.594730
      4.17677      0.18271     14.31914         0.001683     -0.044683     -0.217152
      2.66016      4.94199     14.49222        -0.081772      0.005492     -0.057221
      5.69340      4.94199     14.49222         0.081828      0.003039     -0.058854
     11.01370      8.66019     14.51474        -0.101501     -0.020798      0.090412
      5.69339      8.66019     14.51474         0.098887     -0.021065      0.090811
      8.35355      4.69811     14.68783         0.001619      0.022382      0.059224
      4.17678      6.86725     15.68932        -0.011618     -0.218559      0.665494
      6.79120      2.97869     15.84674        -0.018666      0.090676      0.217037
      1.56234      2.97869     15.84674         0.007335      0.057653      0.200419
      6.75366      6.60546     15.86680         0.136070     -0.050599     -0.056601
      9.95343      6.60546     15.86680        -0.131503     -0.054722     -0.039115
      4.17678      2.76300     15.95934        -0.009677      0.013220      0.681298
      8.35422      4.82953     17.07538        -0.009834     -0.037656      0.507975
      5.75363      1.04633     17.26584        -0.012372      0.012210      0.028099
      2.59455      1.04023     17.26455         0.020470      0.030765      0.035047
      2.60567      4.63392     17.17390         0.131445      0.218124      0.068436
      5.74740      4.63795     17.17479        -0.151995      0.200792      0.066122
      8.35166      0.90761     17.35547        -0.011225      0.034991     -0.156506
      4.17580      3.03108     18.37138        -0.001101      0.084586      0.011511
     11.08458      7.74280     18.37035         0.192284     -0.287520     -0.154138
      5.61014      7.73758     18.37718        -0.193246     -0.265148     -0.163468
      6.79518      2.72789     18.64672         0.180874      0.299775      0.038263
      1.55806      2.72399     18.64465        -0.205631      0.326004      0.059674
      8.34582      7.39488     18.33491         0.014599     -0.082738     -0.210612
      8.35032      0.90300     19.74312        -0.007518     -0.052890     -0.028238
     10.20598      5.80148     19.68455        -0.068906     -0.240144     -0.173058
      6.49647      5.79586     19.69129         0.073076     -0.226976     -0.177628
      2.53155      0.40617     19.93793         0.032962     -0.084394      0.037834
      5.81412      0.40708     19.93725        -0.033375     -0.076757      0.034081
      8.34874      7.26814     20.76001         0.024202     -0.019823     -0.024512
      8.27250      1.40596     22.65118         0.034413      0.000544      0.022454
      8.36573      3.32854     21.36981         0.045659      0.700357     -0.497771
      7.02970      6.17797      9.53630         0.039229     -0.031678     -0.174528
      9.67740      6.17797      9.53630        -0.048911     -0.043797     -0.197254
      2.79388      3.99860     10.39341         0.297417      0.002103      0.001100
      5.55967      3.99860     10.39341        -0.308389      0.001519      0.012531
      6.97774      2.07185     11.76681        -0.023137      0.064107      0.101062
      1.37580      2.07185     11.76681         0.040228      0.060606      0.113160
      2.80559      0.04975     13.17706        -0.417956     -0.022233      0.793613
      5.54795      0.04975     13.17706         0.422196     -0.012045      0.774667
     11.09591      6.80109     14.50348         0.155417      0.003043     -0.047381
      5.61119      6.80109     14.50348        -0.127586      0.006181     -0.032818
      6.98237      4.83106     15.82991        -0.172665      0.084248     -0.716359
      9.72473      4.83106     15.82991         0.151689      0.037361     -0.718524
      2.79615      2.80066     17.23504         0.053619     -0.179422      0.034210
      5.55614      2.80609     17.23461        -0.077563     -0.178005      0.087420
      6.96585      0.86482     18.59007         0.010560      0.071739      0.057330
      1.38132      0.86314     18.59079         0.022874      0.045469      0.028689
      7.02153      7.42393     19.52219         0.090283      0.197282      0.160362
      9.67307      7.42716     19.51814        -0.059072      0.218632      0.165355
      4.17678      0.42393      9.79598         0.001839      0.064711      0.465385
      4.17677      7.51503     11.06955        -0.000830     -0.074067      0.179842
      4.17678      3.42650     13.80918         0.000539      0.012521     -0.028402
      8.35354      1.45432     15.19779         0.008693      0.006855     -0.076277
      4.16731      6.09313     17.91847         0.024624      0.114200     -0.190713
      8.35215      4.47651     19.24288        -0.004292     -0.211495     -0.273982
 -----------------------------------------------------------------------------------
    total drift:                                0.016733     -0.034171     -0.025356
```

For CO₂ alone:

```
  FREE ENERGIE OF THE ION-ELECTRON SYSTEM (eV)
  ---------------------------------------------------
  free  energy   TOTEN  =       -25.19075556 eV

  energy  without entropy=      -25.19075556  energy(sigma->0) =      -25.19075556
```

So E = −935.4927 − (−909.4613) − (−25.1908) = −0.841 eV, against PET-MAD's −0.882. The largest force on the molecule's atoms is 0.86 eV/Å.

With H₂O, split:

```
       N       E                     dE             d eps       ncg     rms          rms(c)
DAV:   1    -0.925294657385E+03   -0.92529E+03   -0.16138E+01  5010   0.188E+01    0.469E+00
DAV:   2    -0.925375481923E+03   -0.80825E-01   -0.15850E+00  5460   0.524E+00    0.266E+00
DAV:   3    -0.925359945585E+03    0.15536E-01   -0.25241E-01  5715   0.324E+00    0.979E-01
DAV:   4    -0.925360652779E+03   -0.70719E-03   -0.51582E-02  5490   0.155E+00    0.426E-01
DAV:   5    -0.925359820349E+03    0.83243E-03   -0.19856E-02  5805   0.814E-01    0.854E-02
DAV:   6    -0.925360049876E+03   -0.22953E-03   -0.43660E-03  5085   0.655E-01    0.508E-02
DAV:   7    -0.925360307826E+03   -0.25795E-03   -0.26544E-03  5325   0.240E-01    0.268E-02
DAV:   8    -0.925360361318E+03   -0.53492E-04   -0.46053E-04  3180   0.190E-01
   1 F= -.92536036E+03 E0= -.92536036E+03  d E =-.527065E-15

  FREE ENERGIE OF THE ION-ELECTRON SYSTEM (eV)
  ---------------------------------------------------
  free  energy   TOTEN  =      -925.36036132 eV

  energy  without entropy=     -925.36036132  energy(sigma->0) =     -925.36036132

 dipolmoment           0.000000      0.000000      0.425609 electrons x Angstroem

 POSITION                                       TOTAL-FORCE (eV/Angst)
 -----------------------------------------------------------------------------------
      5.36635      8.20122     21.39299        -0.003415      0.088527      0.145274
      3.44529      0.41254     17.29474         0.148929     -0.153914      0.026380
      8.35355      6.39058      8.29856         0.000913     -0.048417      0.088387
      9.97653      4.48542      9.08350        -0.006374      0.034507     -0.074694
      6.73057      4.48542      9.08350         0.002291      0.034459     -0.075514
      6.50637      7.81616      9.39916         0.024611      0.207839      0.112118
     10.20074      7.81616      9.39916        -0.028516      0.207796      0.110660
      4.17677      3.94780      9.23492        -0.000319      0.029262      0.220344
      8.35355      6.17470     10.72145         0.002365      0.065340      0.221840
      2.61911      2.12945     10.34483         0.107898     -0.213742      0.003054
      5.73445      2.12945     10.34483        -0.110425     -0.213034      0.000056
     11.11405      5.85309     10.64192         0.049458      0.100785      0.082897
      5.59304      5.85309     10.64192        -0.049116      0.097563      0.080859
      8.35355      1.83729     10.63067        -0.000126     -0.066039     -0.027317
      4.17678      3.93314     11.63913        -0.004348      0.006391      0.009685
      1.55587      0.23963     11.84682        -0.005591     -0.074942     -0.038165
      6.79767      0.23963     11.84682         0.006347     -0.077360     -0.046232
      6.76770      3.82503     11.72690         0.032326     -0.043140     -0.043244
      9.93940      3.82503     11.72690        -0.033720     -0.040461     -0.036619
      4.17678      0.05756     11.92021         0.000130     -0.013656     -0.340481
      8.35354      2.11781     13.04763         0.013861      0.028341     -0.752672
      9.95343      6.99672     13.14017        -0.234524      0.102052     -0.001009
      6.75366      6.99672     13.14017         0.228613      0.124508     -0.005399
      2.61444      1.90213     13.16023        -0.000711     -0.164265     -0.269460
      5.73912      1.90213     13.16023        -0.005796     -0.168164     -0.280294
      4.17677      6.73494     13.31765        -0.008528      0.208568     -0.636332
      4.17677      0.18271     14.31914        -0.028712     -0.031463     -0.145517
      2.66016      4.94199     14.49222        -0.086003     -0.057977     -0.041096
      5.69340      4.94199     14.49222         0.077329      0.022106     -0.158315
     11.01370      8.66019     14.51474        -0.123421      0.013790      0.048972
      5.69339      8.66019     14.51474         0.132635      0.033660      0.066915
      8.35355      4.69811     14.68783         0.075538     -0.034987     -0.030083
      4.17678      6.86725     15.68932        -0.023967     -0.146250      0.553177
      6.79120      2.97869     15.84674         0.138476      0.082321      0.058385
      1.56234      2.97869     15.84674         0.280180     -0.317278      0.221503
      6.75366      6.60546     15.86680         0.097297      0.102229     -0.133292
      9.95343      6.60546     15.86680        -0.098687     -0.010707     -0.105901
      4.17678      2.76300     15.95934         0.009496     -0.005759      0.336761
      8.35795      4.84501     17.06615         0.033599     -0.052505      0.197116
      5.76780      1.04827     17.25814        -0.085797      0.006351     -0.045289
      2.63350      0.95458     17.16294        -0.042024      0.128396     -0.104018
      2.60520      4.64373     17.18505         0.116364      0.099698     -0.020028
      5.72555      4.63873     17.16271        -0.129627      0.160299     -0.048550
      8.39613      0.85821     17.39601        -0.014458      0.098680     -0.438677
      4.17819      2.97602     18.36599        -0.040903      0.045825     -0.086589
     11.04648      7.76180     18.42997         0.297871     -0.279437     -0.258946
      5.58722      7.71548     18.52919        -0.391529     -0.248575     -0.316949
      6.81225      2.72704     18.62709         0.067361      0.214375     -0.106954
      1.59836      2.64756     18.53666        -0.042989      0.283507     -0.113573
      8.21534      7.47993     18.50506         0.108064      0.084734     -0.305385
      8.33696      0.99870     19.80622         0.031290     -0.131533     -0.226865
     10.11397      5.84215     19.70610         0.000945     -0.187604     -0.231318
      6.71018      5.64981     19.64671         0.274666     -0.074919     -0.299278
      2.61953      0.55165     19.88123        -0.068460      0.120314     -0.117138
      5.79420      0.46790     19.96622         0.022167      0.005235     -0.048696
      8.37235      7.36660     20.94203         0.098189      0.122401     -0.079369
      5.66096      7.30103     21.21236         0.030902      0.034989     -0.121325
      7.02970      6.17797      9.53630         0.036336     -0.033971     -0.171763
      9.67740      6.17797      9.53630        -0.047540     -0.044520     -0.195093
      2.79388      3.99860     10.39341         0.304338      0.008820      0.002605
      5.55967      3.99860     10.39341        -0.309648      0.005940      0.017821
      6.97774      2.07185     11.76681        -0.033840      0.065021      0.092117
      1.37580      2.07185     11.76681         0.035326      0.062672      0.094648
      2.80559      0.04975     13.17706        -0.498143     -0.060800      0.708903
      5.54795      0.04975     13.17706         0.538133     -0.029792      0.744653
     11.09591      6.80109     14.50348         0.217099      0.011366      0.089611
      5.61119      6.80109     14.50348        -0.190309     -0.143111      0.091307
      6.98237      4.83106     15.82991        -0.391475      0.151912     -0.369932
      9.72473      4.83106     15.82991         0.022753      0.351912     -0.603635
      2.82760      2.83426     17.20907        -0.016671     -0.155449      0.350886
      5.58675      2.81421     17.25180         0.058004     -0.155241      0.333262
      6.95579      0.85869     18.63866         0.087567      0.057445      0.264884
      1.36667      0.80958     18.69396        -0.007457     -0.097707      0.383407
      6.87453      7.38851     19.92473         0.065296     -0.446974      0.383697
      9.56691      7.48615     19.59192        -0.442084      0.019810      0.312783
      4.17678      0.42393      9.79598         0.003373      0.064169      0.456462
      4.17677      7.51503     11.06955        -0.002330     -0.083122      0.195191
      4.17678      3.42650     13.80918         0.062072      0.097146     -0.036307
      8.35354      1.45432     15.19779        -0.168451     -0.107765      0.337321
      4.15690      6.16269     17.94417         0.122546      0.254429      0.089877
      8.40660      4.48597     19.20123        -0.286922      0.069088      0.053496
 -----------------------------------------------------------------------------------
    total drift:                                0.002724     -0.054527     -0.046367
```

So E = −925.3604 − (−909.4613) − (−15.0644) = −0.835 eV, against PET-MAD's −0.792. The largest force on the molecule's atoms is 0.22 eV/Å.

### Result

| Molecule | PET-MAD (eV) | DFT at that geometry, where checked (eV) | Closest contacts (Å) |
| --- | --- | --- | --- |
| NH₃ | −1.48 | −1.66 | H–O 1.99, N–Er 2.42 |
| H₂O | −1.39 | −1.55 | H–O 1.68, O–Er 2.31 |
| CO₂ | −0.88 | −0.84 | O–Er 2.42, C–O 2.66 |
| H₂O, split | −0.79 | −0.83 | H–O 0.98, O–As 1.77 |
| CO | −0.59 |  | C–Er 2.65, O–O 3.69 |

DFT differs from PET-MAD by −0.18, −0.16, +0.04 and −0.04 eV. The largest in size, 0.18 eV, is taken as PET-MAD's error bar for the molecules that were checked.

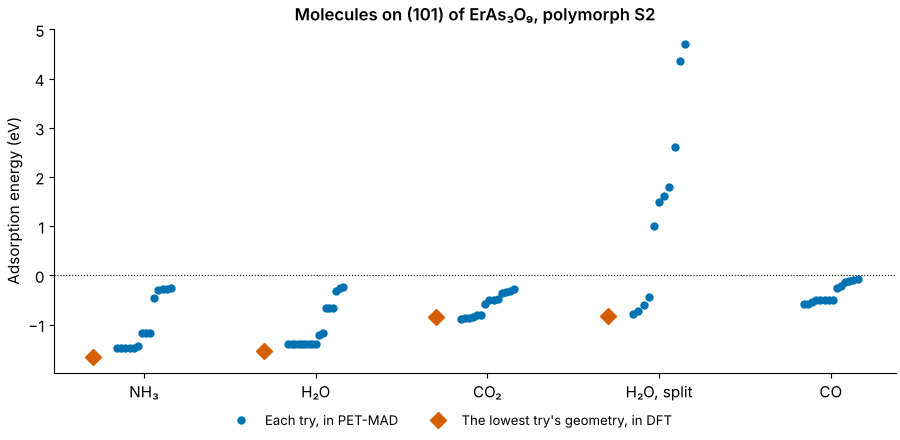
The adsorption energy at the end of each try that counts. Below zero the molecule is bound.

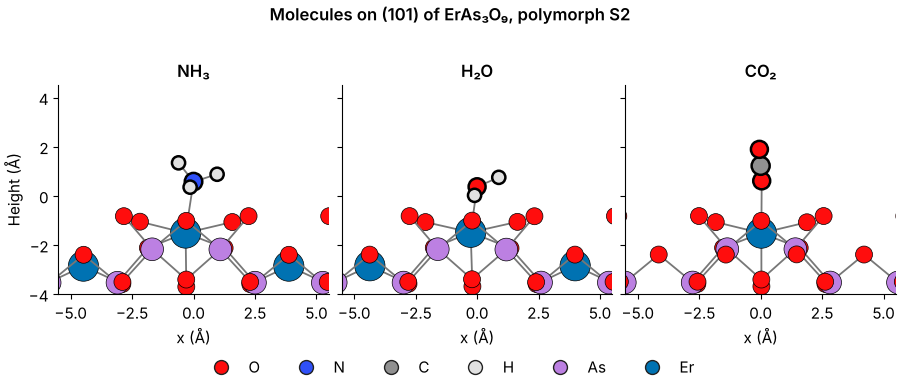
The geometries of the most strongly bound molecules in PET-MAD, seen along y, with a slice of the slab 7.2 Å deep. The molecule's atoms have heavy outlines and are drawn in front, and heights are from the face's outermost atom, which can lie outside the slice.

### Limits

These are static energies at 0 K for one molecule in each cell, with no zero-point energy or entropy. No barrier to splitting was calculated, and a search from random starts can miss the lowest site. Molecules with a spin, such as O₂, were left out, as PET-MAD has none. CO₂ was only started straight, and its lowest try stayed nearly so. Bent and bonded to the face, it might bind far more strongly.

